# Simulated properties of K16CaPb11Br32O4, polymorph F1 (part 5 of 7)

The nominal charges in K16CaPb11Br32O4 are K +1, Ca +2, Pb +2, Br -1 and O -2. A structure search gave the polymorphs and their orderings their names. “The learned potential” is the interatomic potential of that search. PET-MAD and PET-OMat are open learned potentials, and are named wherever they're used. These logs supplement a report on the compound, whose other calculations supply the inputs that aren't derived here.

F1-1, one ordering of polymorph F1, as relaxed in r²SCAN+rVV10 with no U, in fractional coordinates:
P1; a 11.716, b 12.006, c 17.185, α 99.7, β 100.9, γ 115.5
K 0.653 0.109 0.617
K 0.877 0.738 0.737
K 0.007 0.112 0.132
K 0.856 0.420 0.368
K 0.696 0.971 0.323
K 0.177 0.820 0.020
K 0.109 0.232 0.950
K 0.030 0.508 0.637
K 0.641 0.102 0.110
K 0.331 0.565 0.341
K 0.880 0.737 0.232
K 0.997 0.098 0.625
K 0.860 0.419 0.865
K 0.708 0.997 0.828
K 0.180 0.821 0.522
K 0.031 0.514 0.131
Ca 0.699 0.748 0.967
Pb 0.465 0.336 0.175
Pb 0.548 0.399 0.973
Pb 0.699 0.757 0.471
Pb 0.455 0.609 0.088
Pb 0.325 0.957 0.321
Pb 0.350 0.550 0.855
Pb 0.454 0.324 0.669
Pb 0.549 0.403 0.474
Pb 0.450 0.604 0.584
Pb 0.328 0.953 0.819
Pb 0.106 0.245 0.446
Br 0.730 0.873 0.649
Br 0.111 0.691 0.322
Br 0.937 0.217 0.288
Br 0.370 0.114 0.022
Br 0.362 0.795 0.197
Br 0.183 0.533 0.975
Br 0.860 0.217 0.499
Br 0.130 0.943 0.689
Br 0.510 0.854 0.937
Br 0.607 0.630 0.284
Br 0.745 0.413 0.176
Br 0.300 0.280 0.837
Br 0.562 0.159 0.291
Br 0.560 0.166 0.793
Br 0.228 0.392 0.153
Br 0.870 0.631 0.521
Br 0.737 0.873 0.137
Br 0.110 0.694 0.824
Br 0.931 0.226 0.772
Br 0.932 0.928 0.933
Br 0.980 0.959 0.418
Br 0.169 0.527 0.478
Br 0.851 0.224 0.007
Br 0.128 0.939 0.184
Br 0.505 0.869 0.443
Br 0.596 0.621 0.788
Br 0.739 0.418 0.672
Br 0.294 0.268 0.343
Br 0.364 0.797 0.696
Br 0.380 0.109 0.524
Br 0.220 0.382 0.652
Br 0.856 0.624 0.017
O 0.515 0.579 0.965
O 0.452 0.417 0.569
O 0.531 0.585 0.474
O 0.472 0.430 0.076
K has 6 to 8 Br/O at 2.84–3.79 Å (uncounted ones from 3.81); Ca has 6 Br/O at 2.22–3.01 Å; Pb has 3 to 6 Br/O at 2.17–3.39 Å (uncounted ones from 3.35).
By those neighbours, the K polyhedra share corners, edges and faces with one another and form a three-dimensional network; no two Ca share an anion; the Pb polyhedra share corners and edges with one another and form isolated groups and chains. All the bonds between cations and anions together form a three-dimensional network.

F1-40, an ordering of polymorph F1, as relaxed in r²SCAN+rVV10 with no U, in fractional coordinates:
P1; a 11.637, b 11.855, c 17.294, α 97.8, β 102.2, γ 115.9
K 0.627 0.087 0.621
K 0.323 0.557 0.846
K 0.878 0.725 0.717
K 0.861 0.468 0.351
K 0.717 0.988 0.336
K 0.168 0.816 0.996
K 0.138 0.234 0.972
K 0.996 0.467 0.613
K 0.622 0.085 0.122
K 0.329 0.560 0.349
K 0.880 0.727 0.215
K 0.864 0.464 0.851
K 0.715 0.990 0.834
K 0.171 0.816 0.500
K 0.142 0.230 0.471
K 0.000 0.480 0.115
Ca 0.024 0.133 0.687
Pb 0.446 0.320 0.169
Pb 0.537 0.402 0.976
Pb 0.706 0.767 0.471
Pb 0.448 0.609 0.087
Pb 0.334 0.969 0.315
Pb 0.024 0.134 0.183
Pb 0.444 0.316 0.668
Pb 0.541 0.404 0.478
Pb 0.699 0.763 0.966
Pb 0.449 0.609 0.589
Pb 0.332 0.974 0.813
Br 0.757 0.894 0.652
Br 0.117 0.678 0.299
Br 0.927 0.244 0.292
Br 0.374 0.110 0.017
Br 0.406 0.846 0.195
Br 0.169 0.533 0.983
Br 0.872 0.149 0.535
Br 0.133 0.965 0.660
Br 0.491 0.870 0.932
Br 0.608 0.600 0.290
Br 0.722 0.402 0.155
Br 0.281 0.250 0.835
Br 0.589 0.194 0.320
Br 0.588 0.195 0.821
Br 0.216 0.391 0.166
Br 0.867 0.628 0.519
Br 0.746 0.887 0.148
Br 0.115 0.677 0.795
Br 0.929 0.243 0.791
Br 0.970 0.924 0.890
Br 0.972 0.921 0.388
Br 0.171 0.530 0.485
Br 0.864 0.161 0.033
Br 0.140 0.949 0.164
Br 0.497 0.868 0.437
Br 0.604 0.600 0.787
Br 0.723 0.401 0.656
Br 0.290 0.256 0.335
Br 0.399 0.852 0.688
Br 0.376 0.110 0.517
Br 0.212 0.377 0.665
Br 0.861 0.627 0.015
O 0.529 0.594 0.980
O 0.427 0.409 0.567
O 0.536 0.597 0.484
O 0.426 0.410 0.067
K has 6 to 8 Br/O at 2.78–3.79 Å; Ca has 6 Br at 2.76–3.10 Å; Pb has 3 to 6 Br/O at 2.20–3.37 Å (uncounted ones from 3.38).
By those neighbours, the K polyhedra share corners, edges and faces with one another and form a three-dimensional network; no two Ca share an anion; the Pb polyhedra share corners and edges with one another and form a three-dimensional network. All the bonds between cations and anions together form a three-dimensional network.

A calculation below may use another cell or other axes, or relax the structure again.

## Thermal expansion and heat capacity of polymorph F1

The phonons here are calculated in the learned interatomic potential that was used for the structure search.

A harmonic crystal doesn't expand. A real one does because its frequencies change with strain, so that straining it can lower the phonons' free energy at the cost of some elastic energy. Two routes are taken. The first expands to first order about the static structure, which gives every direction. The second finds the least of the free energy over several volumes, which also gives the bulk modulus against temperature, but it keeps the static shape of the cell at each volume. Neither includes the change of frequency that the phonons' own amplitudes bring.

Polymorph F1 is an ensemble of orderings. The values are for ordering F1-1 (P1, 64 atoms) and ordering F1-40 (P1, 64 atoms), which stand for 77% and 23% of its weight at 300 K, each for itself and for any uncalculated orderings that are assigned to it. Its values are their averages with those weights, scaled to add up to one, at every temperature, and a spread is their weighted standard deviation. Each is a periodic ordering, so disorder within a crystal isn't included.

### Ordering F1-1

The ordering (P1, 64 atoms) was taken from DFT and relaxed again in the learned potential, since phonons need a structure at rest in the forces that are used. Its volume went from 32.111 to 31.863 Å³ per atom, a change of −0.8%, and the furthest that an atom moved within the cell was 0.067 Å. The conventional cell is then a = 11.696, b = 11.984 and c = 17.135 Å, with α = 100.0°, β = 101.0° and γ = 115.4°.

The force constants come from moving each of the 64 atoms of the primitive cell by ±0.02 Å along three axes, in a supercell of 1344 atoms whose shortest repeat is 37.0 Å. On a mesh of 8×8×4 wave vectors, which avoids Γ, the frequencies reach 16.79 THz and average 3.15 THz. The lowest is 0.09 THz, so none is imaginary.

The mesh's modes are spread as follows, per atom of the crystal. Each mode is divided among the elements by their shares of its kinetic energy.

| Frequency (THz) | All | O | K | Ca | Br | Pb |
| --- | --- | --- | --- | --- | --- | --- |
| 0.00 to 0.56 | 0.0652 | 0.0013 | 0.0062 | 0.0002 | 0.0318 | 0.0257 |
| 0.56 to 1.12 | 0.2791 | 0.0029 | 0.0316 | 0.0009 | 0.1384 | 0.1052 |
| 1.12 to 1.68 | 0.4045 | 0.0019 | 0.0598 | 0.0011 | 0.2350 | 0.1067 |
| 1.68 to 2.24 | 0.4918 | 0.0016 | 0.0892 | 0.0015 | 0.3099 | 0.0896 |
| 2.24 to 2.80 | 0.4194 | 0.0015 | 0.0878 | 0.0022 | 0.2685 | 0.0595 |
| 2.80 to 3.36 | 0.3680 | 0.0020 | 0.1125 | 0.0010 | 0.2112 | 0.0413 |
| 3.36 to 3.92 | 0.3640 | 0.0022 | 0.1700 | 0.0005 | 0.1610 | 0.0302 |
| 3.92 to 4.48 | 0.2203 | 0.0032 | 0.1061 | 0.0005 | 0.0773 | 0.0332 |
| 4.48 to 5.04 | 0.1309 | 0.0003 | 0.0781 | 0.0006 | 0.0445 | 0.0073 |
| 5.04 to 5.60 | 0.0223 | 0.0001 | 0.0063 | 0.0005 | 0.0128 | 0.0025 |
| 5.60 to 6.16 | 0.0469 | 0.0207 | 0.0015 | 0.0119 | 0.0051 | 0.0077 |
| 6.16 to 6.72 | 0.0156 | 0.0005 | 0.0004 | 0.0119 | 0.0024 | 0.0004 |
| 6.72 to 7.28 | 0.0156 | 0.0014 | 0.0002 | 0.0119 | 0.0012 | 0.0010 |
| 7.83 to 8.39 | 0.0156 | 0.0141 | 0.0000 | 0.0000 | 0.0001 | 0.0014 |
| 9.51 to 10.07 | 0.0156 | 0.0151 | 0.0000 | 0.0002 | 0.0001 | 0.0002 |
| 10.07 to 10.63 | 0.0156 | 0.0152 | 0.0000 | 0.0000 | 0.0001 | 0.0004 |
| 11.19 to 11.75 | 0.0011 | 0.0010 | 0.0000 | 0.0000 | 0.0000 | 0.0000 |
| 11.75 to 12.31 | 0.0302 | 0.0275 | 0.0000 | 0.0018 | 0.0002 | 0.0006 |
| 13.99 to 14.55 | 0.0428 | 0.0408 | 0.0000 | 0.0000 | 0.0002 | 0.0018 |
| 14.55 to 15.11 | 0.0040 | 0.0038 | 0.0000 | 0.0000 | 0.0000 | 0.0002 |
| 16.23 to 16.79 | 0.0312 | 0.0304 | 0.0000 | 0.0000 | 0.0001 | 0.0008 |

#### Heat capacity and entropy

With x = hν/kT, a mode adds k·x²eˣ/(eˣ − 1)² to the heat capacity, k[x/(eˣ − 1) − ln(1 − e⁻ˣ)] to the entropy, and hν/2 + kT ln(1 − e⁻ˣ) to the free energy. These are averaged over the mesh, and given per atom. The mean square frequency is 16.99 THz², which corresponds to a Debye temperature of (h/k)·√(5⟨ν²⟩/3) = 255 K.

| T (K) | Free energy (meV) | Energy (meV) | Entropy (k) | Cv (k) | Cv (J/(g K)) |
| --- | --- | --- | --- | --- | --- |
| 0 | 19.51 | 19.51 | 0.0000 | 0.0000 | 0.0000 |
| 30 | 18.96 | 20.57 | 0.6216 | 1.0504 | 0.1004 |
| 40 | 18.27 | 21.65 | 0.9798 | 1.4442 | 0.1381 |
| 50 | 17.27 | 23.03 | 1.3365 | 1.7497 | 0.1673 |
| 75 | 13.50 | 27.37 | 2.1466 | 2.2232 | 0.2125 |
| 100 | 8.12 | 32.45 | 2.8232 | 2.4682 | 0.2360 |
| 125 | 1.41 | 37.93 | 3.3905 | 2.6104 | 0.2496 |
| 150 | −6.43 | 43.66 | 3.8751 | 2.7015 | 0.2583 |
| 200 | −24.90 | 55.56 | 4.6687 | 2.8091 | 0.2686 |
| 250 | −46.43 | 67.80 | 5.3025 | 2.8683 | 0.2742 |
| 300 | −70.44 | 80.24 | 5.8288 | 2.9041 | 0.2777 |
| 350 | −96.55 | 92.81 | 6.2784 | 2.9273 | 0.2799 |
| 400 | −124.46 | 105.46 | 6.6704 | 2.9432 | 0.2814 |
| 450 | −153.97 | 118.17 | 7.0177 | 2.9544 | 0.2825 |
| 500 | −184.89 | 130.91 | 7.3294 | 2.9626 | 0.2832 |
| 600 | −250.45 | 156.49 | 7.8706 | 2.9736 | 0.2843 |
| 700 | −320.30 | 182.15 | 8.3296 | 2.9804 | 0.2849 |
| 800 | −393.83 | 207.85 | 8.7279 | 2.9849 | 0.2854 |
| 900 | −470.59 | 233.59 | 9.0796 | 2.9880 | 0.2857 |
| 1000 | −550.21 | 259.35 | 9.3946 | 2.9902 | 0.2859 |

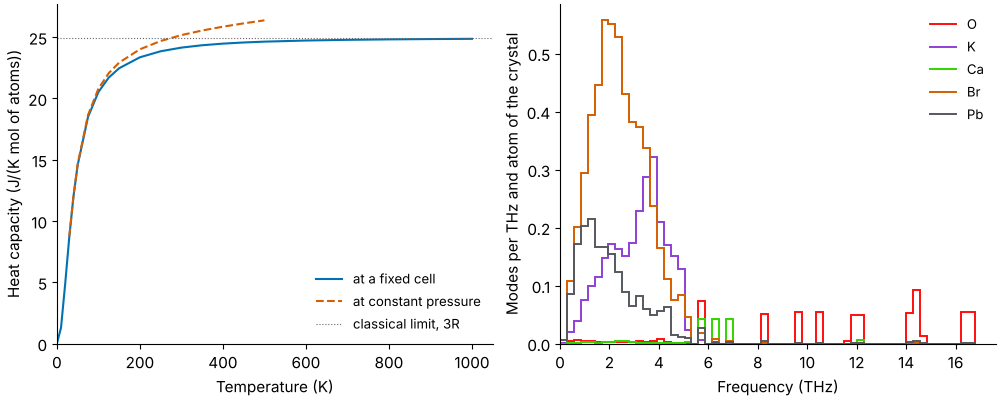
The lattice's heat capacity in ordering F1-1 (left), and the density of the phonons from which it comes, divided among the elements by their shares of each mode's kinetic energy (right). The curve at constant pressure ends before the strain from warming passes 1.7% in the mean or 3% in one direction.

#### Stiffness

The cell was strained by ±0.6% in each of the six Voigt directions, with shears as engineering strains, and its atoms were relaxed each time. x, y and z are the Cartesian axes in which the conventional cell's unit vectors are a = (1.000, 0.000, 0.000), b = (−0.429, 0.903, 0.000), c = (−0.191, −0.283, 0.940). Stresses are in GPa, and positive in tension.

| Strain | xx | yy | zz | yz | xz | xy | Energy (meV/atom) | Largest shift (Å) |
| --- | --- | --- | --- | --- | --- | --- | --- | --- |
| +xx | 0.143 | 0.061 | 0.066 | 0.004 | 0.004 | 0.000 | 0.088 | 0.028 |
| −xx | −0.150 | −0.064 | −0.069 | −0.004 | −0.003 | 0.001 | 0.089 | 0.028 |
| +yy | 0.061 | 0.142 | 0.081 | 0.009 | 0.002 | 0.003 | 0.088 | 0.023 |
| −yy | −0.064 | −0.150 | −0.085 | −0.010 | −0.001 | −0.004 | 0.091 | 0.024 |
| +zz | 0.065 | 0.081 | 0.170 | 0.012 | −0.010 | −0.011 | 0.105 | 0.023 |
| −zz | −0.069 | −0.085 | −0.184 | −0.014 | 0.012 | 0.012 | 0.110 | 0.021 |
| +yz | 0.003 | 0.009 | 0.012 | 0.049 | −0.007 | 0.004 | 0.031 | 0.021 |
| −yz | −0.004 | −0.010 | −0.014 | −0.049 | 0.007 | −0.004 | 0.029 | 0.022 |
| +xz | 0.004 | 0.001 | −0.011 | −0.007 | 0.038 | 0.004 | 0.023 | 0.038 |
| −xz | −0.003 | −0.001 | 0.011 | 0.007 | −0.036 | −0.003 | 0.022 | 0.038 |
| +xy | −0.001 | 0.003 | −0.012 | 0.004 | 0.004 | 0.041 | 0.027 | 0.017 |
| −xy | 0.000 | −0.004 | 0.011 | −0.003 | −0.003 | −0.041 | 0.027 | 0.017 |

Each column of the stiffness is the difference between two such stresses over 0.012. So C₁₁ = (0.143 − (−0.150))/0.012 = 24.5 GPa. Making the matrix symmetric and giving it the relaxed structure's symmetry changes no entry by more than 0.1 GPa.

| C (GPa) | xx | yy | zz | yz | xz | xy |
| --- | --- | --- | --- | --- | --- | --- |
| xx | 24.5 | 10.4 | 11.2 | 0.6 | 0.6 | −0.1 |
| yy | 10.4 | 24.3 | 13.8 | 1.5 | 0.2 | 0.6 |
| zz | 11.2 | 13.8 | 29.5 | 2.2 | −1.9 | −1.9 |
| yz | 0.6 | 1.5 | 2.2 | 8.2 | −1.2 | 0.6 |
| xz | 0.6 | 0.2 | −1.9 | −1.2 | 6.1 | 0.6 |
| xy | −0.1 | 0.6 | −1.9 | 0.6 | 0.6 | 6.9 |

Its least eigenvalue is 5.2 GPa, so it resists every strain. Its inverse is the compliance S, and one over the sum of S's upper left nine entries is the static bulk modulus under even pressure, 16.1 GPa.

#### Grüneisen parameters

The force constants were calculated again in each of the twelve strained cells. A mode with eigenvector e and angular frequency ω then has γᵢ = −⟨e|∂D/∂εᵢ|e⟩/(2ω²) = −∂ln ω/∂εᵢ, where D is the dynamical matrix, and its volume parameter is the mean of γ along x, y and z. The optical modes at Γ are these. Modes within 0.005 THz share their mean. No separate long-range electric term is added to the phonons, so the splitting of longitudinal from transverse optical modes is missing at Γ and rough near it.

| Mode | THz | Mostly | γ xx | γ yy | γ zz | γ volume |
| --- | --- | --- | --- | --- | --- | --- |
| 4 | 0.47 | Pb 46% | 0.24 | −2.99 | −2.10 | −1.62 |
| 5 | 0.58 | Br 56% | 0.89 | 0.74 | −0.35 | 0.42 |
| 6 | 0.59 | Br 65% | 2.30 | 1.76 | 0.63 | 1.56 |
| 7 | 0.66 | Br 52% | 0.29 | 1.70 | 1.35 | 1.11 |
| 8 | 0.70 | Br 47% | −1.48 | 0.25 | −1.36 | −0.86 |
| 9 | 0.74 | Pb 54% | 1.76 | 1.35 | 1.96 | 1.69 |
| 10 | 0.76 | Br 46% | 1.68 | 1.25 | 0.39 | 1.10 |
| 11 | 0.82 | Br 48% | 1.55 | 0.39 | 2.30 | 1.41 |
| 12 | 0.86 | Pb 46% | 0.64 | −0.29 | 2.96 | 1.10 |
| 13 | 0.90 | Pb 46% | 1.06 | 0.61 | 0.61 | 0.76 |
| 14 | 0.93 | Br 56% | 2.49 | 3.03 | −0.01 | 1.83 |
| 15 | 0.96 | Br 47% | 0.98 | 0.96 | 2.36 | 1.44 |
| 16 | 0.96 | Br 52% | 0.98 | 0.96 | 2.36 | 1.44 |
| 17 | 1.01 | Br 51% | 1.86 | 1.03 | 2.23 | 1.71 |
| 18 | 1.04 | Br 49% | 1.28 | 2.12 | 0.27 | 1.23 |
| 19 | 1.08 | Br 50% | 2.84 | 1.32 | 2.48 | 2.21 |
| 20 | 1.10 | Br 58% | 1.41 | 1.98 | 2.25 | 1.88 |
| 21 | 1.12 | Br 53% | 0.82 | 1.19 | 2.04 | 1.35 |
| 22 | 1.15 | Br 49% | 1.60 | 2.08 | 3.10 | 2.26 |
| 23 | 1.17 | Br 49% | 2.04 | 1.69 | 2.34 | 2.02 |
| 24 | 1.19 | Br 65% | 1.81 | 0.83 | 2.03 | 1.56 |
| 25 | 1.20 | Br 54% | 0.89 | 1.64 | 1.86 | 1.46 |
| 26 | 1.22 | Br 57% | 1.15 | 1.71 | 2.02 | 1.63 |
| 27 | 1.23 | Br 61% | 0.53 | 1.37 | 1.24 | 1.05 |
| 28 | 1.26 | Br 46% | 1.66 | 1.70 | 2.74 | 2.03 |
| 29 | 1.27 | Br 63% | 2.40 | 1.42 | 0.79 | 1.54 |
| 30 | 1.31 | Br 46% | 1.21 | 1.01 | 1.23 | 1.15 |
| 31 | 1.32 | Br 57% | 1.28 | 1.63 | 1.11 | 1.34 |
| 32 | 1.33 | Br 51% | 0.63 | 2.15 | 2.03 | 1.61 |
| 33 | 1.34 | Br 43% | 0.80 | 0.68 | 3.17 | 1.55 |
| 34 | 1.35 | Br 61% | 1.13 | 1.20 | 1.39 | 1.24 |
| 35 | 1.38 | Br 46% | 1.18 | 1.21 | 1.87 | 1.42 |
| 36 | 1.40 | Br 64% | 1.07 | 0.69 | 1.33 | 1.03 |
| 37 | 1.43 | Br 66% | 0.99 | 1.93 | 1.94 | 1.62 |
| 38 | 1.44 | Br 50% | 0.42 | 0.65 | 2.10 | 1.06 |
| 39 | 1.45 | Br 67% | 1.60 | 1.84 | 2.41 | 1.95 |
| 40 | 1.47 | Br 63% | 0.81 | 1.03 | 1.52 | 1.12 |
| 41 | 1.49 | Br 62% | 0.65 | 0.95 | 1.44 | 1.01 |
| 42 | 1.52 | Br 69% | 1.15 | 1.12 | 1.63 | 1.30 |
| 43 | 1.55 | Br 64% | 0.87 | 1.11 | 1.48 | 1.15 |
| 44 | 1.57 | Br 65% | 1.36 | 0.48 | 1.33 | 1.06 |
| 45 | 1.58 | Br 56% | 1.03 | 1.75 | 2.20 | 1.66 |
| 46 | 1.59 | Br 66% | 1.66 | 1.00 | 2.11 | 1.59 |
| 47 | 1.64 | Br 60% | 1.43 | 0.69 | 1.64 | 1.25 |
| 48 | 1.65 | Br 63% | 1.22 | 1.35 | 1.85 | 1.48 |
| 49 | 1.66 | Br 67% | 1.27 | 0.84 | 1.80 | 1.30 |
| 50 | 1.69 | Br 62% | 1.26 | 1.54 | 1.59 | 1.46 |
| 51 | 1.70 | Br 59% | 0.86 | 1.33 | 1.21 | 1.13 |
| 52 | 1.73 | Br 68% | 1.18 | 1.34 | 1.10 | 1.20 |
| 53 | 1.75 | Br 62% | 1.04 | 1.30 | 2.55 | 1.63 |
| 54 | 1.78 | Br 73% | 1.26 | 1.03 | 1.22 | 1.17 |
| 55 | 1.79 | Br 60% | 0.79 | 1.37 | 1.45 | 1.21 |
| 56 | 1.82 | Br 57% | 1.82 | 1.05 | 2.57 | 1.81 |
| 57 | 1.83 | Br 59% | 1.16 | 1.43 | 1.74 | 1.44 |
| 58 | 1.85 | Br 62% | 1.44 | 1.06 | 1.83 | 1.44 |
| 59 | 1.86 | Br 73% | 1.44 | 1.06 | 1.83 | 1.44 |
| 60 | 1.88 | Br 66% | 1.42 | 1.42 | 1.69 | 1.51 |
| 61 | 1.89 | Br 62% | 1.26 | 1.41 | 1.55 | 1.41 |
| 62 | 1.91 | Br 62% | 0.85 | 1.17 | 1.34 | 1.12 |
| 63 | 1.93 | Br 62% | 1.50 | 1.81 | 1.50 | 1.61 |
| 64 | 1.94 | Br 56% | 1.36 | 1.40 | 2.11 | 1.62 |
| 65 | 1.96 | Br 67% | 1.51 | 1.83 | 2.05 | 1.80 |
| 66 | 1.97 | Br 63% | 1.28 | 1.28 | 1.41 | 1.32 |
| 67 | 2.02 | Br 61% | 1.47 | 1.85 | 1.87 | 1.73 |
| 68 | 2.05 | Br 63% | 1.14 | 1.38 | 2.11 | 1.55 |
| 69 | 2.06 | Br 62% | 1.31 | 1.30 | 2.10 | 1.57 |
| 70 | 2.07 | Br 67% | 1.61 | 1.63 | 1.53 | 1.59 |
| 71 | 2.09 | Br 56% | 1.87 | 1.99 | 1.98 | 1.95 |
| 72 | 2.10 | Br 68% | 2.01 | 1.71 | 1.74 | 1.82 |
| 73 | 2.13 | Br 56% | 1.64 | 1.56 | 1.61 | 1.60 |
| 74 | 2.13 | Br 48% | 1.64 | 1.56 | 1.61 | 1.60 |
| 75 | 2.15 | Br 58% | 1.49 | 1.18 | 1.37 | 1.35 |
| 76 | 2.15 | Br 67% | 1.49 | 1.18 | 1.37 | 1.35 |
| 77 | 2.18 | Br 62% | 1.85 | 0.98 | 1.22 | 1.35 |
| 78 | 2.19 | Br 61% | 1.84 | 1.44 | 1.70 | 1.66 |
| 79 | 2.20 | Br 67% | 1.88 | 2.16 | 2.27 | 2.10 |
| 80 | 2.24 | Br 63% | 1.25 | 1.72 | 1.84 | 1.60 |
| 81 | 2.25 | Br 72% | 1.54 | 1.56 | 1.60 | 1.57 |
| 82 | 2.27 | Br 69% | 1.53 | 1.44 | 1.53 | 1.50 |
| 83 | 2.29 | Br 72% | 1.62 | 1.99 | 1.99 | 1.87 |
| 84 | 2.31 | Br 69% | 1.38 | 1.49 | 2.14 | 1.67 |
| 85 | 2.32 | Br 61% | 1.04 | 1.41 | 1.41 | 1.29 |
| 86 | 2.35 | Br 58% | 1.34 | 1.65 | 1.38 | 1.45 |
| 87 | 2.36 | Br 64% | 1.37 | 1.87 | 1.86 | 1.70 |
| 88 | 2.37 | Br 58% | 1.79 | 1.59 | 2.20 | 1.86 |
| 89 | 2.39 | Br 62% | 2.04 | 1.80 | 1.29 | 1.71 |
| 90 | 2.40 | Br 75% | 1.77 | 1.92 | 1.19 | 1.63 |
| 91 | 2.43 | Br 70% | 1.04 | 1.87 | 2.05 | 1.65 |
| 92 | 2.44 | Br 63% | 1.94 | 1.59 | 1.66 | 1.73 |
| 93 | 2.48 | Br 66% | 1.16 | 1.38 | 0.89 | 1.14 |
| 94 | 2.51 | Br 70% | 1.33 | 1.36 | 1.54 | 1.41 |
| 95 | 2.52 | Br 68% | 1.18 | 1.42 | 1.32 | 1.31 |
| 96 | 2.52 | Br 63% | 1.21 | 1.32 | 1.39 | 1.31 |
| 97 | 2.54 | Br 60% | 1.32 | 1.36 | 1.12 | 1.26 |
| 98 | 2.57 | Br 53% | 1.46 | 1.31 | 1.54 | 1.43 |
| 99 | 2.60 | Br 61% | 1.43 | 1.77 | 1.75 | 1.65 |
| 100 | 2.62 | Br 69% | 1.51 | 1.86 | 2.15 | 1.84 |
| 101 | 2.64 | Br 67% | 1.54 | 1.60 | 1.55 | 1.56 |
| 102 | 2.69 | Br 55% | 1.21 | 1.67 | 1.33 | 1.41 |
| 103 | 2.70 | Br 63% | 1.34 | 1.57 | 1.28 | 1.40 |
| 104 | 2.72 | Br 64% | 1.13 | 1.14 | 1.32 | 1.20 |
| 105 | 2.74 | Br 66% | 1.31 | 1.88 | 1.17 | 1.45 |
| 106 | 2.78 | Br 69% | 1.54 | 1.38 | 1.53 | 1.48 |
| 107 | 2.78 | Br 69% | 1.54 | 1.38 | 1.53 | 1.48 |
| 108 | 2.81 | Br 61% | 1.51 | 1.50 | 1.51 | 1.51 |
| 109 | 2.83 | Br 52% | 1.45 | 1.07 | 1.84 | 1.45 |
| 110 | 2.86 | Br 71% | 1.19 | 1.14 | 1.54 | 1.29 |
| 111 | 2.89 | Br 58% | 1.47 | 1.51 | 1.43 | 1.47 |
| 112 | 2.92 | Br 64% | 2.15 | 1.26 | 1.25 | 1.55 |
| 113 | 2.94 | Br 50% | 1.94 | 1.19 | 1.43 | 1.52 |
| 114 | 2.99 | Br 51% | 1.69 | 1.15 | 1.91 | 1.58 |
| 115 | 3.02 | Br 69% | 2.06 | 1.57 | 1.57 | 1.73 |
| 116 | 3.03 | Br 64% | 1.78 | 1.53 | 1.79 | 1.70 |
| 117 | 3.06 | Br 65% | 1.08 | 0.87 | 1.12 | 1.03 |
| 118 | 3.07 | Br 59% | 1.64 | 1.28 | 1.89 | 1.60 |
| 119 | 3.11 | Br 51% | 1.26 | 1.18 | 1.36 | 1.27 |
| 120 | 3.12 | Br 56% | 1.26 | 1.18 | 1.36 | 1.27 |
| 121 | 3.16 | Br 48% | 1.33 | 1.21 | 1.25 | 1.26 |
| 122 | 3.16 | Br 54% | 1.33 | 1.21 | 1.25 | 1.26 |
| 123 | 3.21 | Br 72% | 1.43 | 1.13 | 0.87 | 1.14 |
| 124 | 3.22 | Br 60% | 1.28 | 1.48 | 1.34 | 1.37 |
| 125 | 3.26 | Br 46% | 1.82 | 1.79 | 1.60 | 1.74 |
| 126 | 3.29 | Br 61% | 1.53 | 1.35 | 1.34 | 1.41 |
| 127 | 3.29 | Br 49% | 1.53 | 1.35 | 1.34 | 1.41 |
| 128 | 3.29 | Br 50% | 1.53 | 1.35 | 1.34 | 1.41 |
| 129 | 3.32 | Br 53% | 1.21 | 1.46 | 1.47 | 1.38 |
| 130 | 3.35 | Br 48% | 1.69 | 1.56 | 1.73 | 1.66 |
| 131 | 3.36 | K 48% | 2.16 | 1.92 | 1.54 | 1.87 |
| 132 | 3.39 | Br 62% | 1.58 | 1.82 | 1.28 | 1.56 |
| 133 | 3.40 | Br 47% | 1.49 | 1.27 | 1.40 | 1.39 |
| 134 | 3.41 | Br 61% | 1.49 | 1.27 | 1.40 | 1.39 |
| 135 | 3.45 | Br 49% | 1.77 | 2.14 | 1.37 | 1.76 |
| 136 | 3.48 | Br 50% | 1.58 | 1.61 | 1.48 | 1.56 |
| 137 | 3.48 | Br 47% | 1.82 | 1.53 | 1.62 | 1.66 |
| 138 | 3.50 | Br 50% | 1.51 | 2.52 | 1.30 | 1.78 |
| 139 | 3.55 | Br 55% | 1.64 | 2.03 | 1.43 | 1.70 |
| 140 | 3.58 | K 56% | 1.09 | 0.99 | 1.56 | 1.21 |
| 141 | 3.59 | K 47% | 1.58 | 1.95 | 1.29 | 1.61 |
| 142 | 3.63 | Br 49% | 1.43 | 1.39 | 1.71 | 1.51 |
| 143 | 3.65 | K 51% | 2.03 | 0.92 | 1.17 | 1.37 |
| 144 | 3.67 | K 47% | 1.32 | 1.39 | 1.15 | 1.28 |
| 145 | 3.70 | K 53% | 1.77 | 0.99 | 1.31 | 1.36 |
| 146 | 3.72 | K 54% | 2.15 | 1.66 | 1.57 | 1.79 |
| 147 | 3.73 | K 54% | 1.38 | 1.74 | 1.70 | 1.61 |
| 148 | 3.76 | K 60% | 1.60 | 1.83 | 1.74 | 1.72 |
| 149 | 3.79 | K 59% | 0.87 | 1.35 | 2.38 | 1.53 |
| 150 | 3.80 | K 59% | 1.28 | 1.99 | 2.03 | 1.77 |
| 151 | 3.84 | K 52% | 1.46 | 1.51 | 1.52 | 1.50 |
| 152 | 3.84 | K 48% | 1.46 | 1.51 | 1.52 | 1.50 |
| 153 | 3.86 | K 62% | 1.18 | 1.14 | 1.55 | 1.29 |
| 154 | 3.91 | Br 46% | 0.30 | 0.81 | 0.85 | 0.65 |
| 155 | 3.94 | Br 48% | 1.87 | 1.16 | 1.03 | 1.35 |
| 156 | 3.95 | K 54% | 1.04 | 1.25 | 2.06 | 1.45 |
| 157 | 3.98 | K 49% | 0.87 | 1.37 | 1.22 | 1.15 |
| 158 | 4.05 | K 55% | 1.49 | 1.07 | 1.31 | 1.29 |
| 159 | 4.06 | Br 47% | 1.20 | 0.89 | 1.10 | 1.06 |
| 160 | 4.09 | K 60% | 0.88 | 0.78 | 1.50 | 1.06 |
| 161 | 4.13 | K 43% | 2.04 | 1.24 | 1.25 | 1.51 |
| 162 | 4.21 | Pb 37% | 0.52 | 1.08 | 0.15 | 0.58 |
| 163 | 4.23 | K 55% | 0.47 | 0.93 | 1.74 | 1.05 |
| 164 | 4.27 | K 48% | 0.38 | 1.28 | 1.50 | 1.06 |
| 165 | 4.30 | K 42% | 0.78 | 0.76 | 1.21 | 0.92 |
| 166 | 4.34 | Br 45% | 1.03 | 0.89 | 1.06 | 1.00 |
| 167 | 4.40 | K 54% | 0.87 | 1.21 | 0.98 | 1.02 |
| 168 | 4.47 | K 60% | 1.12 | 1.40 | 1.54 | 1.35 |
| 169 | 4.49 | K 72% | 1.36 | 1.97 | 1.78 | 1.70 |
| 170 | 4.62 | K 65% | 1.55 | 1.37 | 1.46 | 1.46 |
| 171 | 4.68 | K 69% | 1.59 | 1.17 | 1.78 | 1.51 |
| 172 | 4.70 | K 46% | 1.27 | 1.33 | 0.91 | 1.17 |
| 173 | 4.74 | K 63% | 1.24 | 1.48 | 1.15 | 1.29 |
| 174 | 4.80 | K 77% | 1.52 | 1.74 | 1.31 | 1.52 |
| 175 | 4.90 | Br 49% | 1.04 | 0.92 | 1.06 | 1.01 |
| 176 | 5.00 | K 47% | 0.87 | 0.97 | 1.24 | 1.03 |
| 177 | 5.16 | Br 61% | 0.75 | 0.56 | 0.53 | 0.62 |
| 178 | 5.62 | O 46% | 1.27 | −0.09 | 1.06 | 0.75 |
| 179 | 5.72 | Ca 51% | 1.36 | 0.20 | 0.64 | 0.73 |
| 180 | 5.83 | O 64% | 2.28 | 1.56 | 1.92 | 1.92 |
| 181 | 6.19 | Ca 76% | 0.20 | 0.42 | 1.57 | 0.73 |
| 182 | 6.80 | Ca 77% | 0.25 | 0.48 | 0.17 | 0.30 |
| 183 | 8.16 | O 90% | −0.20 | −0.01 | −0.16 | −0.12 |
| 184 | 9.53 | O 97% | 0.13 | 0.07 | 0.16 | 0.12 |
| 185 | 10.46 | O 97% | 0.21 | 0.08 | 0.37 | 0.22 |
| 186 | 11.77 | O 95% | −0.52 | 0.09 | −0.22 | −0.22 |
| 187 | 12.12 | O 89% | 0.39 | 0.62 | 0.59 | 0.53 |
| 188 | 14.00 | O 95% | −0.09 | 0.42 | −0.05 | 0.09 |
| 189 | 14.28 | O 95% | −0.01 | 0.13 | 0.07 | 0.06 |
| 190 | 14.47 | O 95% | 0.07 | 0.39 | 0.07 | 0.18 |
| 191 | 16.34 | O 97% | −0.21 | 0.15 | 0.11 | 0.02 |
| 192 | 16.73 | O 97% | −0.32 | −0.02 | −0.01 | −0.12 |

Over the whole mesh, with the branches numbered by frequency at each wave vector:

| Branch | Range (THz) | Mean γ | Its standard deviation | Heat capacity at 300 K (k) | Mostly |
| --- | --- | --- | --- | --- | --- |
| 1 | 0.09 to 0.44 | 2.12 | 1.97 | 0.992 | Br 47% |
| 2 | 0.11 to 0.51 | 1.70 | 1.28 | 1.000 | Br 49% |
| 3 | 0.23 to 0.54 | 1.08 | 1.51 | 1.000 | Br 49% |
| 4 | 0.44 to 0.59 | 1.10 | 1.14 | 0.999 | Br 49% |
| 5 | 0.52 to 0.63 | 0.93 | 0.88 | 0.999 | Br 53% |
| 6 | 0.58 to 0.67 | 1.09 | 0.70 | 0.999 | Br 52% |
| 7 | 0.62 to 0.70 | 0.79 | 0.68 | 0.999 | Br 48% |
| 8 | 0.66 to 0.73 | 0.86 | 0.62 | 0.999 | Br 46% |
| 9 | 0.69 to 0.76 | 1.18 | 0.49 | 0.999 | Pb 45% |
| 10 | 0.73 to 0.82 | 1.08 | 0.42 | 0.999 | Br 46% |
| 11 | 0.75 to 0.84 | 1.25 | 0.33 | 0.999 | Br 46% |
| 12 | 0.79 to 0.87 | 1.26 | 0.35 | 0.999 | Br 48% |
| 13 | 0.81 to 0.89 | 1.43 | 0.40 | 0.998 | Br 49% |
| 14 | 0.85 to 0.93 | 1.54 | 0.36 | 0.998 | Br 50% |
| 15 | 0.88 to 0.96 | 1.62 | 0.35 | 0.998 | Br 50% |
| 16 | 0.91 to 0.98 | 1.59 | 0.36 | 0.998 | Br 49% |
| 17 | 0.95 to 1.02 | 1.42 | 0.28 | 0.998 | Br 49% |
| 18 | 0.97 to 1.04 | 1.45 | 0.29 | 0.998 | Br 51% |
| 19 | 1.01 to 1.08 | 1.53 | 0.29 | 0.998 | Br 51% |
| 20 | 1.03 to 1.10 | 1.51 | 0.28 | 0.998 | Br 52% |
| 21 | 1.06 to 1.12 | 1.51 | 0.30 | 0.998 | Br 53% |
| 22 | 1.08 to 1.15 | 1.78 | 0.32 | 0.997 | Br 54% |
| 23 | 1.10 to 1.18 | 1.65 | 0.35 | 0.997 | Br 55% |
| 24 | 1.13 to 1.19 | 1.61 | 0.29 | 0.997 | Br 55% |
| 25 | 1.15 to 1.21 | 1.57 | 0.30 | 0.997 | Br 57% |
| 26 | 1.17 to 1.24 | 1.55 | 0.28 | 0.997 | Br 56% |
| 27 | 1.20 to 1.26 | 1.54 | 0.28 | 0.997 | Br 55% |
| 28 | 1.23 to 1.28 | 1.59 | 0.26 | 0.997 | Br 54% |
| 29 | 1.25 to 1.29 | 1.52 | 0.24 | 0.997 | Br 53% |
| 30 | 1.27 to 1.31 | 1.48 | 0.23 | 0.996 | Br 54% |
| 31 | 1.29 to 1.33 | 1.53 | 0.20 | 0.996 | Br 55% |
| 32 | 1.31 to 1.36 | 1.52 | 0.21 | 0.996 | Br 55% |
| 33 | 1.33 to 1.37 | 1.46 | 0.18 | 0.996 | Br 57% |
| 34 | 1.35 to 1.40 | 1.44 | 0.22 | 0.996 | Br 56% |
| 35 | 1.37 to 1.41 | 1.56 | 0.22 | 0.996 | Br 57% |
| 36 | 1.39 to 1.43 | 1.46 | 0.19 | 0.996 | Br 59% |
| 37 | 1.41 to 1.46 | 1.42 | 0.18 | 0.996 | Br 59% |
| 38 | 1.42 to 1.48 | 1.36 | 0.22 | 0.996 | Br 60% |
| 39 | 1.44 to 1.51 | 1.33 | 0.22 | 0.995 | Br 58% |
| 40 | 1.46 to 1.52 | 1.32 | 0.24 | 0.995 | Br 59% |
| 41 | 1.48 to 1.53 | 1.21 | 0.27 | 0.995 | Br 58% |
| 42 | 1.50 to 1.56 | 1.29 | 0.27 | 0.995 | Br 59% |
| 43 | 1.54 to 1.59 | 1.30 | 0.18 | 0.995 | Br 63% |
| 44 | 1.56 to 1.61 | 1.34 | 0.19 | 0.995 | Br 64% |
| 45 | 1.58 to 1.63 | 1.39 | 0.21 | 0.994 | Br 64% |
| 46 | 1.60 to 1.65 | 1.41 | 0.21 | 0.994 | Br 64% |
| 47 | 1.63 to 1.67 | 1.42 | 0.20 | 0.994 | Br 64% |
| 48 | 1.65 to 1.69 | 1.41 | 0.19 | 0.994 | Br 64% |
| 49 | 1.66 to 1.71 | 1.36 | 0.20 | 0.994 | Br 64% |
| 50 | 1.69 to 1.72 | 1.40 | 0.19 | 0.994 | Br 64% |
| 51 | 1.70 to 1.74 | 1.37 | 0.18 | 0.994 | Br 65% |
| 52 | 1.72 to 1.76 | 1.39 | 0.15 | 0.994 | Br 65% |
| 53 | 1.74 to 1.78 | 1.38 | 0.17 | 0.993 | Br 65% |
| 54 | 1.76 to 1.80 | 1.32 | 0.14 | 0.993 | Br 65% |
| 55 | 1.78 to 1.81 | 1.39 | 0.16 | 0.993 | Br 63% |
| 56 | 1.80 to 1.83 | 1.39 | 0.18 | 0.993 | Br 63% |
| 57 | 1.82 to 1.85 | 1.42 | 0.13 | 0.993 | Br 64% |
| 58 | 1.83 to 1.87 | 1.42 | 0.15 | 0.993 | Br 64% |
| 59 | 1.84 to 1.88 | 1.45 | 0.20 | 0.993 | Br 62% |
| 60 | 1.87 to 1.91 | 1.45 | 0.15 | 0.992 | Br 63% |
| 61 | 1.88 to 1.92 | 1.47 | 0.14 | 0.992 | Br 63% |
| 62 | 1.90 to 1.93 | 1.49 | 0.15 | 0.992 | Br 62% |
| 63 | 1.92 to 1.95 | 1.51 | 0.16 | 0.992 | Br 63% |
| 64 | 1.94 to 1.97 | 1.53 | 0.12 | 0.992 | Br 63% |
| 65 | 1.96 to 1.99 | 1.53 | 0.17 | 0.992 | Br 62% |
| 66 | 1.98 to 2.02 | 1.54 | 0.15 | 0.992 | Br 64% |
| 67 | 2.00 to 2.03 | 1.63 | 0.14 | 0.991 | Br 63% |
| 68 | 2.01 to 2.05 | 1.61 | 0.13 | 0.991 | Br 63% |
| 69 | 2.03 to 2.07 | 1.60 | 0.15 | 0.991 | Br 63% |
| 70 | 2.04 to 2.09 | 1.56 | 0.14 | 0.991 | Br 61% |
| 71 | 2.06 to 2.09 | 1.58 | 0.15 | 0.991 | Br 63% |
| 72 | 2.07 to 2.11 | 1.57 | 0.15 | 0.991 | Br 62% |
| 73 | 2.09 to 2.13 | 1.55 | 0.17 | 0.991 | Br 62% |
| 74 | 2.11 to 2.14 | 1.59 | 0.18 | 0.990 | Br 62% |
| 75 | 2.13 to 2.16 | 1.55 | 0.15 | 0.990 | Br 62% |
| 76 | 2.15 to 2.18 | 1.52 | 0.13 | 0.990 | Br 61% |
| 77 | 2.17 to 2.20 | 1.54 | 0.17 | 0.990 | Br 62% |
| 78 | 2.19 to 2.22 | 1.58 | 0.15 | 0.990 | Br 63% |
| 79 | 2.20 to 2.24 | 1.55 | 0.14 | 0.990 | Br 63% |
| 80 | 2.22 to 2.26 | 1.55 | 0.14 | 0.989 | Br 64% |
| 81 | 2.25 to 2.27 | 1.51 | 0.14 | 0.989 | Br 63% |
| 82 | 2.26 to 2.29 | 1.46 | 0.13 | 0.989 | Br 64% |
| 83 | 2.27 to 2.31 | 1.48 | 0.14 | 0.989 | Br 64% |
| 84 | 2.28 to 2.34 | 1.49 | 0.10 | 0.989 | Br 64% |
| 85 | 2.30 to 2.35 | 1.52 | 0.13 | 0.988 | Br 64% |
| 86 | 2.33 to 2.37 | 1.57 | 0.14 | 0.988 | Br 63% |
| 87 | 2.35 to 2.39 | 1.59 | 0.17 | 0.988 | Br 63% |
| 88 | 2.38 to 2.41 | 1.60 | 0.16 | 0.988 | Br 63% |
| 89 | 2.39 to 2.43 | 1.60 | 0.13 | 0.988 | Br 64% |
| 90 | 2.41 to 2.44 | 1.55 | 0.13 | 0.988 | Br 66% |
| 91 | 2.43 to 2.47 | 1.54 | 0.13 | 0.987 | Br 66% |
| 92 | 2.44 to 2.49 | 1.62 | 0.13 | 0.987 | Br 65% |
| 93 | 2.47 to 2.50 | 1.58 | 0.13 | 0.987 | Br 65% |
| 94 | 2.49 to 2.52 | 1.53 | 0.11 | 0.987 | Br 65% |
| 95 | 2.50 to 2.54 | 1.51 | 0.11 | 0.987 | Br 65% |
| 96 | 2.52 to 2.56 | 1.53 | 0.10 | 0.986 | Br 64% |
| 97 | 2.54 to 2.58 | 1.53 | 0.13 | 0.986 | Br 63% |
| 98 | 2.57 to 2.60 | 1.51 | 0.11 | 0.986 | Br 63% |
| 99 | 2.58 to 2.63 | 1.55 | 0.11 | 0.986 | Br 62% |
| 100 | 2.60 to 2.66 | 1.55 | 0.11 | 0.985 | Br 63% |
| 101 | 2.62 to 2.68 | 1.52 | 0.10 | 0.985 | Br 63% |
| 102 | 2.65 to 2.69 | 1.50 | 0.11 | 0.985 | Br 62% |
| 103 | 2.67 to 2.71 | 1.50 | 0.11 | 0.985 | Br 63% |
| 104 | 2.69 to 2.75 | 1.51 | 0.12 | 0.984 | Br 66% |
| 105 | 2.72 to 2.77 | 1.51 | 0.14 | 0.984 | Br 64% |
| 106 | 2.75 to 2.81 | 1.45 | 0.11 | 0.984 | Br 66% |
| 107 | 2.78 to 2.82 | 1.46 | 0.10 | 0.983 | Br 65% |
| 108 | 2.81 to 2.84 | 1.46 | 0.09 | 0.983 | Br 63% |
| 109 | 2.83 to 2.87 | 1.47 | 0.10 | 0.983 | Br 59% |
| 110 | 2.84 to 2.88 | 1.43 | 0.10 | 0.983 | Br 62% |
| 111 | 2.86 to 2.92 | 1.43 | 0.11 | 0.982 | Br 60% |
| 112 | 2.90 to 2.94 | 1.50 | 0.09 | 0.982 | Br 59% |
| 113 | 2.93 to 2.98 | 1.54 | 0.12 | 0.982 | Br 61% |
| 114 | 2.95 to 3.01 | 1.50 | 0.13 | 0.981 | Br 60% |
| 115 | 2.97 to 3.03 | 1.45 | 0.12 | 0.981 | Br 64% |
| 116 | 3.00 to 3.06 | 1.48 | 0.13 | 0.981 | Br 59% |
| 117 | 3.04 to 3.08 | 1.44 | 0.16 | 0.980 | Br 60% |
| 118 | 3.06 to 3.11 | 1.39 | 0.15 | 0.980 | Br 61% |
| 119 | 3.07 to 3.13 | 1.41 | 0.14 | 0.980 | Br 59% |
| 120 | 3.11 to 3.15 | 1.45 | 0.09 | 0.979 | Br 59% |
| 121 | 3.14 to 3.17 | 1.33 | 0.14 | 0.979 | Br 56% |
| 122 | 3.15 to 3.20 | 1.35 | 0.12 | 0.979 | Br 55% |
| 123 | 3.18 to 3.22 | 1.36 | 0.10 | 0.978 | Br 57% |
| 124 | 3.20 to 3.24 | 1.36 | 0.11 | 0.978 | Br 57% |
| 125 | 3.22 to 3.26 | 1.44 | 0.16 | 0.978 | Br 53% |
| 126 | 3.25 to 3.28 | 1.39 | 0.15 | 0.978 | Br 51% |
| 127 | 3.27 to 3.31 | 1.45 | 0.15 | 0.977 | Br 50% |
| 128 | 3.29 to 3.33 | 1.47 | 0.13 | 0.977 | Br 48% |
| 129 | 3.31 to 3.34 | 1.50 | 0.15 | 0.977 | Br 50% |
| 130 | 3.33 to 3.37 | 1.55 | 0.14 | 0.976 | Br 50% |
| 131 | 3.35 to 3.39 | 1.50 | 0.15 | 0.976 | Br 52% |
| 132 | 3.37 to 3.41 | 1.49 | 0.14 | 0.976 | Br 51% |
| 133 | 3.39 to 3.44 | 1.44 | 0.12 | 0.976 | Br 53% |
| 134 | 3.41 to 3.46 | 1.43 | 0.13 | 0.975 | Br 54% |
| 135 | 3.44 to 3.48 | 1.52 | 0.14 | 0.975 | Br 53% |
| 136 | 3.46 to 3.49 | 1.48 | 0.13 | 0.975 | Br 52% |
| 137 | 3.48 to 3.52 | 1.61 | 0.15 | 0.974 | Br 52% |
| 138 | 3.50 to 3.55 | 1.61 | 0.13 | 0.974 | Br 51% |
| 139 | 3.53 to 3.57 | 1.61 | 0.13 | 0.974 | Br 48% |
| 140 | 3.56 to 3.59 | 1.55 | 0.12 | 0.973 | K 48% |
| 141 | 3.58 to 3.62 | 1.53 | 0.11 | 0.973 | K 53% |
| 142 | 3.60 to 3.65 | 1.51 | 0.12 | 0.972 | K 51% |
| 143 | 3.62 to 3.67 | 1.50 | 0.12 | 0.972 | K 55% |
| 144 | 3.65 to 3.69 | 1.52 | 0.12 | 0.972 | K 54% |
| 145 | 3.68 to 3.72 | 1.57 | 0.18 | 0.971 | K 52% |
| 146 | 3.71 to 3.75 | 1.55 | 0.14 | 0.971 | K 54% |
| 147 | 3.73 to 3.78 | 1.45 | 0.15 | 0.971 | K 52% |
| 148 | 3.76 to 3.80 | 1.50 | 0.19 | 0.970 | K 51% |
| 149 | 3.77 to 3.82 | 1.53 | 0.15 | 0.970 | K 53% |
| 150 | 3.80 to 3.84 | 1.48 | 0.14 | 0.969 | K 53% |
| 151 | 3.82 to 3.86 | 1.43 | 0.14 | 0.969 | K 54% |
| 152 | 3.84 to 3.89 | 1.37 | 0.14 | 0.969 | K 52% |
| 153 | 3.86 to 3.92 | 1.38 | 0.14 | 0.968 | K 51% |
| 154 | 3.90 to 3.96 | 1.20 | 0.17 | 0.968 | K 49% |
| 155 | 3.94 to 3.99 | 1.16 | 0.17 | 0.967 | K 48% |
| 156 | 3.96 to 4.01 | 1.20 | 0.19 | 0.967 | K 47% |
| 157 | 3.98 to 4.07 | 1.25 | 0.16 | 0.966 | K 49% |
| 158 | 4.04 to 4.10 | 1.18 | 0.14 | 0.965 | K 47% |
| 159 | 4.06 to 4.13 | 1.18 | 0.14 | 0.965 | K 48% |
| 160 | 4.09 to 4.17 | 1.11 | 0.15 | 0.964 | K 49% |
| 161 | 4.13 to 4.21 | 1.02 | 0.23 | 0.964 | K 44% |
| 162 | 4.20 to 4.26 | 0.81 | 0.17 | 0.963 | K 42% |
| 163 | 4.23 to 4.29 | 1.06 | 0.19 | 0.962 | K 50% |
| 164 | 4.27 to 4.34 | 1.01 | 0.17 | 0.961 | K 46% |
| 165 | 4.30 to 4.36 | 1.01 | 0.18 | 0.961 | K 48% |
| 166 | 4.34 to 4.43 | 1.24 | 0.18 | 0.960 | K 52% |
| 167 | 4.37 to 4.46 | 1.20 | 0.14 | 0.959 | K 53% |
| 168 | 4.47 to 4.52 | 1.60 | 0.13 | 0.958 | K 64% |
| 169 | 4.49 to 4.61 | 1.39 | 0.15 | 0.957 | K 64% |
| 170 | 4.62 to 4.68 | 1.36 | 0.09 | 0.955 | K 63% |
| 171 | 4.68 to 4.74 | 1.35 | 0.16 | 0.954 | K 62% |
| 172 | 4.70 to 4.80 | 1.26 | 0.11 | 0.953 | K 58% |
| 173 | 4.74 to 4.84 | 1.44 | 0.09 | 0.952 | K 66% |
| 174 | 4.80 to 4.92 | 1.32 | 0.12 | 0.951 | K 63% |
| 175 | 4.90 to 4.98 | 1.02 | 0.10 | 0.950 | Br 48% |
| 176 | 4.98 to 5.09 | 0.97 | 0.11 | 0.948 | Br 46% |
| 177 | 5.07 to 5.19 | 0.65 | 0.07 | 0.946 | Br 60% |
| 178 | 5.62 to 5.66 | 0.73 | 0.02 | 0.935 | O 55% |
| 179 | 5.72 to 5.79 | 0.75 | 0.03 | 0.932 | Ca 59% |
| 180 | 5.82 to 5.86 | 1.92 | 0.03 | 0.930 | O 64% |
| 181 | 6.18 to 6.25 | 0.71 | 0.01 | 0.922 | Ca 76% |
| 182 | 6.80 to 6.84 | 0.30 | 0.01 | 0.907 | Ca 76% |
| 183 | 8.16 to 8.21 | −0.11 | 0.01 | 0.869 | O 90% |
| 184 | 9.53 to 9.59 | 0.13 | 0.00 | 0.826 | O 96% |
| 185 | 10.46 to 10.49 | 0.22 | 0.00 | 0.796 | O 97% |
| 186 | 11.73 to 11.93 | −0.19 | 0.04 | 0.749 | O 94% |
| 187 | 12.13 to 12.29 | 0.52 | 0.03 | 0.735 | O 89% |
| 188 | 14.01 to 14.27 | 0.08 | 0.04 | 0.665 | O 95% |
| 189 | 14.28 to 14.44 | 0.08 | 0.04 | 0.656 | O 95% |
| 190 | 14.45 to 14.66 | 0.18 | 0.01 | 0.650 | O 95% |
| 191 | 16.34 to 16.43 | 0.02 | 0.01 | 0.581 | O 97% |
| 192 | 16.70 to 16.79 | −0.11 | 0.01 | 0.568 | O 97% |

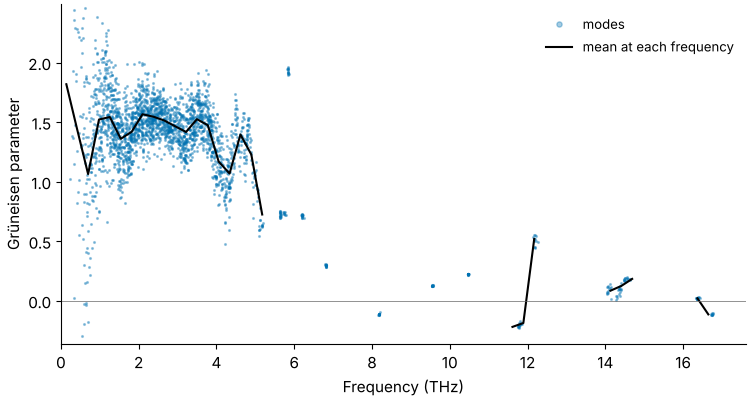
The volume Grüneisen parameters of 2,500 modes of ordering F1-1 picked at random from the mesh, of which 21 lie outside the plot. A positive one softens as the crystal swells. Modes with a negative one hold 1.8% of the heat capacity at 300 K.

#### Expansion to first order

Warming at a fixed cell builds up a thermal pressure, positive in compression, whose slope with temperature is Σ c·γᵢ/V over the modes, where c is a mode's heat capacity. Letting the cell yield turns that into α = S·Σ c·γ/V. At 300 K, Cv = 2.9041 k per atom and V = 31.863 Å³ per atom, so Cv/V = 1.2584 MPa/K.

| Direction | γ, weighted by heat capacity | Thermal pressure's slope (MPa/K) | α (10⁻⁶/K) |
| --- | --- | --- | --- |
| xx | 1.296 | 1.631 | 37.36 |
| yy | 1.339 | 1.685 | 35.87 |
| zz | 1.448 | 1.823 | 30.61 |
| yz | 0.115 | 0.144 | 0.00 |
| xz | −0.026 | −0.033 | −0.62 |
| xy | −0.043 | −0.054 | −2.11 |

The first three add up to a volume coefficient of 103.8×10⁻⁶/K, and the shears are engineering strains. The tensor's principal values are 30.6, 35.3, 37.9×10⁻⁶/K. Zero-point motion alone swells the static cell by 0.66% in volume. The heat capacity at constant pressure adds T·V·α·C·α, which is 0.1227 k per atom at 300 K.

| T (K) | γ = αBV/Cv | α along a (10⁻⁶/K) | along b | along c | α volume | Volume over the static one (%) | Cp (J/(K mol of atoms)) |
| --- | --- | --- | --- | --- | --- | --- | --- |
| 30 | 1.394 | 13.27 | 15.56 | 11.02 | 39.47 | 0.701 | 8.749 |
| 40 | 1.398 | 18.79 | 20.42 | 15.83 | 54.41 | 0.749 | 12.046 |
| 50 | 1.396 | 23.11 | 24.17 | 19.39 | 65.84 | 0.809 | 14.617 |
| 75 | 1.387 | 29.69 | 29.84 | 24.67 | 83.07 | 0.998 | 18.648 |
| 100 | 1.376 | 32.91 | 32.63 | 27.24 | 91.51 | 1.217 | 20.787 |
| 125 | 1.366 | 34.62 | 34.17 | 28.66 | 96.07 | 1.452 | 22.069 |
| 150 | 1.357 | 35.62 | 35.10 | 29.52 | 98.77 | 1.696 | 22.924 |
| 200 | 1.343 | 36.63 | 36.13 | 30.48 | 101.64 | 2.198 | 24.009 |
| 250 | 1.333 | 37.11 | 36.65 | 30.98 | 103.05 | 2.710 | 24.686 |
| 300 | 1.327 | 37.36 | 36.96 | 31.27 | 103.83 | 3.227 | 25.167 |
| 350 | 1.322 | 37.51 | 37.15 | 31.46 | 104.32 | 3.748 | 25.541 |
| 400 | 1.319 | 37.61 | 37.28 | 31.58 | 104.63 | 4.270 | 25.852 |
| 450 | 1.317 | 37.67 | 37.37 | 31.67 | 104.85 | 4.794 | 26.125 |
| 500 | 1.315 | 37.72 | 37.44 | 31.73 | 105.01 | 5.319 | 26.372 |

Under 30 K the mesh is too coarse for the few modes that count. By 600 K the strain from warming has passed 1.7% in the mean or 3% in one direction, and a theory of first order gives no value.

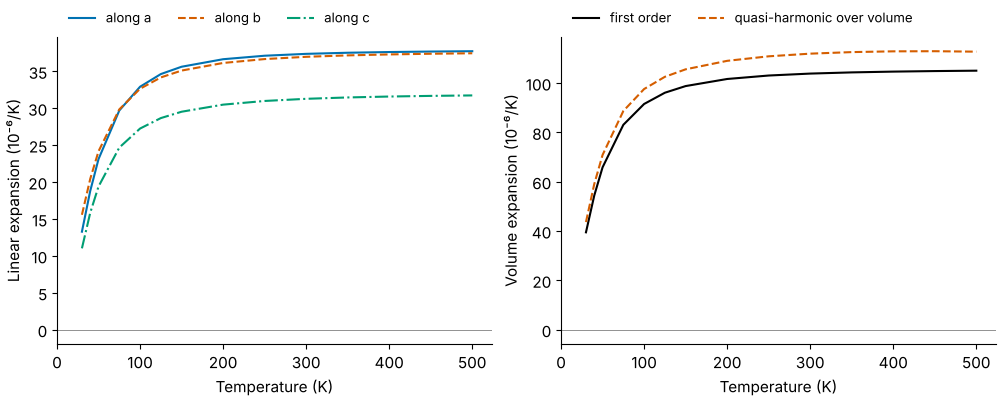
The coefficients of thermal expansion of ordering F1-1, along the conventional cell's axes to first order (left) and of its volume (right). The first-order curves end before the strain from warming passes 1.7% in the mean or 3% in one direction. The quasi-harmonic curve ends where its least free energy leaves the volumes in the fit, or at 1,000 K.

#### The quasi-harmonic approximation over volume

At each of these volumes the cell's shape and the atoms were relaxed in the static potential, and the phonons were calculated again. Energies are in meV per atom, the static one being measured from the static minimum.

| Change (%) | Volume (Å³/atom) | Static energy | Static pressure (GPa) | Lowest mode (THz) | Mean (THz) | Phonons' free energy at 0 K | 300 K | 600 K | 900 K | In the fit |
| --- | --- | --- | --- | --- | --- | --- | --- | --- | --- | --- |
| −3.5 | 30.748 | 2.12 | 0.636 | 0.08 | 3.271 | 20.29 | −66.68 | −243.02 | −459.47 | yes |
| −2.0 | 31.226 | 0.67 | 0.345 | 0.09 | 3.215 | 19.94 | −68.36 | −246.33 | −464.43 | yes |
| −1.0 | 31.545 | 0.16 | 0.166 | 0.09 | 3.179 | 19.72 | −69.42 | −248.43 | −467.57 | yes |
| 0.0 | 31.863 | 0.00 | 0.000 | 0.08 | 3.145 | 19.51 | −70.44 | −250.45 | −470.59 | yes |
| 1.0 | 32.182 | 0.16 | −0.155 | 0.08 | 3.110 | 19.29 | −71.63 | −252.80 | −474.11 | yes |
| 2.0 | 32.500 | 0.61 | −0.298 | 0.08 | 3.077 | 19.09 | −72.67 | −254.84 | −477.16 | yes |
| 3.5 | 32.978 | 1.79 | −0.492 | 0.08 | 3.031 | 18.80 | −74.15 | −257.77 | −481.53 | yes |
| 5.0 | 33.456 | 3.52 | −0.662 | 0.07 | 2.989 | 18.54 | −75.57 | −260.57 | −485.72 | yes |
| 7.0 | 34.094 | 6.55 | −0.857 | 0.06 | 2.939 | 18.23 | −77.29 | −263.97 | −490.81 | yes |
| 9.5 | 34.890 | 11.33 | −1.054 | 0.06i | 2.882 | 17.88 | −79.49 | −268.32 | −497.31 | no |

Modes that are imaginary or under 0.1 THz are left out of the sums, and take their entropy with them. So the fit uses the longest run of volumes round the static one in which a real lowest mode keeps a third of its frequency, the share that is left out changes by under 0.05%, the cell relaxed, and the results lie on smooth curves.

The static energy is fitted by a third-order Birch–Murnaghan curve, which gives the calculated pressures within 0.01 GPa, and the phonons' free energy by a parabola, which misses it at 300 K by at most 0.106 meV per atom. Their sum F is least at the equilibrium volume. There B = V·∂²F/∂V², α = (∂s/∂V)/B with s the entropy, and Cp = Cv + T·V·B·α².

| T (K) | Volume (Å³/atom) | B (GPa) | α volume (10⁻⁶/K) | The same to first order | Cp (J/(K mol of atoms)) |
| --- | --- | --- | --- | --- | --- |
| 0 | 32.0737 | 15.7 | 0.0 | 0.0 | 0.000 |
| 50 | 32.1281 | 15.6 | 70.8 | 65.8 | 14.756 |
| 75 | 32.1925 | 15.4 | 88.7 | 83.1 | 18.774 |
| 100 | 32.2677 | 15.3 | 97.6 | 91.5 | 20.898 |
| 125 | 32.3489 | 15.1 | 102.5 | 96.1 | 22.169 |
| 150 | 32.4334 | 14.9 | 105.6 | 98.8 | 23.017 |
| 200 | 32.6082 | 14.6 | 109.0 | 101.6 | 24.090 |
| 250 | 32.7880 | 14.3 | 110.8 | 103.0 | 24.758 |
| 300 | 32.9712 | 14.1 | 111.9 | 103.8 | 25.228 |
| 350 | 33.1568 | 13.8 | 112.5 | 104.3 | 25.588 |
| 400 | 33.3442 | 13.5 | 112.9 | 104.6 | 25.879 |
| 450 | 33.5332 | 13.3 | 112.9 | 104.9 | 26.126 |
| 500 | 33.7223 | 13.1 | 112.7 | 105.0 | 26.339 |

By 600 K the least free energy has left the volumes in the fit, and no value is given.

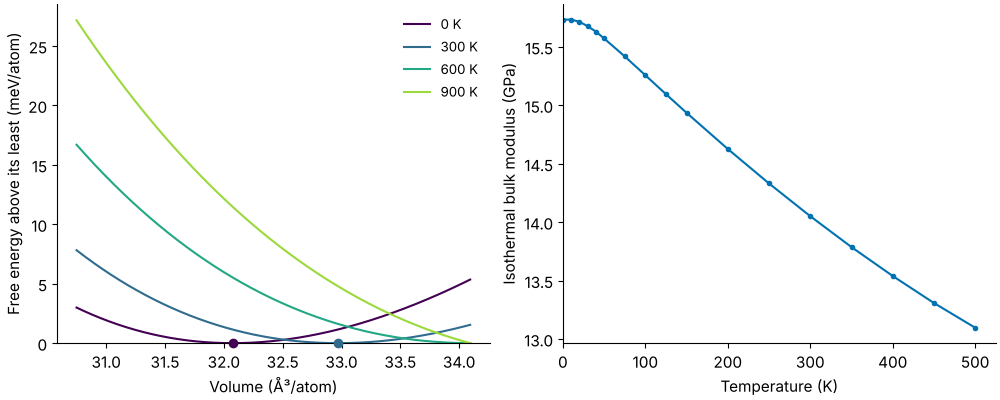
The fitted quasi-harmonic free energy of ordering F1-1 against volume, each curve measured from its own lowest value, with a dot on each minimum that lies inside the range (left). The bulk modulus is the curvature at the minimum (right).

#### Error bars

The first-order calculation was repeated with a supercell of 704 atoms, a mesh of 6×6×4 and strains of ±1.0%. Its lowest mode is 0.06 THz. At 300 K the two runs give the following.

| Run | α along a (10⁻⁶/K) | along b | along c | α volume | γ = αBV/Cv | Static B (GPa) | Cp (J/(K mol of atoms)) | Entropy (J/(K mol of atoms)) |
| --- | --- | --- | --- | --- | --- | --- | --- | --- |
| Main | 37.36 | 36.96 | 31.27 | 103.83 | 1.33 | 16.08 | 25.17 | 48.46 |
| Repeated | 39.70 | 31.27 | 36.87 | 110.84 | 1.41 | 16.05 | 25.31 | 48.46 |

The fit over volume was repeated without an outer volume.

| Fit | B (GPa) | α volume (10⁻⁶/K) |
| --- | --- | --- |
| All volumes | 14.05 | 111.91 |
| Without the smallest | 14.31 | 109.73 |
| Without the largest | 13.70 | 117.25 |

The potential was tested against r²SCAN+rVV10 in a cell of 64 atoms of ordering F1-1, at rest and with every atom moved at random by about 0.06 Å along each axis, one way and then the opposite way. The part of the forces that changes sign is harmonic, and the part that keeps its sign is anharmonic.

| Part | DFT's rms force (eV/Å) | The potential's over DFT's, by least squares | Rms miss |
| --- | --- | --- | --- |
| Harmonic | 0.2474 | 0.97 | 6% |
| Anharmonic | 0.0357 | 0.98 | 7% |

Scaling each set of constants to match DFT gives a further row. The expansion goes as the cubic constants over the square of the harmonic ones, γ as their plain ratio, B as the harmonic ones, and the entropy as −1.5R times their logarithm.

| Value | Source | Arithmetic | Change |
| --- | --- | --- | --- |
| Volume expansion, first order (10⁻⁶/K) | supercell, mesh and strain | 110.84 − 103.83 | 7.01 |
| Volume expansion, first order (10⁻⁶/K) | the two theories | 111.91 − 103.83 | 8.08 |
| Volume expansion, first order (10⁻⁶/K) | the overall force ratio to DFT | 103.83 × (0.97²/0.98 − 1) | −4.14 |
| Volume expansion, quasi-harmonic over volume (10⁻⁶/K) | the two theories | 103.83 − 111.91 | −8.08 |
| Volume expansion, quasi-harmonic over volume (10⁻⁶/K) | the fit's range | 117.25 − 111.91 | 5.34 |
| Volume expansion, quasi-harmonic over volume (10⁻⁶/K) | the overall force ratio to DFT | 111.91 × (0.97²/0.98 − 1) | −4.46 |
| Grüneisen parameter, αBV/Cv | supercell, mesh and strain | 1.41 − 1.33 | 0.08 |
| Grüneisen parameter, αBV/Cv | the two theories | 8.08 × 0.0128, which is BV/Cv in 10⁶ K | 0.10 |
| Grüneisen parameter, αBV/Cv | the overall force ratio to DFT | 1.33 × (0.97/0.98 − 1) | −0.01 |
| Cp (J/(K mol of atoms)) | supercell, mesh and strain | 25.31 − 25.17 | 0.14 |
| Cp (J/(K mol of atoms)) | the expansion's bar | 2 × 11.47/103.83 × 1.02, which is Cp − Cv | 0.23 |
| Vibrational entropy (J/(K mol of atoms)) | supercell, mesh and strain | 48.46 − 48.46 | 0.00 |
| Vibrational entropy (J/(K mol of atoms)) | the overall force ratio to DFT | 1.5R × ln 0.97 | −0.38 |
| Static bulk modulus (GPa) | supercell, mesh and strain | 16.05 − 16.08 | −0.03 |
| Static bulk modulus (GPa) | the overall force ratio to DFT | 16.08 × (1/0.97 − 1) | 0.50 |
| Bulk modulus, quasi-harmonic over volume (GPa) | the fit's range | 13.70 − 14.05 | −0.35 |
| Bulk modulus, quasi-harmonic over volume (GPa) | the overall force ratio to DFT | 14.05 × (1/0.97 − 1) | 0.43 |

A value's bar is the root of the sum of the squares of its changes, and at least one in the last place that is printed.

### Ordering F1-40

The ordering (P1, 64 atoms) was taken from DFT and relaxed again in the learned potential, since phonons need a structure at rest in the forces that are used. Its volume went from 31.647 to 31.441 Å³ per atom, a change of −0.7%, and the furthest that an atom moved within the cell was 0.085 Å. The conventional cell is then a = 11.607, b = 11.832 and c = 17.261 Å, with α = 98.4°, β = 102.1° and γ = 115.7°.

The force constants come from moving each of the 64 atoms of the primitive cell by ±0.02 Å along three axes, in a supercell of 1344 atoms whose shortest repeat is 37.1 Å. On a mesh of 8×8×4 wave vectors, which avoids Γ, the frequencies reach 16.05 THz and average 3.15 THz. The lowest is 0.11 THz, so none is imaginary.

The mesh's modes are spread as follows, per atom of the crystal. Each mode is divided among the elements by their shares of its kinetic energy.

| Frequency (THz) | All | O | Pb | K | Br | Ca |
| --- | --- | --- | --- | --- | --- | --- |
| 0.00 to 0.54 | 0.0358 | 0.0004 | 0.0154 | 0.0033 | 0.0166 | 0.0001 |
| 0.54 to 1.07 | 0.2487 | 0.0019 | 0.0984 | 0.0220 | 0.1252 | 0.0011 |
| 1.07 to 1.61 | 0.3995 | 0.0021 | 0.1199 | 0.0453 | 0.2299 | 0.0024 |
| 1.61 to 2.14 | 0.4631 | 0.0014 | 0.0868 | 0.0662 | 0.3066 | 0.0022 |
| 2.14 to 2.68 | 0.4275 | 0.0016 | 0.0629 | 0.0893 | 0.2714 | 0.0023 |
| 2.68 to 3.21 | 0.3740 | 0.0021 | 0.0445 | 0.1234 | 0.2028 | 0.0012 |
| 3.21 to 3.75 | 0.3243 | 0.0018 | 0.0318 | 0.1286 | 0.1609 | 0.0013 |
| 3.75 to 4.28 | 0.2583 | 0.0018 | 0.0292 | 0.1348 | 0.0915 | 0.0009 |
| 4.28 to 4.82 | 0.1566 | 0.0002 | 0.0105 | 0.0883 | 0.0555 | 0.0021 |
| 4.82 to 5.35 | 0.0831 | 0.0001 | 0.0044 | 0.0425 | 0.0289 | 0.0072 |
| 5.35 to 5.89 | 0.0240 | 0.0002 | 0.0004 | 0.0057 | 0.0055 | 0.0122 |
| 5.89 to 6.42 | 0.0018 | 0.0000 | 0.0000 | 0.0001 | 0.0004 | 0.0013 |
| 6.96 to 7.49 | 0.0469 | 0.0259 | 0.0045 | 0.0004 | 0.0037 | 0.0124 |
| 7.49 to 8.03 | 0.0312 | 0.0275 | 0.0032 | 0.0001 | 0.0003 | 0.0001 |
| 10.17 to 10.70 | 0.0312 | 0.0304 | 0.0007 | 0.0000 | 0.0001 | 0.0000 |
| 12.84 to 13.38 | 0.0092 | 0.0087 | 0.0003 | 0.0000 | 0.0001 | 0.0000 |
| 13.38 to 13.91 | 0.0510 | 0.0485 | 0.0020 | 0.0001 | 0.0003 | 0.0000 |
| 13.91 to 14.45 | 0.0023 | 0.0022 | 0.0001 | 0.0000 | 0.0000 | 0.0000 |
| 15.52 to 16.05 | 0.0313 | 0.0305 | 0.0006 | 0.0000 | 0.0001 | 0.0000 |

#### Heat capacity and entropy

With x = hν/kT, a mode adds k·x²eˣ/(eˣ − 1)² to the heat capacity, k[x/(eˣ − 1) − ln(1 − e⁻ˣ)] to the entropy, and hν/2 + kT ln(1 − e⁻ˣ) to the free energy. These are averaged over the mesh, and given per atom. The mean square frequency is 16.59 THz², which corresponds to a Debye temperature of (h/k)·√(5⟨ν²⟩/3) = 252 K.

| T (K) | Free energy (meV) | Energy (meV) | Entropy (k) | Cv (k) | Cv (J/(g K)) |
| --- | --- | --- | --- | --- | --- |
| 0 | 19.54 | 19.54 | 0.0000 | 0.0000 | 0.0000 |
| 30 | 19.04 | 20.57 | 0.5910 | 1.0371 | 0.0992 |
| 40 | 18.38 | 21.64 | 0.9458 | 1.4331 | 0.1370 |
| 50 | 17.41 | 23.01 | 1.3001 | 1.7396 | 0.1663 |
| 75 | 13.72 | 27.33 | 2.1065 | 2.2156 | 0.2118 |
| 100 | 8.43 | 32.40 | 2.7814 | 2.4637 | 0.2355 |
| 125 | 1.81 | 37.87 | 3.3480 | 2.6083 | 0.2494 |
| 150 | −5.94 | 43.60 | 3.8323 | 2.7010 | 0.2582 |
| 200 | −24.23 | 55.50 | 4.6260 | 2.8101 | 0.2687 |
| 250 | −45.57 | 67.75 | 5.2601 | 2.8696 | 0.2744 |
| 300 | −69.40 | 80.19 | 5.7867 | 2.9055 | 0.2778 |
| 350 | −95.33 | 92.76 | 6.2364 | 2.9286 | 0.2800 |
| 400 | −123.06 | 105.42 | 6.6286 | 2.9442 | 0.2815 |
| 450 | −152.39 | 118.13 | 6.9760 | 2.9553 | 0.2826 |
| 500 | −183.13 | 130.88 | 7.2878 | 2.9635 | 0.2833 |
| 600 | −248.33 | 156.47 | 7.8292 | 2.9743 | 0.2844 |
| 700 | −317.83 | 182.13 | 8.2882 | 2.9810 | 0.2850 |
| 800 | −391.00 | 207.84 | 8.6866 | 2.9853 | 0.2854 |
| 900 | −467.40 | 233.58 | 9.0384 | 2.9884 | 0.2857 |
| 1000 | −546.67 | 259.34 | 9.3534 | 2.9906 | 0.2859 |

#### Stiffness

The cell was strained by ±0.6% in each of the six Voigt directions, with shears as engineering strains, and its atoms were relaxed each time. x, y and z are the Cartesian axes in which the conventional cell's unit vectors are a = (1.000, 0.002, 0.002), b = (−0.435, 0.900, −0.005), c = (−0.210, −0.259, 0.943). Stresses are in GPa, and positive in tension.

| Strain | xx | yy | zz | yz | xz | xy | Energy (meV/atom) | Largest shift (Å) |
| --- | --- | --- | --- | --- | --- | --- | --- | --- |
| +xx | 0.178 | 0.069 | 0.069 | 0.008 | 0.005 | −0.013 | 0.105 | 0.032 |
| −xx | −0.183 | −0.072 | −0.072 | −0.008 | −0.005 | 0.014 | 0.107 | 0.033 |
| +yy | 0.069 | 0.152 | 0.081 | 0.014 | −0.007 | −0.002 | 0.092 | 0.019 |
| −yy | −0.072 | −0.160 | −0.084 | −0.015 | 0.007 | 0.001 | 0.095 | 0.020 |
| +zz | 0.070 | 0.081 | 0.170 | 0.016 | −0.005 | −0.009 | 0.103 | 0.027 |
| −zz | −0.073 | −0.085 | −0.181 | −0.017 | 0.005 | 0.009 | 0.107 | 0.025 |
| +yz | 0.008 | 0.015 | 0.017 | 0.050 | −0.001 | 0.006 | 0.032 | 0.022 |
| −yz | −0.008 | −0.015 | −0.017 | −0.051 | 0.001 | −0.007 | 0.030 | 0.023 |
| +xz | 0.005 | −0.008 | −0.006 | −0.001 | 0.054 | −0.002 | 0.034 | 0.016 |
| −xz | −0.006 | 0.007 | 0.005 | 0.001 | −0.055 | 0.001 | 0.034 | 0.016 |
| +xy | −0.014 | −0.003 | −0.009 | 0.007 | −0.002 | 0.058 | 0.036 | 0.018 |
| −xy | 0.013 | 0.001 | 0.009 | −0.006 | 0.002 | −0.060 | 0.035 | 0.016 |

Each column of the stiffness is the difference between two such stresses over 0.012. So C₁₁ = (0.178 − (−0.183))/0.012 = 30.1 GPa. Making the matrix symmetric and giving it the relaxed structure's symmetry changes no entry by more than 0.1 GPa.

| C (GPa) | xx | yy | zz | yz | xz | xy |
| --- | --- | --- | --- | --- | --- | --- |
| xx | 30.1 | 11.7 | 11.9 | 1.4 | 0.9 | −2.3 |
| yy | 11.7 | 26.0 | 13.8 | 2.5 | −1.2 | −0.3 |
| zz | 11.9 | 13.8 | 29.3 | 2.7 | −0.8 | −1.5 |
| yz | 1.4 | 2.5 | 2.7 | 8.5 | −0.2 | 1.1 |
| xz | 0.9 | −1.2 | −0.8 | −0.2 | 9.1 | −0.3 |
| xy | −2.3 | −0.3 | −1.5 | 1.1 | −0.3 | 9.8 |

Its least eigenvalue is 7.4 GPa, so it resists every strain. Its inverse is the compliance S, and one over the sum of S's upper left nine entries is the static bulk modulus under even pressure, 16.9 GPa.

#### Grüneisen parameters

The force constants were calculated again in each of the twelve strained cells. A mode with eigenvector e and angular frequency ω then has γᵢ = −⟨e|∂D/∂εᵢ|e⟩/(2ω²) = −∂ln ω/∂εᵢ, where D is the dynamical matrix, and its volume parameter is the mean of γ along x, y and z. The optical modes at Γ are these. Modes within 0.005 THz share their mean. No separate long-range electric term is added to the phonons, so the splitting of longitudinal from transverse optical modes is missing at Γ and rough near it.

| Mode | THz | Mostly | γ xx | γ yy | γ zz | γ volume |
| --- | --- | --- | --- | --- | --- | --- |
| 4 | 0.50 | Br 55% | −1.37 | 0.25 | 5.00 | 1.29 |
| 5 | 0.55 | Br 53% | −1.73 | 0.81 | 3.83 | 0.97 |
| 6 | 0.71 | Br 53% | 0.75 | 0.40 | 2.75 | 1.30 |
| 7 | 0.73 | Br 48% | 0.91 | −0.06 | 3.84 | 1.57 |
| 8 | 0.75 | Br 58% | 1.34 | 0.03 | 1.93 | 1.10 |
| 9 | 0.78 | Br 46% | 0.06 | 0.76 | 2.20 | 1.01 |
| 10 | 0.82 | Br 51% | 0.42 | 0.61 | 2.28 | 1.10 |
| 11 | 0.86 | Pb 59% | 1.19 | 0.95 | 2.13 | 1.42 |
| 12 | 0.90 | Br 63% | 1.15 | 0.14 | 4.61 | 1.97 |
| 13 | 0.93 | Br 50% | 1.30 | 1.77 | 2.76 | 1.94 |
| 14 | 0.96 | Br 61% | 1.07 | 0.62 | 4.36 | 2.02 |
| 15 | 1.02 | Pb 48% | 0.94 | 1.38 | 1.84 | 1.39 |
| 16 | 1.04 | Br 57% | 0.89 | 1.49 | 2.03 | 1.47 |
| 17 | 1.06 | Br 51% | −0.68 | −0.35 | 1.19 | 0.05 |
| 18 | 1.07 | Br 69% | 0.15 | −0.32 | 2.50 | 0.78 |
| 19 | 1.10 | Br 52% | 0.19 | 0.45 | 1.79 | 0.81 |
| 20 | 1.12 | Br 48% | 0.61 | 0.38 | 2.57 | 1.19 |
| 21 | 1.15 | Pb 52% | 0.86 | 0.99 | 2.25 | 1.37 |
| 22 | 1.16 | Br 55% | 1.00 | 1.33 | 2.16 | 1.50 |
| 23 | 1.17 | Br 50% | 0.47 | 0.02 | 1.99 | 0.83 |
| 24 | 1.19 | Br 60% | 0.63 | 0.98 | 2.16 | 1.26 |
| 25 | 1.21 | Br 54% | 1.43 | 1.93 | 2.49 | 1.95 |
| 26 | 1.24 | Br 63% | 1.61 | 0.77 | 3.22 | 1.87 |
| 27 | 1.25 | Br 54% | 0.96 | 1.65 | 2.20 | 1.61 |
| 28 | 1.27 | Br 59% | 1.14 | 0.58 | 3.15 | 1.62 |
| 29 | 1.31 | Br 50% | 1.12 | 1.43 | 2.19 | 1.58 |
| 30 | 1.33 | Br 55% | 0.26 | 1.47 | 2.44 | 1.39 |
| 31 | 1.34 | Br 55% | 1.63 | 1.74 | 2.30 | 1.89 |
| 32 | 1.34 | Pb 46% | 0.89 | 0.64 | 1.07 | 0.87 |
| 33 | 1.37 | Br 58% | 1.03 | 0.72 | 2.52 | 1.42 |
| 34 | 1.39 | Br 56% | 1.26 | 0.49 | 2.49 | 1.41 |
| 35 | 1.40 | Br 60% | 1.29 | 0.94 | 2.41 | 1.55 |
| 36 | 1.42 | Br 55% | 0.89 | 1.09 | 2.19 | 1.39 |
| 37 | 1.46 | Br 51% | 0.63 | 0.88 | 2.15 | 1.22 |
| 38 | 1.49 | Br 65% | 1.28 | 1.31 | 1.43 | 1.34 |
| 39 | 1.50 | Br 61% | 1.22 | 1.20 | 2.26 | 1.56 |
| 40 | 1.51 | Br 70% | 1.38 | 1.35 | 1.46 | 1.40 |
| 41 | 1.53 | Br 58% | 1.00 | 1.10 | 1.31 | 1.14 |
| 42 | 1.56 | Br 68% | 1.23 | 1.22 | 2.21 | 1.55 |
| 43 | 1.58 | Br 64% | 1.07 | 1.55 | 2.05 | 1.56 |
| 44 | 1.59 | Br 64% | 1.03 | 1.87 | 2.59 | 1.83 |
| 45 | 1.61 | Br 64% | 0.99 | 1.17 | 1.77 | 1.31 |
| 46 | 1.62 | Br 70% | 1.21 | 1.14 | 1.66 | 1.33 |
| 47 | 1.65 | Br 67% | 2.03 | 1.50 | 1.53 | 1.69 |
| 48 | 1.68 | Br 59% | 0.95 | 1.08 | 1.38 | 1.13 |
| 49 | 1.71 | Br 61% | 1.14 | 1.44 | 1.54 | 1.37 |
| 50 | 1.73 | Br 61% | 0.93 | 1.04 | 1.43 | 1.13 |
| 51 | 1.74 | Br 60% | 0.73 | 0.98 | 0.98 | 0.90 |
| 52 | 1.76 | Br 72% | 1.52 | 1.55 | 1.90 | 1.66 |
| 53 | 1.76 | Br 61% | 1.23 | 1.26 | 1.43 | 1.30 |
| 54 | 1.78 | Br 61% | 0.64 | 1.27 | 1.54 | 1.15 |
| 55 | 1.82 | Br 64% | 1.16 | 1.02 | 1.70 | 1.29 |
| 56 | 1.82 | Br 65% | 1.16 | 1.02 | 1.70 | 1.29 |
| 57 | 1.83 | Br 64% | 1.62 | 1.56 | 1.44 | 1.54 |
| 58 | 1.86 | Br 71% | 0.69 | 0.53 | 1.05 | 0.75 |
| 59 | 1.87 | Br 67% | 1.04 | 1.19 | 1.43 | 1.22 |
| 60 | 1.87 | Br 58% | 0.91 | 1.15 | 0.99 | 1.02 |
| 61 | 1.89 | Br 69% | 1.43 | 1.51 | 2.07 | 1.67 |
| 62 | 1.92 | Br 62% | 1.27 | 1.32 | 1.50 | 1.37 |
| 63 | 1.94 | Br 71% | 1.23 | 1.21 | 1.79 | 1.41 |
| 64 | 1.95 | Br 72% | 1.01 | 1.37 | 1.59 | 1.32 |
| 65 | 1.98 | Br 64% | 1.21 | 1.02 | 1.60 | 1.28 |
| 66 | 1.99 | Br 76% | 1.70 | 1.93 | 1.69 | 1.78 |
| 67 | 2.01 | Br 67% | 1.33 | 1.64 | 1.17 | 1.38 |
| 68 | 2.02 | Br 67% | 1.15 | 1.12 | 1.08 | 1.11 |
| 69 | 2.05 | Br 72% | 1.46 | 1.16 | 1.62 | 1.41 |
| 70 | 2.07 | Br 71% | 1.33 | 1.62 | 1.10 | 1.35 |
| 71 | 2.08 | Br 67% | 1.14 | 1.37 | 1.56 | 1.36 |
| 72 | 2.10 | Br 61% | 1.44 | 1.35 | 1.26 | 1.35 |
| 73 | 2.11 | Br 72% | 1.57 | 1.56 | 1.49 | 1.54 |
| 74 | 2.11 | Br 61% | 1.57 | 1.56 | 1.49 | 1.54 |
| 75 | 2.13 | Br 57% | 1.41 | 1.26 | 1.27 | 1.32 |
| 76 | 2.16 | Br 69% | 1.57 | 1.72 | 1.41 | 1.57 |
| 77 | 2.17 | Br 80% | 1.36 | 1.23 | 1.52 | 1.37 |
| 78 | 2.20 | Br 64% | 1.40 | 1.53 | 1.73 | 1.55 |
| 79 | 2.22 | Br 60% | 1.42 | 1.45 | 1.66 | 1.51 |
| 80 | 2.24 | Br 72% | 1.64 | 1.29 | 1.64 | 1.53 |
| 81 | 2.26 | Br 67% | 1.55 | 1.50 | 1.92 | 1.65 |
| 82 | 2.29 | Br 66% | 1.85 | 1.48 | 0.98 | 1.44 |
| 83 | 2.31 | Br 51% | 1.85 | 1.13 | 2.55 | 1.84 |
| 84 | 2.36 | Br 65% | 1.28 | 1.49 | 2.01 | 1.59 |
| 85 | 2.37 | Br 65% | 1.46 | 1.85 | 1.61 | 1.64 |
| 86 | 2.38 | Br 69% | 1.63 | 1.42 | 1.18 | 1.41 |
| 87 | 2.41 | Br 62% | 1.59 | 0.86 | 1.32 | 1.26 |
| 88 | 2.42 | Br 74% | 1.52 | 1.33 | 1.42 | 1.42 |
| 89 | 2.44 | Br 59% | 1.89 | 1.29 | 1.78 | 1.65 |
| 90 | 2.44 | Br 64% | 1.70 | 2.43 | 2.14 | 2.09 |
| 91 | 2.46 | Br 60% | 1.42 | 1.38 | 1.27 | 1.36 |
| 92 | 2.49 | Br 61% | 1.46 | 1.28 | 1.91 | 1.55 |
| 93 | 2.51 | Br 69% | 1.61 | 1.67 | 1.46 | 1.58 |
| 94 | 2.51 | Br 60% | 1.61 | 1.67 | 1.46 | 1.58 |
| 95 | 2.54 | Br 78% | 1.62 | 1.53 | 1.19 | 1.45 |
| 96 | 2.54 | Br 61% | 1.70 | 2.65 | 1.53 | 1.96 |
| 97 | 2.57 | Br 64% | 1.61 | 2.13 | 1.50 | 1.75 |
| 98 | 2.58 | Br 60% | 1.64 | 1.57 | 2.34 | 1.85 |
| 99 | 2.61 | Br 65% | 1.85 | 1.74 | 2.22 | 1.94 |
| 100 | 2.66 | Br 55% | 1.59 | 1.57 | 1.75 | 1.64 |
| 101 | 2.66 | Br 53% | 1.59 | 1.57 | 1.75 | 1.64 |
| 102 | 2.69 | Br 58% | 2.04 | 1.69 | 2.47 | 2.07 |
| 103 | 2.73 | Br 57% | 1.63 | 1.50 | 2.43 | 1.86 |
| 104 | 2.73 | Br 55% | 1.63 | 1.50 | 2.43 | 1.86 |
| 105 | 2.75 | Br 55% | 1.73 | 1.53 | 1.77 | 1.68 |
| 106 | 2.77 | Br 58% | 1.59 | 1.41 | 1.92 | 1.64 |
| 107 | 2.82 | Br 46% | 1.06 | 1.28 | 1.76 | 1.37 |
| 108 | 2.83 | Br 51% | 1.64 | 1.47 | 1.58 | 1.56 |
| 109 | 2.85 | Br 54% | 1.67 | 1.20 | 1.95 | 1.61 |
| 110 | 2.88 | K 47% | 1.24 | 1.45 | 2.59 | 1.76 |
| 111 | 2.92 | Br 51% | 1.65 | 0.93 | 2.30 | 1.63 |
| 112 | 2.94 | Br 54% | 1.48 | 1.37 | 2.40 | 1.75 |
| 113 | 2.96 | Br 55% | 1.54 | 2.07 | 1.71 | 1.77 |
| 114 | 2.99 | Br 56% | 1.25 | 1.70 | 1.96 | 1.64 |
| 115 | 3.00 | Br 47% | 1.67 | 1.28 | 1.07 | 1.34 |
| 116 | 3.01 | Br 48% | 1.55 | 1.98 | 2.45 | 1.99 |
| 117 | 3.03 | Br 56% | 1.50 | 1.50 | 2.11 | 1.70 |
| 118 | 3.06 | Br 66% | 1.57 | 1.14 | 1.67 | 1.46 |
| 119 | 3.08 | Br 47% | 1.71 | 1.15 | 1.74 | 1.54 |
| 120 | 3.10 | Br 60% | 1.37 | 1.01 | 1.89 | 1.42 |
| 121 | 3.11 | Br 53% | 1.60 | 1.41 | 1.63 | 1.54 |
| 122 | 3.14 | Br 58% | 1.57 | 1.59 | 1.80 | 1.66 |
| 123 | 3.16 | Br 52% | 1.44 | 1.74 | 1.36 | 1.51 |
| 124 | 3.19 | Br 48% | 1.54 | 1.13 | 1.68 | 1.45 |
| 125 | 3.21 | Br 54% | 1.98 | 1.00 | 1.11 | 1.36 |
| 126 | 3.23 | Br 52% | 1.61 | 0.96 | 1.26 | 1.28 |
| 127 | 3.25 | Br 52% | 1.60 | 1.84 | 1.04 | 1.49 |
| 128 | 3.26 | Br 66% | 1.50 | 1.28 | 1.31 | 1.36 |
| 129 | 3.29 | Br 59% | 1.19 | 1.15 | 1.55 | 1.30 |
| 130 | 3.30 | K 45% | 1.48 | 1.46 | 1.25 | 1.40 |
| 131 | 3.32 | Br 52% | 1.62 | 1.21 | 1.48 | 1.44 |
| 132 | 3.35 | Br 51% | 1.32 | 1.45 | 1.65 | 1.47 |
| 133 | 3.38 | Br 51% | 1.54 | 1.91 | 1.65 | 1.70 |
| 134 | 3.39 | Br 53% | 1.60 | 1.34 | 1.15 | 1.36 |
| 135 | 3.40 | Br 54% | 1.50 | 1.36 | 1.40 | 1.42 |
| 136 | 3.45 | Br 48% | 1.66 | 1.14 | 0.93 | 1.24 |
| 137 | 3.47 | K 47% | 1.49 | 1.65 | 1.45 | 1.53 |
| 138 | 3.47 | Br 57% | 1.11 | 0.91 | 1.54 | 1.19 |
| 139 | 3.55 | Br 53% | 1.29 | 1.59 | 0.66 | 1.18 |
| 140 | 3.56 | K 45% | 1.61 | 1.47 | 1.34 | 1.47 |
| 141 | 3.57 | Br 48% | 1.63 | 0.94 | 1.29 | 1.29 |
| 142 | 3.60 | Br 49% | 1.18 | 1.42 | 1.74 | 1.45 |
| 143 | 3.62 | Br 56% | 1.45 | 1.84 | 2.10 | 1.80 |
| 144 | 3.72 | K 55% | 1.67 | 0.88 | 1.55 | 1.37 |
| 145 | 3.73 | K 49% | 2.31 | 1.14 | 1.33 | 1.59 |
| 146 | 3.75 | K 53% | 1.18 | 1.44 | 1.53 | 1.38 |
| 147 | 3.79 | K 45% | 1.35 | 1.28 | 1.01 | 1.21 |
| 148 | 3.79 | K 53% | 1.33 | 1.59 | 1.38 | 1.44 |
| 149 | 3.82 | Br 46% | 1.26 | 1.36 | 0.63 | 1.08 |
| 150 | 3.88 | K 66% | 1.20 | 1.74 | 1.76 | 1.57 |
| 151 | 3.89 | K 48% | 2.63 | 1.69 | 1.01 | 1.78 |
| 152 | 3.90 | K 46% | 1.84 | 0.97 | 1.42 | 1.41 |
| 153 | 3.91 | Br 48% | 2.09 | 1.58 | 1.27 | 1.65 |
| 154 | 3.96 | Br 43% | 1.97 | 1.64 | 0.98 | 1.53 |
| 155 | 4.01 | K 45% | 1.09 | 1.71 | 1.25 | 1.35 |
| 156 | 4.04 | K 51% | 1.25 | 1.19 | 0.61 | 1.02 |
| 157 | 4.05 | K 52% | 1.56 | 1.55 | 0.78 | 1.30 |
| 158 | 4.08 | K 59% | 1.45 | 1.65 | 0.90 | 1.33 |
| 159 | 4.14 | K 51% | 1.34 | 2.02 | 1.82 | 1.73 |
| 160 | 4.16 | K 51% | 1.41 | 1.59 | 1.51 | 1.50 |
| 161 | 4.21 | K 58% | 1.81 | 1.90 | 0.94 | 1.55 |
| 162 | 4.22 | K 71% | 2.10 | 2.03 | 1.07 | 1.73 |
| 163 | 4.28 | K 61% | 1.54 | 1.69 | 1.04 | 1.42 |
| 164 | 4.33 | K 60% | 1.36 | 1.88 | 1.00 | 1.41 |
| 165 | 4.39 | K 65% | 1.73 | 1.42 | 1.60 | 1.58 |
| 166 | 4.45 | K 69% | 1.99 | 0.81 | 1.64 | 1.48 |
| 167 | 4.51 | K 67% | 2.32 | 1.23 | 1.53 | 1.70 |
| 168 | 4.56 | Br 57% | 0.58 | 0.41 | 0.62 | 0.54 |
| 169 | 4.60 | K 73% | 4.06 | 1.13 | 1.28 | 2.16 |
| 170 | 4.63 | K 60% | 1.81 | 1.09 | 1.29 | 1.40 |
| 171 | 4.69 | Br 48% | 1.43 | 0.77 | 0.94 | 1.05 |
| 172 | 4.73 | K 54% | 1.10 | 1.16 | 1.51 | 1.26 |
| 173 | 4.81 | K 54% | 1.11 | 1.18 | 1.80 | 1.36 |
| 174 | 4.86 | K 46% | 0.77 | 1.05 | 1.42 | 1.08 |
| 175 | 4.95 | K 49% | 1.16 | 1.14 | 1.21 | 1.17 |
| 176 | 5.05 | K 54% | 1.89 | 1.62 | 0.87 | 1.46 |
| 177 | 5.12 | K 47% | 1.55 | 1.46 | 0.90 | 1.30 |
| 178 | 5.35 | K 57% | 1.63 | 1.42 | 0.81 | 1.29 |
| 179 | 5.80 | Ca 71% | 0.41 | 0.60 | 0.61 | 0.54 |
| 180 | 7.04 | O 82% | 0.33 | 0.06 | 0.90 | 0.43 |
| 181 | 7.08 | O 83% | 0.46 | 0.19 | 0.71 | 0.45 |
| 182 | 7.41 | Ca 79% | 0.96 | 1.08 | 0.55 | 0.86 |
| 183 | 7.80 | O 88% | 0.33 | 0.48 | 0.26 | 0.35 |
| 184 | 7.92 | O 89% | 0.32 | 0.52 | 0.14 | 0.32 |
| 185 | 10.42 | O 97% | 0.57 | 0.27 | 0.25 | 0.37 |
| 186 | 10.58 | O 97% | 0.46 | 0.32 | 0.18 | 0.32 |
| 187 | 13.21 | O 95% | 0.26 | 0.10 | 0.22 | 0.20 |
| 188 | 13.47 | O 96% | 0.19 | 0.49 | −0.08 | 0.20 |
| 189 | 13.55 | O 95% | 0.22 | 0.37 | −0.02 | 0.19 |
| 190 | 13.66 | O 95% | 0.29 | 0.00 | 0.20 | 0.16 |
| 191 | 15.85 | O 98% | 0.07 | 0.26 | 0.08 | 0.14 |
| 192 | 15.97 | O 98% | −0.01 | 0.26 | 0.04 | 0.10 |

Over the whole mesh, with the branches numbered by frequency at each wave vector:

| Branch | Range (THz) | Mean γ | Its standard deviation | Heat capacity at 300 K (k) | Mostly |
| --- | --- | --- | --- | --- | --- |
| 1 | 0.11 to 0.55 | 1.23 | 0.54 | 1.000 | Br 46% |
| 2 | 0.14 to 0.57 | 1.34 | 0.49 | 1.000 | Br 47% |
| 3 | 0.25 to 0.61 | 1.43 | 0.48 | 0.999 | Br 47% |
| 4 | 0.47 to 0.65 | 1.33 | 0.38 | 0.999 | Br 48% |
| 5 | 0.55 to 0.69 | 1.28 | 0.49 | 0.999 | Br 50% |
| 6 | 0.59 to 0.73 | 1.35 | 0.45 | 0.999 | Br 48% |
| 7 | 0.62 to 0.77 | 1.44 | 0.34 | 0.999 | Br 48% |
| 8 | 0.72 to 0.80 | 1.30 | 0.34 | 0.999 | Br 50% |
| 9 | 0.76 to 0.83 | 1.31 | 0.31 | 0.999 | Br 49% |
| 10 | 0.80 to 0.88 | 1.46 | 0.27 | 0.999 | Br 51% |
| 11 | 0.83 to 0.90 | 1.55 | 0.30 | 0.998 | Br 49% |
| 12 | 0.86 to 0.92 | 1.64 | 0.23 | 0.998 | Br 51% |
| 13 | 0.88 to 0.95 | 1.71 | 0.27 | 0.998 | Br 51% |
| 14 | 0.92 to 1.01 | 1.53 | 0.33 | 0.998 | Br 51% |
| 15 | 0.95 to 1.03 | 1.45 | 0.24 | 0.998 | Br 51% |
| 16 | 0.98 to 1.04 | 1.39 | 0.28 | 0.998 | Br 53% |
| 17 | 1.01 to 1.07 | 1.31 | 0.33 | 0.998 | Br 53% |
| 18 | 1.03 to 1.07 | 1.30 | 0.32 | 0.998 | Br 54% |
| 19 | 1.05 to 1.10 | 1.24 | 0.25 | 0.998 | Br 54% |
| 20 | 1.08 to 1.13 | 1.28 | 0.21 | 0.997 | Br 56% |
| 21 | 1.11 to 1.16 | 1.23 | 0.27 | 0.997 | Br 55% |
| 22 | 1.13 to 1.18 | 1.30 | 0.24 | 0.997 | Br 53% |
| 23 | 1.16 to 1.21 | 1.37 | 0.22 | 0.997 | Br 52% |
| 24 | 1.18 to 1.22 | 1.41 | 0.19 | 0.997 | Br 53% |
| 25 | 1.20 to 1.24 | 1.38 | 0.17 | 0.997 | Br 54% |
| 26 | 1.22 to 1.26 | 1.52 | 0.23 | 0.997 | Br 54% |
| 27 | 1.24 to 1.28 | 1.50 | 0.19 | 0.997 | Br 55% |
| 28 | 1.26 to 1.30 | 1.51 | 0.19 | 0.997 | Br 56% |
| 29 | 1.28 to 1.32 | 1.52 | 0.17 | 0.996 | Br 57% |
| 30 | 1.30 to 1.35 | 1.47 | 0.18 | 0.996 | Br 57% |
| 31 | 1.32 to 1.37 | 1.46 | 0.18 | 0.996 | Br 58% |
| 32 | 1.34 to 1.38 | 1.43 | 0.15 | 0.996 | Br 58% |
| 33 | 1.36 to 1.40 | 1.46 | 0.15 | 0.996 | Br 59% |
| 34 | 1.38 to 1.42 | 1.45 | 0.14 | 0.996 | Br 58% |
| 35 | 1.40 to 1.43 | 1.48 | 0.15 | 0.996 | Br 59% |
| 36 | 1.41 to 1.46 | 1.48 | 0.13 | 0.996 | Br 58% |
| 37 | 1.44 to 1.49 | 1.43 | 0.14 | 0.995 | Br 60% |
| 38 | 1.46 to 1.51 | 1.44 | 0.16 | 0.995 | Br 60% |
| 39 | 1.48 to 1.52 | 1.46 | 0.15 | 0.995 | Br 60% |
| 40 | 1.49 to 1.54 | 1.43 | 0.14 | 0.995 | Br 61% |
| 41 | 1.52 to 1.56 | 1.41 | 0.14 | 0.995 | Br 60% |
| 42 | 1.53 to 1.58 | 1.44 | 0.15 | 0.995 | Br 62% |
| 43 | 1.56 to 1.60 | 1.46 | 0.15 | 0.995 | Br 63% |
| 44 | 1.58 to 1.62 | 1.44 | 0.12 | 0.995 | Br 63% |
| 45 | 1.60 to 1.65 | 1.41 | 0.14 | 0.994 | Br 63% |
| 46 | 1.62 to 1.66 | 1.42 | 0.14 | 0.994 | Br 65% |
| 47 | 1.64 to 1.68 | 1.41 | 0.14 | 0.994 | Br 65% |
| 48 | 1.66 to 1.70 | 1.40 | 0.13 | 0.994 | Br 64% |
| 49 | 1.68 to 1.72 | 1.37 | 0.12 | 0.994 | Br 64% |
| 50 | 1.70 to 1.73 | 1.39 | 0.14 | 0.994 | Br 65% |
| 51 | 1.71 to 1.75 | 1.37 | 0.13 | 0.994 | Br 65% |
| 52 | 1.74 to 1.77 | 1.37 | 0.12 | 0.993 | Br 64% |
| 53 | 1.75 to 1.79 | 1.37 | 0.14 | 0.993 | Br 65% |
| 54 | 1.77 to 1.81 | 1.37 | 0.13 | 0.993 | Br 65% |
| 55 | 1.78 to 1.83 | 1.35 | 0.15 | 0.993 | Br 65% |
| 56 | 1.81 to 1.84 | 1.39 | 0.15 | 0.993 | Br 66% |
| 57 | 1.82 to 1.87 | 1.37 | 0.14 | 0.993 | Br 65% |
| 58 | 1.84 to 1.88 | 1.40 | 0.15 | 0.993 | Br 66% |
| 59 | 1.86 to 1.90 | 1.35 | 0.15 | 0.993 | Br 66% |
| 60 | 1.87 to 1.91 | 1.37 | 0.15 | 0.992 | Br 67% |
| 61 | 1.89 to 1.93 | 1.40 | 0.14 | 0.992 | Br 67% |
| 62 | 1.90 to 1.95 | 1.39 | 0.16 | 0.992 | Br 66% |
| 63 | 1.92 to 1.97 | 1.40 | 0.15 | 0.992 | Br 67% |
| 64 | 1.95 to 1.99 | 1.41 | 0.15 | 0.992 | Br 67% |
| 65 | 1.96 to 2.01 | 1.40 | 0.14 | 0.992 | Br 68% |
| 66 | 1.97 to 2.02 | 1.38 | 0.15 | 0.992 | Br 68% |
| 67 | 1.99 to 2.04 | 1.37 | 0.14 | 0.991 | Br 68% |
| 68 | 2.01 to 2.05 | 1.36 | 0.14 | 0.991 | Br 69% |
| 69 | 2.03 to 2.07 | 1.38 | 0.13 | 0.991 | Br 68% |
| 70 | 2.04 to 2.09 | 1.39 | 0.12 | 0.991 | Br 69% |
| 71 | 2.06 to 2.11 | 1.41 | 0.11 | 0.991 | Br 68% |
| 72 | 2.08 to 2.14 | 1.43 | 0.09 | 0.991 | Br 68% |
| 73 | 2.10 to 2.15 | 1.43 | 0.11 | 0.990 | Br 67% |
| 74 | 2.12 to 2.16 | 1.41 | 0.11 | 0.990 | Br 67% |
| 75 | 2.14 to 2.18 | 1.43 | 0.11 | 0.990 | Br 67% |
| 76 | 2.15 to 2.20 | 1.43 | 0.11 | 0.990 | Br 67% |
| 77 | 2.17 to 2.22 | 1.46 | 0.10 | 0.990 | Br 67% |
| 78 | 2.19 to 2.23 | 1.44 | 0.12 | 0.990 | Br 66% |
| 79 | 2.22 to 2.26 | 1.44 | 0.12 | 0.989 | Br 66% |
| 80 | 2.23 to 2.27 | 1.48 | 0.10 | 0.989 | Br 67% |
| 81 | 2.26 to 2.29 | 1.49 | 0.11 | 0.989 | Br 65% |
| 82 | 2.28 to 2.32 | 1.52 | 0.12 | 0.989 | Br 63% |
| 83 | 2.29 to 2.35 | 1.53 | 0.16 | 0.989 | Br 62% |
| 84 | 2.31 to 2.36 | 1.51 | 0.12 | 0.988 | Br 61% |
| 85 | 2.34 to 2.38 | 1.47 | 0.12 | 0.988 | Br 61% |
| 86 | 2.36 to 2.40 | 1.44 | 0.13 | 0.988 | Br 62% |
| 87 | 2.37 to 2.42 | 1.43 | 0.11 | 0.988 | Br 62% |
| 88 | 2.40 to 2.43 | 1.46 | 0.13 | 0.988 | Br 63% |
| 89 | 2.42 to 2.45 | 1.45 | 0.13 | 0.987 | Br 63% |
| 90 | 2.43 to 2.47 | 1.50 | 0.13 | 0.987 | Br 64% |
| 91 | 2.45 to 2.49 | 1.54 | 0.15 | 0.987 | Br 63% |
| 92 | 2.46 to 2.51 | 1.57 | 0.14 | 0.987 | Br 64% |
| 93 | 2.48 to 2.53 | 1.60 | 0.15 | 0.987 | Br 64% |
| 94 | 2.51 to 2.55 | 1.68 | 0.16 | 0.986 | Br 63% |
| 95 | 2.53 to 2.57 | 1.66 | 0.13 | 0.986 | Br 63% |
| 96 | 2.54 to 2.59 | 1.70 | 0.18 | 0.986 | Br 62% |
| 97 | 2.56 to 2.61 | 1.66 | 0.12 | 0.986 | Br 63% |
| 98 | 2.58 to 2.63 | 1.70 | 0.13 | 0.986 | Br 62% |
| 99 | 2.61 to 2.65 | 1.73 | 0.13 | 0.985 | Br 63% |
| 100 | 2.63 to 2.68 | 1.73 | 0.12 | 0.985 | Br 60% |
| 101 | 2.65 to 2.70 | 1.75 | 0.11 | 0.985 | Br 59% |
| 102 | 2.67 to 2.73 | 1.81 | 0.14 | 0.985 | Br 57% |
| 103 | 2.71 to 2.75 | 1.81 | 0.12 | 0.984 | Br 56% |
| 104 | 2.73 to 2.76 | 1.73 | 0.15 | 0.984 | Br 52% |
| 105 | 2.75 to 2.79 | 1.73 | 0.14 | 0.984 | Br 53% |
| 106 | 2.77 to 2.81 | 1.73 | 0.12 | 0.984 | Br 54% |
| 107 | 2.80 to 2.84 | 1.67 | 0.12 | 0.983 | Br 52% |
| 108 | 2.81 to 2.86 | 1.68 | 0.12 | 0.983 | Br 50% |
| 109 | 2.84 to 2.88 | 1.66 | 0.15 | 0.983 | Br 52% |
| 110 | 2.86 to 2.90 | 1.66 | 0.11 | 0.983 | Br 52% |
| 111 | 2.88 to 2.93 | 1.65 | 0.13 | 0.982 | Br 53% |
| 112 | 2.90 to 2.95 | 1.64 | 0.14 | 0.982 | Br 53% |
| 113 | 2.92 to 2.97 | 1.68 | 0.15 | 0.982 | Br 52% |
| 114 | 2.94 to 3.00 | 1.59 | 0.11 | 0.981 | Br 53% |
| 115 | 2.96 to 3.01 | 1.60 | 0.16 | 0.981 | Br 53% |
| 116 | 2.99 to 3.02 | 1.52 | 0.15 | 0.981 | Br 55% |
| 117 | 3.02 to 3.05 | 1.53 | 0.11 | 0.981 | Br 57% |
| 118 | 3.04 to 3.08 | 1.54 | 0.11 | 0.980 | Br 55% |
| 119 | 3.06 to 3.09 | 1.53 | 0.10 | 0.980 | Br 57% |
| 120 | 3.08 to 3.12 | 1.45 | 0.09 | 0.980 | Br 58% |
| 121 | 3.10 to 3.14 | 1.39 | 0.10 | 0.979 | Br 57% |
| 122 | 3.12 to 3.17 | 1.40 | 0.09 | 0.979 | Br 56% |
| 123 | 3.14 to 3.19 | 1.38 | 0.13 | 0.979 | Br 55% |
| 124 | 3.17 to 3.21 | 1.38 | 0.11 | 0.979 | Br 54% |
| 125 | 3.18 to 3.24 | 1.40 | 0.11 | 0.978 | Br 54% |
| 126 | 3.20 to 3.25 | 1.40 | 0.10 | 0.978 | Br 54% |
| 127 | 3.22 to 3.27 | 1.39 | 0.10 | 0.978 | Br 55% |
| 128 | 3.25 to 3.30 | 1.40 | 0.10 | 0.978 | Br 54% |
| 129 | 3.27 to 3.31 | 1.45 | 0.10 | 0.977 | Br 55% |
| 130 | 3.29 to 3.34 | 1.44 | 0.10 | 0.977 | Br 53% |
| 131 | 3.32 to 3.36 | 1.46 | 0.10 | 0.977 | Br 51% |
| 132 | 3.34 to 3.39 | 1.45 | 0.09 | 0.976 | Br 50% |
| 133 | 3.37 to 3.41 | 1.46 | 0.09 | 0.976 | Br 52% |
| 134 | 3.38 to 3.43 | 1.45 | 0.11 | 0.976 | Br 51% |
| 135 | 3.40 to 3.45 | 1.45 | 0.09 | 0.975 | Br 50% |
| 136 | 3.43 to 3.49 | 1.40 | 0.10 | 0.975 | Br 48% |
| 137 | 3.46 to 3.52 | 1.37 | 0.11 | 0.974 | Br 49% |
| 138 | 3.48 to 3.55 | 1.39 | 0.10 | 0.974 | Br 47% |
| 139 | 3.53 to 3.57 | 1.39 | 0.11 | 0.974 | Br 50% |
| 140 | 3.55 to 3.59 | 1.43 | 0.11 | 0.973 | Br 49% |
| 141 | 3.57 to 3.62 | 1.49 | 0.11 | 0.973 | Br 47% |
| 142 | 3.60 to 3.65 | 1.59 | 0.12 | 0.973 | Br 48% |
| 143 | 3.62 to 3.66 | 1.49 | 0.11 | 0.972 | Br 46% |
| 144 | 3.66 to 3.71 | 1.39 | 0.10 | 0.972 | K 44% |
| 145 | 3.70 to 3.76 | 1.41 | 0.09 | 0.971 | K 47% |
| 146 | 3.72 to 3.79 | 1.45 | 0.12 | 0.971 | K 49% |
| 147 | 3.75 to 3.81 | 1.44 | 0.17 | 0.970 | K 46% |
| 148 | 3.78 to 3.84 | 1.41 | 0.18 | 0.970 | K 47% |
| 149 | 3.80 to 3.88 | 1.44 | 0.13 | 0.969 | K 49% |
| 150 | 3.83 to 3.90 | 1.50 | 0.11 | 0.969 | K 52% |
| 151 | 3.85 to 3.94 | 1.44 | 0.18 | 0.968 | K 48% |
| 152 | 3.89 to 3.96 | 1.47 | 0.14 | 0.968 | K 53% |
| 153 | 3.92 to 3.99 | 1.44 | 0.12 | 0.967 | K 52% |
| 154 | 3.96 to 4.02 | 1.45 | 0.12 | 0.967 | K 50% |
| 155 | 3.99 to 4.06 | 1.31 | 0.20 | 0.966 | K 48% |
| 156 | 4.02 to 4.08 | 1.33 | 0.19 | 0.966 | K 49% |
| 157 | 4.05 to 4.10 | 1.43 | 0.17 | 0.965 | K 53% |
| 158 | 4.07 to 4.12 | 1.63 | 0.19 | 0.965 | K 56% |
| 159 | 4.09 to 4.15 | 1.49 | 0.15 | 0.965 | K 52% |
| 160 | 4.14 to 4.19 | 1.32 | 0.17 | 0.964 | K 55% |
| 161 | 4.19 to 4.26 | 1.64 | 0.13 | 0.963 | K 63% |
| 162 | 4.22 to 4.28 | 1.50 | 0.11 | 0.962 | K 62% |
| 163 | 4.28 to 4.33 | 1.41 | 0.05 | 0.961 | K 63% |
| 164 | 4.33 to 4.42 | 1.46 | 0.13 | 0.960 | K 58% |
| 165 | 4.39 to 4.46 | 1.45 | 0.13 | 0.959 | K 60% |
| 166 | 4.45 to 4.49 | 1.30 | 0.24 | 0.958 | K 59% |
| 167 | 4.48 to 4.55 | 1.35 | 0.11 | 0.958 | K 61% |
| 168 | 4.56 to 4.65 | 0.95 | 0.26 | 0.956 | Br 47% |
| 169 | 4.60 to 4.73 | 1.32 | 0.33 | 0.955 | K 51% |
| 170 | 4.63 to 4.77 | 1.46 | 0.18 | 0.954 | K 59% |
| 171 | 4.68 to 4.80 | 1.54 | 0.30 | 0.953 | K 57% |
| 172 | 4.72 to 4.82 | 1.40 | 0.18 | 0.953 | K 55% |
| 173 | 4.81 to 4.88 | 1.15 | 0.13 | 0.951 | K 46% |
| 174 | 4.86 to 4.99 | 1.21 | 0.09 | 0.950 | K 52% |
| 175 | 4.93 to 5.06 | 1.19 | 0.15 | 0.948 | K 50% |
| 176 | 5.05 to 5.13 | 1.33 | 0.06 | 0.947 | K 58% |
| 177 | 5.12 to 5.28 | 1.34 | 0.10 | 0.944 | K 47% |
| 178 | 5.32 to 5.49 | 1.24 | 0.08 | 0.941 | K 51% |
| 179 | 5.80 to 5.91 | 0.57 | 0.03 | 0.930 | Ca 70% |
| 180 | 7.04 to 7.06 | 0.43 | 0.00 | 0.901 | O 82% |
| 181 | 7.08 to 7.09 | 0.46 | 0.01 | 0.899 | O 83% |
| 182 | 7.41 to 7.47 | 0.85 | 0.01 | 0.890 | Ca 78% |
| 183 | 7.80 to 7.84 | 0.36 | 0.01 | 0.879 | O 87% |
| 184 | 7.91 to 7.97 | 0.34 | 0.01 | 0.876 | O 89% |
| 185 | 10.42 to 10.45 | 0.37 | 0.00 | 0.797 | O 97% |
| 186 | 10.57 to 10.60 | 0.32 | 0.00 | 0.792 | O 97% |
| 187 | 13.22 to 13.51 | 0.19 | 0.01 | 0.693 | O 95% |
| 188 | 13.46 to 13.56 | 0.19 | 0.01 | 0.687 | O 95% |
| 189 | 13.55 to 13.81 | 0.19 | 0.01 | 0.683 | O 95% |
| 190 | 13.64 to 14.06 | 0.20 | 0.02 | 0.677 | O 95% |
| 191 | 15.85 to 15.93 | 0.13 | 0.00 | 0.600 | O 98% |
| 192 | 15.96 to 16.05 | 0.10 | 0.00 | 0.595 | O 98% |

#### Expansion to first order

Warming at a fixed cell builds up a thermal pressure, positive in compression, whose slope with temperature is Σ c·γᵢ/V over the modes, where c is a mode's heat capacity. Letting the cell yield turns that into α = S·Σ c·γ/V. At 300 K, Cv = 2.9055 k per atom and V = 31.441 Å³ per atom, so Cv/V = 1.2759 MPa/K.

| Direction | γ, weighted by heat capacity | Thermal pressure's slope (MPa/K) | α (10⁻⁶/K) |
| --- | --- | --- | --- |
| xx | 1.290 | 1.645 | 26.14 |
| yy | 1.235 | 1.576 | 22.82 |
| zz | 1.639 | 2.091 | 51.65 |
| yz | 0.162 | 0.206 | −4.60 |
| xz | 0.083 | 0.107 | 17.38 |
| xy | −0.016 | −0.020 | 13.65 |

The first three add up to a volume coefficient of 100.6×10⁻⁶/K, and the shears are engineering strains. The tensor's principal values are 15.9, 30.3, 54.3×10⁻⁶/K. Zero-point motion alone swells the static cell by 0.66% in volume. The heat capacity at constant pressure adds T·V·α·C·α, which is 0.1282 k per atom at 300 K.

| T (K) | γ = αBV/Cv | α along a (10⁻⁶/K) | along b | along c | α volume | Volume over the static one (%) | Cp (J/(K mol of atoms)) |
| --- | --- | --- | --- | --- | --- | --- | --- |
| 30 | 1.379 | 5.18 | 1.31 | 23.40 | 37.15 | 0.706 | 8.641 |
| 40 | 1.385 | 9.30 | 4.61 | 29.37 | 51.56 | 0.750 | 11.957 |
| 50 | 1.387 | 12.81 | 7.40 | 33.64 | 62.66 | 0.808 | 14.538 |
| 75 | 1.382 | 18.54 | 11.94 | 39.74 | 79.56 | 0.988 | 18.594 |
| 100 | 1.374 | 21.53 | 14.32 | 42.65 | 87.95 | 1.199 | 20.761 |
| 125 | 1.366 | 23.20 | 15.67 | 44.22 | 92.55 | 1.425 | 22.068 |
| 150 | 1.358 | 24.21 | 16.50 | 45.16 | 95.31 | 1.660 | 22.940 |
| 200 | 1.347 | 25.32 | 17.41 | 46.19 | 98.29 | 2.145 | 24.046 |
| 250 | 1.338 | 25.88 | 17.89 | 46.71 | 99.77 | 2.640 | 24.734 |
| 300 | 1.333 | 26.19 | 18.16 | 47.01 | 100.61 | 3.142 | 25.223 |
| 350 | 1.329 | 26.38 | 18.33 | 47.20 | 101.13 | 3.646 | 25.604 |
| 400 | 1.327 | 26.51 | 18.44 | 47.32 | 101.47 | 4.153 | 25.923 |
| 450 | 1.325 | 26.60 | 18.52 | 47.41 | 101.71 | 4.661 | 26.202 |
| 500 | 1.324 | 26.67 | 18.58 | 47.47 | 101.89 | 5.170 | 26.457 |

Under 30 K the mesh is too coarse for the few modes that count. By 600 K the strain from warming has passed 1.7% in the mean or 3% in one direction, and a theory of first order gives no value.

#### The quasi-harmonic approximation over volume

At each of these volumes the cell's shape and the atoms were relaxed in the static potential, and the phonons were calculated again. Energies are in meV per atom, the static one being measured from the static minimum.

| Change (%) | Volume (Å³/atom) | Static energy | Static pressure (GPa) | Lowest mode (THz) | Mean (THz) | Phonons' free energy at 0 K | 300 K | 600 K | 900 K | In the fit |
| --- | --- | --- | --- | --- | --- | --- | --- | --- | --- | --- |
| −3.5 | 30.340 | 2.18 | 0.661 | 0.11 | 3.283 | 20.37 | −65.57 | −240.78 | −456.12 | yes |
| −2.0 | 30.812 | 0.69 | 0.359 | 0.12 | 3.225 | 20.00 | −67.23 | −244.06 | −461.01 | yes |
| −1.0 | 31.126 | 0.17 | 0.174 | 0.11 | 3.186 | 19.76 | −68.37 | −246.30 | −464.37 | yes |
| 0.0 | 31.441 | 0.00 | 0.000 | 0.11 | 3.151 | 19.55 | −69.40 | −248.33 | −467.40 | yes |
| 1.0 | 31.755 | 0.16 | −0.164 | 0.11 | 3.115 | 19.33 | −70.45 | −250.40 | −470.49 | yes |
| 2.0 | 32.070 | 0.64 | −0.318 | 0.11 | 3.081 | 19.11 | −71.53 | −252.52 | −473.67 | yes |
| 3.5 | 32.541 | 1.89 | −0.529 | 0.11 | 3.030 | 18.79 | −73.21 | −255.84 | −478.64 | yes |
| 5.0 | 33.013 | 3.73 | −0.717 | 0.10 | 2.984 | 18.51 | −74.74 | −258.87 | −483.17 | yes |
| 7.0 | 33.642 | 6.99 | −0.938 | 0.10 | 2.924 | 18.14 | −76.88 | −263.09 | −489.50 | yes |
| 9.5 | 34.428 | 12.16 | −1.158 | 0.07 | 2.856 | 17.72 | −79.69 | −268.67 | −497.85 | yes |

The static energy is fitted by a third-order Birch–Murnaghan curve, which gives the calculated pressures within 0.02 GPa, and the phonons' free energy by a parabola, which misses it at 300 K by at most 0.066 meV per atom. Their sum F is least at the equilibrium volume. There B = V·∂²F/∂V², α = (∂s/∂V)/B with s the entropy, and Cp = Cv + T·V·B·α².

| T (K) | Volume (Å³/atom) | B (GPa) | α volume (10⁻⁶/K) | The same to first order | Cp (J/(K mol of atoms)) |
| --- | --- | --- | --- | --- | --- |
| 0 | 31.6483 | 16.6 | 0.0 | 0.0 | 0.000 |
| 50 | 31.7004 | 16.3 | 69.6 | 62.7 | 14.670 |
| 75 | 31.7637 | 16.1 | 88.5 | 79.6 | 18.717 |
| 100 | 31.8383 | 15.8 | 98.9 | 88.0 | 20.878 |
| 125 | 31.9201 | 15.5 | 105.7 | 92.6 | 22.187 |
| 150 | 32.0069 | 15.2 | 110.7 | 95.3 | 23.070 |
| 200 | 32.1909 | 14.7 | 118.4 | 98.3 | 24.220 |
| 250 | 32.3870 | 14.1 | 125.0 | 99.8 | 24.982 |
| 300 | 32.5955 | 13.5 | 131.5 | 100.6 | 25.575 |
| 350 | 32.8162 | 12.9 | 138.4 | 101.1 | 26.096 |
| 400 | 33.0502 | 12.3 | 145.8 | 101.5 | 26.593 |
| 450 | 33.2985 | 11.7 | 154.0 | 101.7 | 27.100 |
| 500 | 33.5632 | 11.1 | 163.1 | 101.9 | 27.639 |
| 600 | 34.1517 | 9.7 | 185.7 | none | 28.901 |

By 700 K the least free energy has left the volumes in the fit, and no value is given.

#### Error bars

The first-order calculation was repeated with a supercell of 704 atoms, a mesh of 6×6×4 and strains of ±1.0%. Its lowest mode is 0.09 THz. At 300 K the two runs give the following.

| Run | α along a (10⁻⁶/K) | along b | along c | α volume | γ = αBV/Cv | Static B (GPa) | Cp (J/(K mol of atoms)) | Entropy (J/(K mol of atoms)) |
| --- | --- | --- | --- | --- | --- | --- | --- | --- |
| Main | 26.19 | 18.16 | 47.01 | 100.61 | 1.33 | 16.91 | 25.22 | 48.11 |
| Repeated | 27.49 | 20.72 | 45.73 | 102.01 | 1.35 | 16.91 | 25.27 | 48.12 |

The fit over volume was repeated without an outer volume.

| Fit | B (GPa) | α volume (10⁻⁶/K) |
| --- | --- | --- |
| All volumes | 13.50 | 131.55 |
| Without the smallest | 13.39 | 132.35 |
| Without the largest | 13.92 | 126.00 |

The potential was tested against r²SCAN+rVV10 in a cell of 64 atoms of ordering F1-40, at rest and with every atom moved at random by about 0.06 Å along each axis, one way and then the opposite way. The part of the forces that changes sign is harmonic, and the part that keeps its sign is anharmonic.

| Part | DFT's rms force (eV/Å) | The potential's over DFT's, by least squares | Rms miss |
| --- | --- | --- | --- |
| Harmonic | 0.2535 | 0.97 | 5% |
| Anharmonic | 0.0347 | 0.98 | 6% |

Scaling each set of constants to match DFT gives a further row. The expansion goes as the cubic constants over the square of the harmonic ones, γ as their plain ratio, B as the harmonic ones, and the entropy as −1.5R times their logarithm.

| Value | Source | Arithmetic | Change |
| --- | --- | --- | --- |
| Volume expansion, first order (10⁻⁶/K) | supercell, mesh and strain | 102.01 − 100.61 | 1.40 |
| Volume expansion, first order (10⁻⁶/K) | the two theories | 131.55 − 100.61 | 30.94 |
| Volume expansion, first order (10⁻⁶/K) | the overall force ratio to DFT | 100.61 × (0.97²/0.98 − 1) | −4.01 |
| Volume expansion, quasi-harmonic over volume (10⁻⁶/K) | the two theories | 100.61 − 131.55 | −30.94 |
| Volume expansion, quasi-harmonic over volume (10⁻⁶/K) | the fit's range | 126.00 − 131.55 | −5.55 |
| Volume expansion, quasi-harmonic over volume (10⁻⁶/K) | the overall force ratio to DFT | 131.55 × (0.97²/0.98 − 1) | −5.25 |
| Grüneisen parameter, αBV/Cv | supercell, mesh and strain | 1.35 − 1.33 | 0.02 |
| Grüneisen parameter, αBV/Cv | the two theories | 30.94 × 0.0133, which is BV/Cv in 10⁶ K | 0.41 |
| Grüneisen parameter, αBV/Cv | the overall force ratio to DFT | 1.33 × (0.97/0.98 − 1) | −0.01 |
| Cp (J/(K mol of atoms)) | supercell, mesh and strain | 25.27 − 25.22 | 0.05 |
| Cp (J/(K mol of atoms)) | the expansion's bar | 2 × 31.23/100.61 × 1.07, which is Cp − Cv | 0.66 |
| Vibrational entropy (J/(K mol of atoms)) | supercell, mesh and strain | 48.12 − 48.11 | 0.01 |
| Vibrational entropy (J/(K mol of atoms)) | the overall force ratio to DFT | 1.5R × ln 0.97 | −0.38 |
| Static bulk modulus (GPa) | supercell, mesh and strain | 16.91 − 16.91 | 0.00 |
| Static bulk modulus (GPa) | the overall force ratio to DFT | 16.91 × (1/0.97 − 1) | 0.52 |
| Bulk modulus, quasi-harmonic over volume (GPa) | the fit's range | 13.92 − 13.50 | 0.42 |
| Bulk modulus, quasi-harmonic over volume (GPa) | the overall force ratio to DFT | 13.50 × (1/0.97 − 1) | 0.42 |

A value's bar is the root of the sum of the squares of its changes, and at least one in the last place that is printed.

### The polymorph's values

| At 300 K | Value | Error bar | The bar covers | Spread among orderings |
| --- | --- | --- | --- | --- |
| Volume expansion, first order (10⁻⁶/K) | 103.1 | ±16.0 | supercell, mesh and strain; the two theories; the overall force ratio to DFT | 1.4 |
| Volume expansion, quasi-harmonic over volume (10⁻⁶/K) | 116.4 | ±15.5 | the two theories; the fit's range; the overall force ratio to DFT | 8.2 |
| Grüneisen parameter, αBV/Cv | 1.33 | ±0.19 | supercell, mesh and strain; the two theories; the overall force ratio to DFT | 0.00 |
| Cp (J/(K mol of atoms)) | 25.18 | ±0.36 | supercell, mesh and strain; the expansion's bar | 0.02 |
| Vibrational entropy (J/(K mol of atoms)) | 48.38 | ±0.38 | supercell, mesh and strain; the overall force ratio to DFT | 0.15 |
| Static bulk modulus (GPa) | 16.3 | ±0.5 | supercell, mesh and strain; the overall force ratio to DFT | 0.3 |
| Bulk modulus, quasi-harmonic over volume (GPa) | 13.9 | ±0.6 | the fit's range; the overall force ratio to DFT | 0.2 |
| Cp (J/(g K)) | 0.290 | ±0.004 | supercell, mesh and strain; the expansion's bar | 0.000 |
| Debye temperature of the hot limit, from the mean square frequency (K) | 255 | not calculated | nothing | 1 |

The linear expansion of ordering F1-1 at 300 K, to first order and in 10⁻⁶/K, is:

| Run | Along a | Along b | Along c | Least principal value | Middle | Greatest |
| --- | --- | --- | --- | --- | --- | --- |
| Main | 37.4 | 37.0 | 31.3 | 30.6 | 35.3 | 37.9 |
| Repeated with other settings | 39.7 | 31.3 | 36.9 | 29.5 | 36.9 | 44.4 |

As a test, six supercells were drawn from the harmonic phonons' own distribution of displacements, with zero-point motion. This is the rms force that the harmonic constants miss in them, as a share of the whole, at the first of 100, 300 and 600 K where it passes 40%. The test's supercell is smaller than the phonons', and has harmonic constants of its own. A large share need not shift an element's mean frequency much.

| T (K) | All atoms of ordering F1-1 | O | K | Ca | Br | Pb |
| --- | --- | --- | --- | --- | --- | --- |
| 300 | 44% | 35% | 58% | 21% | 46% | 36% |

| T (K) | All atoms of ordering F1-40 | O | Pb | K | Br | Ca |
| --- | --- | --- | --- | --- | --- | --- |
| 300 | 38% | 27% | 33% | 43% | 42% | 59% |
| 600 | 65% | 36% | 69% | 63% | 69% | 45% |

Each error bar is the weighted mean of the orderings' own. No bar covers anharmonicity beyond the quasi-harmonic level or the functional's error. The test against DFT enters only as overall ratios of the forces in a fixed cell, and strains nothing, so the potential's error can be far over these bars, most of all in the bulk modulus. The two runs' linear values differ by over half of their range, so the anisotropy isn't resolved. In ordering F1-1 44% of the rms force at 300 K isn't harmonic, so its values at that temperature and above are rough. In ordering F1-40 65% of the rms force at 600 K isn't harmonic, so its values at that temperature and above are rough. For Ca in ordering F1-40 59% of the rms force isn't harmonic at 300 K, so that element's motion is rough from there. No separate long-range electric term is added to the phonons, so the splitting of longitudinal from transverse optical modes is missing at Γ and rough near it. Values above room temperature assume that the phase survives.

## Thermal conductivity of the lattice of polymorph F1

The phonons here are calculated in the learned interatomic potential that was used for the structure search.

Phonons carry heat in two ways. Each mode travels as a particle until it is scattered, which gives κ = Σ c·v·v·τ/V from its heat capacity c, group velocity v and lifetime τ. Where branches lie closer together than their widths, heat also passes between them like a wave. That second part, the coherence, comes from the terms of the Green–Kubo formula that join two different branches at one wave vector, each weighted by a Lorentzian of their difference in frequency with the sum of their widths. It is negligible in simple crystals, but its share grows with temperature, and it can dominate in large or soft cells. Both need the modes' widths, and so the cubic part of the energy.

Polymorph F1 is an ensemble of orderings. The values are for ordering F1-1 (P1, 64 atoms) and ordering F1-40 (P1, 64 atoms), which stand for 77% and 23% of its weight at 300 K, each for itself and for any uncalculated orderings that are assigned to it. Its values are their averages with those weights, scaled to add up to one, at every temperature, and a spread is their weighted standard deviation. Each is a periodic ordering, so disorder within a crystal isn't included.

### Ordering F1-1

The structure (64 atoms in the primitive cell) is at rest in the potential, and its harmonic constants come from a supercell of 1344 atoms.

#### How anharmonic it is

Six supercells were drawn at each temperature from the harmonic phonons' own distribution of displacements, with zero-point motion and without modes under 0.3 THz. The measure is the rms of the force that the harmonic constants miss, over the rms of the whole force. The test's supercell is smaller than the phonons', and has harmonic constants of its own. Perturbation theory is taken here to be rough where that passes 0.4.

| T (K) | All atoms | O | K | Ca | Br | Pb |
| --- | --- | --- | --- | --- | --- | --- |
| 100 | 0.226 | 0.174 | 0.291 | 0.194 | 0.251 | 0.226 |
| 300 | 0.439 | 0.349 | 0.577 | 0.211 | 0.457 | 0.356 |
| 600 | 0.578 | 0.447 | 0.686 | 0.369 | 0.603 | 0.435 |

#### Third-order force constants

Each atom of the primitive cell was moved by ±0.03 Å along each axis, together with each atom within 6.89 Å of it, in a supercell of 192 atoms. That took 102,528 supercells. From the force F on a third atom, Φ = −[F(+,+) − F(+,−) − F(−,+) + F(−,−)]/(4h²), where h is the step. The constants were kept for the 60,226 ordered sets of three atoms, the first in the primitive cell, that all lie within that range of one another. They should not depend on the order of the three, and averaging over the orders changed them by 1.70%. They should also sum to zero over any one atom, since moving the whole crystal costs nothing. The cut-off breaks that rule slightly, and restoring it changed them by 1.14%.

#### Widths

A mode decays into two others, or merges with one, at a rate given by the golden rule, and its width is that rate over 2π. The sum runs over a mesh of 48 wave vectors, of which 26 are distinct, with tetrahedra for the conservation of energy. Natural isotopes add a width that doesn't depend on temperature. Widths here are full widths in THz, and a lifetime is τ = 1/(2π × width). These are the optical modes at Γ. The rule fails for a mode that is wider than its frequency, and overstates the isotopes' width in a flat branch. No separate long-range electric term is added to the phonons, so the splitting of longitudinal from transverse optical modes is missing at Γ and rough near it.

| Mode | THz | Width at 100 K | 300 K | 600 K | From isotopes | Lifetime at 300 K (ps) |
| --- | --- | --- | --- | --- | --- | --- |
| 4 | 0.47 | 0.0506 | 0.1591 | 0.3198 | 0.0000 | 1.00 |
| 5 | 0.58 | 0.0423 | 0.1313 | 0.2635 | 0.0000 | 1.21 |
| 6 | 0.59 | 0.0568 | 0.1767 | 0.3546 | 0.0001 | 0.901 |
| 7 | 0.66 | 0.0358 | 0.1128 | 0.2267 | 0.0000 | 1.41 |
| 8 | 0.70 | 0.0336 | 0.1064 | 0.2140 | 0.0000 | 1.50 |
| 9 | 0.74 | 0.0277 | 0.0874 | 0.1756 | 0.0000 | 1.82 |
| 10 | 0.76 | 0.0349 | 0.1097 | 0.2205 | 0.0000 | 1.45 |
| 11 | 0.82 | 0.0430 | 0.1350 | 0.2713 | 0.0000 | 1.18 |
| 12 | 0.86 | 0.0443 | 0.1392 | 0.2797 | 0.0000 | 1.14 |
| 13 | 0.90 | 0.0513 | 0.1596 | 0.3203 | 0.0000 | 0.997 |
| 14 | 0.93 | 0.0774 | 0.2400 | 0.4815 | 0.0001 | 0.663 |
| 15 | 0.96 | 0.0687 | 0.2128 | 0.4269 | 0.0000 | 0.748 |
| 16 | 0.96 | 0.0528 | 0.1652 | 0.3319 | 0.0000 | 0.963 |
| 17 | 1.01 | 0.0532 | 0.1672 | 0.3361 | 0.0001 | 0.951 |
| 18 | 1.04 | 0.0676 | 0.2104 | 0.4223 | 0.0001 | 0.756 |
| 19 | 1.08 | 0.0468 | 0.1467 | 0.2948 | 0.0001 | 1.08 |
| 20 | 1.10 | 0.0657 | 0.2053 | 0.4122 | 0.0001 | 0.775 |
| 21 | 1.12 | 0.0431 | 0.1357 | 0.2727 | 0.0001 | 1.17 |
| 22 | 1.15 | 0.0620 | 0.1930 | 0.3875 | 0.0001 | 0.824 |
| 23 | 1.17 | 0.0594 | 0.1865 | 0.3748 | 0.0001 | 0.853 |
| 24 | 1.19 | 0.0612 | 0.1925 | 0.3869 | 0.0002 | 0.826 |
| 25 | 1.20 | 0.0591 | 0.1852 | 0.3719 | 0.0001 | 0.859 |
| 26 | 1.22 | 0.0826 | 0.2550 | 0.5116 | 0.0001 | 0.624 |
| 27 | 1.23 | 0.0366 | 0.1151 | 0.2314 | 0.0001 | 1.38 |
| 28 | 1.26 | 0.0619 | 0.1928 | 0.3872 | 0.0001 | 0.825 |
| 29 | 1.27 | 0.0798 | 0.2477 | 0.4971 | 0.0003 | 0.642 |
| 30 | 1.31 | 0.0508 | 0.1594 | 0.3203 | 0.0000 | 0.998 |
| 31 | 1.32 | 0.0519 | 0.1636 | 0.3289 | 0.0004 | 0.970 |
| 32 | 1.33 | 0.1066 | 0.3285 | 0.6588 | 0.0003 | 0.484 |
| 33 | 1.34 | 0.0782 | 0.2431 | 0.4880 | 0.0002 | 0.654 |
| 34 | 1.35 | 0.0513 | 0.1616 | 0.3248 | 0.0002 | 0.983 |
| 35 | 1.38 | 0.0511 | 0.1598 | 0.3209 | 0.0001 | 0.995 |
| 36 | 1.40 | 0.0516 | 0.1613 | 0.3239 | 0.0002 | 0.986 |
| 37 | 1.43 | 0.0818 | 0.2530 | 0.5076 | 0.0003 | 0.628 |
| 38 | 1.44 | 0.0604 | 0.1871 | 0.3754 | 0.0002 | 0.850 |
| 39 | 1.45 | 0.0666 | 0.2082 | 0.4182 | 0.0002 | 0.764 |
| 40 | 1.47 | 0.0789 | 0.2450 | 0.4916 | 0.0001 | 0.649 |
| 41 | 1.49 | 0.0574 | 0.1794 | 0.3602 | 0.0002 | 0.886 |
| 42 | 1.52 | 0.0575 | 0.1798 | 0.3611 | 0.0003 | 0.883 |
| 43 | 1.55 | 0.0661 | 0.2070 | 0.4158 | 0.0002 | 0.768 |
| 44 | 1.57 | 0.0614 | 0.1910 | 0.3834 | 0.0003 | 0.832 |
| 45 | 1.58 | 0.0867 | 0.2666 | 0.5346 | 0.0002 | 0.597 |
| 46 | 1.59 | 0.0793 | 0.2471 | 0.4961 | 0.0003 | 0.643 |
| 47 | 1.64 | 0.0689 | 0.2148 | 0.4312 | 0.0005 | 0.739 |
| 48 | 1.65 | 0.0721 | 0.2251 | 0.4519 | 0.0003 | 0.706 |
| 49 | 1.66 | 0.0629 | 0.1972 | 0.3962 | 0.0003 | 0.806 |
| 50 | 1.69 | 0.0610 | 0.1915 | 0.3848 | 0.0006 | 0.829 |
| 51 | 1.70 | 0.0713 | 0.2209 | 0.4432 | 0.0001 | 0.720 |
| 52 | 1.73 | 0.0732 | 0.2272 | 0.4560 | 0.0005 | 0.699 |
| 53 | 1.75 | 0.0798 | 0.2460 | 0.4933 | 0.0006 | 0.646 |
| 54 | 1.78 | 0.0633 | 0.1972 | 0.3958 | 0.0008 | 0.804 |
| 55 | 1.79 | 0.0636 | 0.1962 | 0.3936 | 0.0002 | 0.810 |
| 56 | 1.82 | 0.0903 | 0.2809 | 0.5640 | 0.0004 | 0.566 |
| 57 | 1.83 | 0.0678 | 0.2091 | 0.4195 | 0.0002 | 0.760 |
| 58 | 1.85 | 0.0802 | 0.2490 | 0.5000 | 0.0003 | 0.638 |
| 59 | 1.86 | 0.0663 | 0.2057 | 0.4129 | 0.0002 | 0.773 |
| 60 | 1.88 | 0.0669 | 0.2083 | 0.4182 | 0.0003 | 0.763 |
| 61 | 1.89 | 0.0776 | 0.2402 | 0.4819 | 0.0002 | 0.662 |
| 62 | 1.91 | 0.0679 | 0.2091 | 0.4193 | 0.0002 | 0.761 |
| 63 | 1.93 | 0.0697 | 0.2155 | 0.4324 | 0.0002 | 0.738 |
| 64 | 1.94 | 0.0798 | 0.2466 | 0.4947 | 0.0002 | 0.645 |
| 65 | 1.96 | 0.0648 | 0.1999 | 0.4009 | 0.0000 | 0.796 |
| 66 | 1.97 | 0.0795 | 0.2470 | 0.4958 | 0.0006 | 0.643 |
| 67 | 2.02 | 0.0808 | 0.2503 | 0.5022 | 0.0004 | 0.635 |
| 68 | 2.05 | 0.0807 | 0.2486 | 0.4986 | 0.0004 | 0.639 |
| 69 | 2.06 | 0.0939 | 0.2910 | 0.5840 | 0.0002 | 0.546 |
| 70 | 2.07 | 0.0741 | 0.2290 | 0.4593 | 0.0010 | 0.692 |
| 71 | 2.09 | 0.0956 | 0.2954 | 0.5926 | 0.0008 | 0.537 |
| 72 | 2.10 | 0.0803 | 0.2488 | 0.4993 | 0.0007 | 0.638 |
| 73 | 2.13 | 0.0808 | 0.2490 | 0.4995 | 0.0009 | 0.637 |
| 74 | 2.13 | 0.0771 | 0.2381 | 0.4777 | 0.0006 | 0.667 |
| 75 | 2.15 | 0.0767 | 0.2360 | 0.4733 | 0.0007 | 0.672 |
| 76 | 2.15 | 0.0726 | 0.2244 | 0.4503 | 0.0000 | 0.709 |
| 77 | 2.18 | 0.0815 | 0.2503 | 0.5019 | 0.0005 | 0.635 |
| 78 | 2.19 | 0.0837 | 0.2589 | 0.5196 | 0.0006 | 0.613 |
| 79 | 2.20 | 0.0959 | 0.2952 | 0.5920 | 0.0009 | 0.537 |
| 80 | 2.24 | 0.0903 | 0.2777 | 0.5570 | 0.0007 | 0.572 |
| 81 | 2.25 | 0.0717 | 0.2217 | 0.4448 | 0.0005 | 0.716 |
| 82 | 2.27 | 0.0817 | 0.2512 | 0.5036 | 0.0003 | 0.633 |
| 83 | 2.29 | 0.0923 | 0.3156 | 0.6455 | 0.0007 | 0.503 |
| 84 | 2.31 | 0.0827 | 0.2544 | 0.5101 | 0.0007 | 0.624 |
| 85 | 2.32 | 0.0798 | 0.2453 | 0.4920 | 0.0003 | 0.648 |
| 86 | 2.35 | 0.0837 | 0.2581 | 0.5180 | 0.0007 | 0.615 |
| 87 | 2.36 | 0.0887 | 0.2726 | 0.5467 | 0.0006 | 0.582 |
| 88 | 2.37 | 0.0931 | 0.2854 | 0.5722 | 0.0008 | 0.556 |
| 89 | 2.39 | 0.0988 | 0.3026 | 0.6065 | 0.0011 | 0.524 |
| 90 | 2.40 | 0.0814 | 0.2488 | 0.4985 | 0.0005 | 0.638 |
| 91 | 2.43 | 0.0863 | 0.2643 | 0.5299 | 0.0012 | 0.600 |
| 92 | 2.44 | 0.1091 | 0.3343 | 0.6701 | 0.0006 | 0.475 |
| 93 | 2.48 | 0.0721 | 0.2210 | 0.4429 | 0.0010 | 0.717 |
| 94 | 2.51 | 0.0803 | 0.2462 | 0.4937 | 0.0019 | 0.641 |
| 95 | 2.52 | 0.0859 | 0.2627 | 0.5265 | 0.0004 | 0.605 |
| 96 | 2.52 | 0.0762 | 0.2329 | 0.4668 | 0.0012 | 0.680 |
| 97 | 2.54 | 0.0935 | 0.2856 | 0.5725 | 0.0009 | 0.556 |
| 98 | 2.57 | 0.1070 | 0.3260 | 0.6532 | 0.0003 | 0.488 |
| 99 | 2.60 | 0.1098 | 0.3356 | 0.6726 | 0.0008 | 0.473 |
| 100 | 2.62 | 0.0965 | 0.2949 | 0.5917 | 0.0008 | 0.538 |
| 101 | 2.64 | 0.0874 | 0.2704 | 0.5436 | 0.0004 | 0.588 |
| 102 | 2.69 | 0.1111 | 0.3362 | 0.6731 | 0.0003 | 0.473 |
| 103 | 2.70 | 0.1161 | 0.3525 | 0.7061 | 0.0010 | 0.450 |
| 104 | 2.72 | 0.0929 | 0.2815 | 0.5639 | 0.0009 | 0.564 |
| 105 | 2.74 | 0.1054 | 0.3227 | 0.6471 | 0.0011 | 0.492 |
| 106 | 2.78 | 0.0954 | 0.2875 | 0.5755 | 0.0008 | 0.552 |
| 107 | 2.78 | 0.1103 | 0.3344 | 0.6696 | 0.0006 | 0.475 |
| 108 | 2.81 | 0.1163 | 0.3508 | 0.7020 | 0.0005 | 0.453 |
| 109 | 2.83 | 0.1295 | 0.3927 | 0.7864 | 0.0011 | 0.404 |
| 110 | 2.86 | 0.0963 | 0.2903 | 0.5810 | 0.0018 | 0.545 |
| 111 | 2.89 | 0.1284 | 0.3906 | 0.7825 | 0.0012 | 0.406 |
| 112 | 2.92 | 0.1057 | 0.3211 | 0.6433 | 0.0016 | 0.493 |
| 113 | 2.94 | 0.1187 | 0.3570 | 0.7143 | 0.0014 | 0.444 |
| 114 | 2.99 | 0.1228 | 0.3667 | 0.7333 | 0.0005 | 0.433 |
| 115 | 3.02 | 0.1188 | 0.3548 | 0.7094 | 0.0005 | 0.448 |
| 116 | 3.03 | 0.1093 | 0.3312 | 0.6632 | 0.0021 | 0.478 |
| 117 | 3.06 | 0.1024 | 0.3064 | 0.6129 | 0.0027 | 0.515 |
| 118 | 3.07 | 0.1366 | 0.4073 | 0.8143 | 0.0020 | 0.389 |
| 119 | 3.11 | 0.1145 | 0.3424 | 0.6847 | 0.0010 | 0.464 |
| 120 | 3.12 | 0.1169 | 0.3501 | 0.7002 | 0.0003 | 0.454 |
| 121 | 3.16 | 0.1181 | 0.3513 | 0.7021 | 0.0012 | 0.452 |
| 122 | 3.16 | 0.1125 | 0.3350 | 0.6697 | 0.0008 | 0.474 |
| 123 | 3.21 | 0.1136 | 0.3370 | 0.6734 | 0.0023 | 0.469 |
| 124 | 3.22 | 0.1216 | 0.3603 | 0.7198 | 0.0016 | 0.440 |
| 125 | 3.26 | 0.1343 | 0.3991 | 0.7976 | 0.0026 | 0.396 |
| 126 | 3.29 | 0.1224 | 0.3644 | 0.7284 | 0.0018 | 0.435 |
| 127 | 3.29 | 0.1253 | 0.3732 | 0.7461 | 0.0022 | 0.424 |
| 128 | 3.29 | 0.1475 | 0.4402 | 0.8802 | 0.0017 | 0.360 |
| 129 | 3.32 | 0.1487 | 0.4430 | 0.8856 | 0.0006 | 0.359 |
| 130 | 3.35 | 0.1353 | 0.3999 | 0.7987 | 0.0010 | 0.397 |
| 131 | 3.36 | 0.1287 | 0.3803 | 0.7596 | 0.0007 | 0.418 |
| 132 | 3.39 | 0.1283 | 0.3788 | 0.7565 | 0.0029 | 0.417 |
| 133 | 3.40 | 0.1184 | 0.3512 | 0.7018 | 0.0008 | 0.452 |
| 134 | 3.41 | 0.1160 | 0.3443 | 0.6880 | 0.0014 | 0.460 |
| 135 | 3.45 | 0.1413 | 0.4153 | 0.8290 | 0.0026 | 0.381 |
| 136 | 3.48 | 0.1404 | 0.4153 | 0.8297 | 0.0027 | 0.381 |
| 137 | 3.48 | 0.1269 | 0.3743 | 0.7474 | 0.0027 | 0.422 |
| 138 | 3.50 | 0.1268 | 0.3742 | 0.7474 | 0.0018 | 0.423 |
| 139 | 3.55 | 0.1301 | 0.3837 | 0.7662 | 0.0034 | 0.411 |
| 140 | 3.58 | 0.1164 | 0.3413 | 0.6812 | 0.0048 | 0.460 |
| 141 | 3.59 | 0.1298 | 0.3807 | 0.7599 | 0.0003 | 0.418 |
| 142 | 3.63 | 0.1301 | 0.3815 | 0.7615 | 0.0071 | 0.410 |
| 143 | 3.65 | 0.1473 | 0.4308 | 0.8596 | 0.0042 | 0.366 |
| 144 | 3.67 | 0.1142 | 0.3360 | 0.6709 | 0.0060 | 0.465 |
| 145 | 3.70 | 0.1380 | 0.4110 | 0.8221 | 0.0038 | 0.384 |
| 146 | 3.72 | 0.1666 | 0.4865 | 0.9706 | 0.0053 | 0.324 |
| 147 | 3.73 | 0.1388 | 0.4029 | 0.8034 | 0.0032 | 0.392 |
| 148 | 3.76 | 0.1343 | 0.3920 | 0.7820 | 0.0031 | 0.403 |
| 149 | 3.79 | 0.1345 | 0.3898 | 0.7771 | 0.0048 | 0.403 |
| 150 | 3.80 | 0.1443 | 0.4191 | 0.8357 | 0.0032 | 0.377 |
| 151 | 3.84 | 0.1374 | 0.3989 | 0.7955 | 0.0070 | 0.392 |
| 152 | 3.84 | 0.1208 | 0.3509 | 0.6998 | 0.0023 | 0.451 |
| 153 | 3.86 | 0.1311 | 0.3884 | 0.7792 | 0.0033 | 0.406 |
| 154 | 3.91 | 0.1383 | 0.4058 | 0.8101 | 0.0013 | 0.391 |
| 155 | 3.94 | 0.1571 | 0.4551 | 0.9071 | 0.0023 | 0.348 |
| 156 | 3.95 | 0.1583 | 0.4564 | 0.9093 | 0.0022 | 0.347 |
| 157 | 3.98 | 0.1415 | 0.4119 | 0.8215 | 0.0017 | 0.385 |
| 158 | 4.05 | 0.1478 | 0.4259 | 0.8486 | 0.0008 | 0.373 |
| 159 | 4.06 | 0.1233 | 0.3547 | 0.7065 | 0.0033 | 0.445 |
| 160 | 4.09 | 0.1333 | 0.3863 | 0.7700 | 0.0040 | 0.408 |
| 161 | 4.13 | 0.1312 | 0.3781 | 0.7533 | 0.0026 | 0.418 |
| 162 | 4.21 | 0.1081 | 0.3219 | 0.6473 | 0.0019 | 0.492 |
| 163 | 4.23 | 0.1067 | 0.3064 | 0.6102 | 0.0034 | 0.514 |
| 164 | 4.27 | 0.1098 | 0.3176 | 0.6330 | 0.0133 | 0.481 |
| 165 | 4.30 | 0.1283 | 0.3694 | 0.7360 | 0.0031 | 0.427 |
| 166 | 4.34 | 0.0877 | 0.2525 | 0.5030 | 0.0066 | 0.614 |
| 167 | 4.40 | 0.1289 | 0.3693 | 0.7353 | 0.0048 | 0.425 |
| 168 | 4.47 | 0.1284 | 0.3671 | 0.7308 | 0.0000 | 0.434 |
| 169 | 4.49 | 0.1177 | 0.3358 | 0.6683 | 0.0292 | 0.436 |
| 170 | 4.62 | 0.1172 | 0.3319 | 0.6600 | 0.0000 | 0.480 |
| 171 | 4.68 | 0.1045 | 0.2942 | 0.5846 | 0.0000 | 0.541 |
| 172 | 4.70 | 0.0980 | 0.2780 | 0.5529 | 0.0225 | 0.530 |
| 173 | 4.74 | 0.1177 | 0.3305 | 0.6567 | 0.0067 | 0.472 |
| 174 | 4.80 | 0.0978 | 0.2736 | 0.5433 | 0.0245 | 0.534 |
| 175 | 4.90 | 0.0950 | 0.2665 | 0.5294 | 0.0006 | 0.596 |
| 176 | 5.00 | 0.0845 | 0.2352 | 0.4668 | 0.0075 | 0.656 |
| 177 | 5.16 | 0.0942 | 0.2630 | 0.5222 | 0.0039 | 0.596 |
| 178 | 5.62 | 0.0873 | 0.2399 | 0.4758 | 0.0000 | 0.663 |
| 179 | 5.72 | 0.0985 | 0.2681 | 0.5310 | 0.0000 | 0.594 |
| 180 | 5.83 | 0.1705 | 0.5073 | 1.0140 | 0.0148 | 0.305 |
| 181 | 6.19 | 0.2510 | 0.7102 | 1.4121 | 0.3278 | 0.153 |
| 182 | 6.80 | 0.0406 | 0.1145 | 0.2280 | 0.0000 | 1.39 |
| 183 | 8.16 | 0.0834 | 0.2680 | 0.5431 | 0.0218 | 0.549 |
| 184 | 9.53 | 0.0811 | 0.2830 | 0.5801 | 0.0000 | 0.562 |
| 185 | 10.46 | 0.1857 | 0.4772 | 0.9406 | 0.0000 | 0.334 |
| 186 | 11.77 | 0.1645 | 0.4063 | 0.7935 | 0.0430 | 0.354 |
| 187 | 12.12 | 0.0638 | 0.2109 | 0.4343 | 0.0000 | 0.755 |
| 188 | 14.00 | 0.2074 | 0.4728 | 0.9153 | 0.0000 | 0.337 |
| 189 | 14.28 | 0.0649 | 0.1899 | 0.3827 | 0.0000 | 0.838 |
| 190 | 14.47 | 0.0473 | 0.1420 | 0.2861 | 0.0029 | 1.10 |
| 191 | 16.34 | 0.2081 | 0.4678 | 0.8966 | 0.0732 | 0.294 |
| 192 | 16.73 | 0.1226 | 0.2805 | 0.5376 | 0.0955 | 0.423 |

Over the whole mesh at 300 K, with the branches numbered by frequency and the means weighted by heat capacity:

| Branch | Mean THz | Heat capacity (kJ/(m³ K)) | Mean speed (km/s) | Mean width (THz) | Particle conductivity (mW/(m K)) |
| --- | --- | --- | --- | --- | --- |
| 1 | 0.35 | 6.6 | 0.604 | 0.0986 | 7.5 |
| 2 | 0.41 | 6.6 | 0.652 | 0.0863 | 5.5 |
| 3 | 0.48 | 6.6 | 0.427 | 0.1143 | 0.9 |
| 4 | 0.53 | 6.8 | 0.410 | 0.1108 | 0.9 |
| 5 | 0.58 | 6.8 | 0.484 | 0.1226 | 3.1 |
| 6 | 0.62 | 6.8 | 0.285 | 0.1229 | 0.3 |
| 7 | 0.66 | 6.8 | 0.279 | 0.1146 | 0.3 |
| 8 | 0.70 | 6.8 | 0.187 | 0.1074 | 0.2 |
| 9 | 0.73 | 6.8 | 0.181 | 0.1081 | 0.2 |
| 10 | 0.76 | 6.8 | 0.213 | 0.1271 | 0.2 |
| 11 | 0.80 | 6.8 | 0.260 | 0.1220 | 0.3 |
| 12 | 0.84 | 6.8 | 0.189 | 0.1304 | 0.1 |
| 13 | 0.86 | 6.8 | 0.199 | 0.1435 | 0.1 |
| 14 | 0.89 | 6.8 | 0.190 | 0.1535 | 0.1 |
| 15 | 0.92 | 6.8 | 0.197 | 0.1651 | 0.1 |
| 16 | 0.95 | 6.8 | 0.187 | 0.1671 | 0.1 |
| 17 | 0.98 | 6.8 | 0.181 | 0.1699 | 0.1 |
| 18 | 1.01 | 6.8 | 0.178 | 0.1763 | 0.1 |
| 19 | 1.04 | 6.8 | 0.176 | 0.1716 | 0.1 |
| 20 | 1.06 | 6.8 | 0.188 | 0.1727 | 0.1 |
| 21 | 1.08 | 6.8 | 0.182 | 0.1794 | 0.1 |
| 22 | 1.11 | 6.8 | 0.183 | 0.1883 | 0.1 |
| 23 | 1.13 | 6.8 | 0.202 | 0.1958 | 0.1 |
| 24 | 1.16 | 6.8 | 0.172 | 0.1957 | 0.1 |
| 25 | 1.18 | 6.8 | 0.160 | 0.1854 | 0.1 |
| 26 | 1.20 | 6.7 | 0.143 | 0.1872 | 0.1 |
| 27 | 1.23 | 6.7 | 0.173 | 0.1912 | 0.1 |
| 28 | 1.25 | 6.7 | 0.146 | 0.1864 | 0.1 |
| 29 | 1.27 | 6.7 | 0.135 | 0.1860 | 0.1 |
| 30 | 1.29 | 6.7 | 0.142 | 0.1779 | 0.1 |
| 31 | 1.32 | 6.7 | 0.105 | 0.1985 | 0.0 |
| 32 | 1.33 | 6.7 | 0.135 | 0.2040 | 0.0 |
| 33 | 1.35 | 6.7 | 0.137 | 0.2037 | 0.0 |
| 34 | 1.37 | 6.7 | 0.122 | 0.2019 | 0.0 |
| 35 | 1.39 | 6.7 | 0.132 | 0.2131 | 0.0 |
| 36 | 1.41 | 6.7 | 0.117 | 0.2029 | 0.0 |
| 37 | 1.43 | 6.7 | 0.117 | 0.2168 | 0.0 |
| 38 | 1.45 | 6.7 | 0.151 | 0.2147 | 0.0 |
| 39 | 1.47 | 6.7 | 0.135 | 0.2020 | 0.0 |
| 40 | 1.49 | 6.7 | 0.160 | 0.2127 | 0.1 |
| 41 | 1.51 | 6.7 | 0.135 | 0.2027 | 0.0 |
| 42 | 1.54 | 6.7 | 0.158 | 0.2014 | 0.1 |
| 43 | 1.56 | 6.7 | 0.153 | 0.2184 | 0.1 |
| 44 | 1.58 | 6.7 | 0.126 | 0.2153 | 0.0 |
| 45 | 1.61 | 6.7 | 0.142 | 0.2348 | 0.0 |
| 46 | 1.63 | 6.7 | 0.137 | 0.2462 | 0.0 |
| 47 | 1.65 | 6.7 | 0.108 | 0.2253 | 0.0 |
| 48 | 1.67 | 6.7 | 0.108 | 0.2233 | 0.0 |
| 49 | 1.69 | 6.7 | 0.131 | 0.2297 | 0.0 |
| 50 | 1.71 | 6.7 | 0.122 | 0.2219 | 0.0 |
| 51 | 1.72 | 6.7 | 0.125 | 0.2166 | 0.0 |
| 52 | 1.74 | 6.7 | 0.129 | 0.2155 | 0.0 |
| 53 | 1.76 | 6.7 | 0.101 | 0.2147 | 0.0 |
| 54 | 1.78 | 6.7 | 0.125 | 0.2185 | 0.0 |
| 55 | 1.80 | 6.7 | 0.133 | 0.2191 | 0.0 |
| 56 | 1.82 | 6.7 | 0.153 | 0.2182 | 0.1 |
| 57 | 1.83 | 6.7 | 0.117 | 0.2288 | 0.0 |
| 58 | 1.85 | 6.7 | 0.114 | 0.2318 | 0.0 |
| 59 | 1.87 | 6.7 | 0.110 | 0.2305 | 0.0 |
| 60 | 1.89 | 6.7 | 0.090 | 0.2255 | 0.0 |
| 61 | 1.90 | 6.7 | 0.106 | 0.2240 | 0.0 |
| 62 | 1.92 | 6.7 | 0.122 | 0.2239 | 0.0 |
| 63 | 1.94 | 6.7 | 0.127 | 0.2319 | 0.0 |
| 64 | 1.96 | 6.7 | 0.115 | 0.2278 | 0.0 |
| 65 | 1.98 | 6.7 | 0.108 | 0.2423 | 0.0 |
| 66 | 2.00 | 6.7 | 0.111 | 0.2383 | 0.0 |
| 67 | 2.01 | 6.7 | 0.115 | 0.2412 | 0.0 |
| 68 | 2.03 | 6.7 | 0.112 | 0.2466 | 0.0 |
| 69 | 2.05 | 6.7 | 0.112 | 0.2516 | 0.0 |
| 70 | 2.07 | 6.7 | 0.127 | 0.2495 | 0.0 |
| 71 | 2.08 | 6.7 | 0.105 | 0.2547 | 0.0 |
| 72 | 2.10 | 6.7 | 0.113 | 0.2475 | 0.0 |
| 73 | 2.11 | 6.7 | 0.107 | 0.2486 | 0.0 |
| 74 | 2.13 | 6.7 | 0.112 | 0.2471 | 0.0 |
| 75 | 2.15 | 6.7 | 0.117 | 0.2506 | 0.0 |
| 76 | 2.16 | 6.7 | 0.117 | 0.2514 | 0.0 |
| 77 | 2.18 | 6.7 | 0.118 | 0.2584 | 0.0 |
| 78 | 2.20 | 6.7 | 0.115 | 0.2537 | 0.0 |
| 79 | 2.22 | 6.7 | 0.124 | 0.2517 | 0.0 |
| 80 | 2.24 | 6.7 | 0.104 | 0.2643 | 0.0 |
| 81 | 2.26 | 6.7 | 0.128 | 0.2593 | 0.0 |
| 82 | 2.28 | 6.7 | 0.109 | 0.2570 | 0.0 |
| 83 | 2.29 | 6.7 | 0.121 | 0.2619 | 0.0 |
| 84 | 2.31 | 6.7 | 0.128 | 0.2672 | 0.0 |
| 85 | 2.33 | 6.7 | 0.134 | 0.2656 | 0.0 |
| 86 | 2.35 | 6.7 | 0.141 | 0.2746 | 0.0 |
| 87 | 2.37 | 6.7 | 0.124 | 0.2803 | 0.0 |
| 88 | 2.39 | 6.7 | 0.119 | 0.2774 | 0.0 |
| 89 | 2.41 | 6.7 | 0.114 | 0.2793 | 0.0 |
| 90 | 2.43 | 6.7 | 0.122 | 0.2729 | 0.0 |
| 91 | 2.45 | 6.7 | 0.122 | 0.2806 | 0.0 |
| 92 | 2.47 | 6.7 | 0.116 | 0.2830 | 0.0 |
| 93 | 2.49 | 6.7 | 0.113 | 0.2799 | 0.0 |
| 94 | 2.51 | 6.7 | 0.125 | 0.2787 | 0.0 |
| 95 | 2.52 | 6.7 | 0.117 | 0.2794 | 0.0 |
| 96 | 2.54 | 6.7 | 0.130 | 0.2784 | 0.0 |
| 97 | 2.56 | 6.7 | 0.116 | 0.2793 | 0.0 |
| 98 | 2.59 | 6.7 | 0.139 | 0.2850 | 0.0 |
| 99 | 2.61 | 6.7 | 0.117 | 0.2987 | 0.0 |
| 100 | 2.62 | 6.7 | 0.139 | 0.2985 | 0.0 |
| 101 | 2.65 | 6.7 | 0.133 | 0.3008 | 0.0 |
| 102 | 2.67 | 6.7 | 0.136 | 0.3118 | 0.0 |
| 103 | 2.70 | 6.7 | 0.131 | 0.3202 | 0.0 |
| 104 | 2.72 | 6.7 | 0.140 | 0.3091 | 0.0 |
| 105 | 2.75 | 6.7 | 0.123 | 0.3114 | 0.0 |
| 106 | 2.78 | 6.7 | 0.151 | 0.3103 | 0.0 |
| 107 | 2.80 | 6.7 | 0.124 | 0.3288 | 0.0 |
| 108 | 2.83 | 6.7 | 0.106 | 0.3430 | 0.0 |
| 109 | 2.84 | 6.7 | 0.111 | 0.3522 | 0.0 |
| 110 | 2.87 | 6.7 | 0.107 | 0.3344 | 0.0 |
| 111 | 2.89 | 6.7 | 0.165 | 0.3469 | 0.0 |
| 112 | 2.92 | 6.6 | 0.116 | 0.3674 | 0.0 |
| 113 | 2.95 | 6.6 | 0.135 | 0.3616 | 0.0 |
| 114 | 2.97 | 6.6 | 0.126 | 0.3538 | 0.0 |
| 115 | 3.01 | 6.6 | 0.152 | 0.3491 | 0.0 |
| 116 | 3.03 | 6.6 | 0.145 | 0.3712 | 0.0 |
| 117 | 3.06 | 6.6 | 0.125 | 0.3468 | 0.0 |
| 118 | 3.08 | 6.6 | 0.125 | 0.3492 | 0.0 |
| 119 | 3.10 | 6.6 | 0.137 | 0.3460 | 0.0 |
| 120 | 3.13 | 6.6 | 0.117 | 0.3622 | 0.0 |
| 121 | 3.15 | 6.6 | 0.126 | 0.3603 | 0.0 |
| 122 | 3.18 | 6.6 | 0.150 | 0.3499 | 0.0 |
| 123 | 3.20 | 6.6 | 0.104 | 0.3624 | 0.0 |
| 124 | 3.22 | 6.6 | 0.108 | 0.3578 | 0.0 |
| 125 | 3.24 | 6.6 | 0.120 | 0.3685 | 0.0 |
| 126 | 3.26 | 6.6 | 0.142 | 0.3707 | 0.0 |
| 127 | 3.29 | 6.6 | 0.128 | 0.3765 | 0.0 |
| 128 | 3.31 | 6.6 | 0.117 | 0.3808 | 0.0 |
| 129 | 3.33 | 6.6 | 0.106 | 0.3992 | 0.0 |
| 130 | 3.35 | 6.6 | 0.105 | 0.4009 | 0.0 |
| 131 | 3.37 | 6.6 | 0.123 | 0.3929 | 0.0 |
| 132 | 3.39 | 6.6 | 0.122 | 0.3861 | 0.0 |
| 133 | 3.41 | 6.6 | 0.106 | 0.3921 | 0.0 |
| 134 | 3.44 | 6.6 | 0.127 | 0.3833 | 0.0 |
| 135 | 3.46 | 6.6 | 0.104 | 0.3879 | 0.0 |
| 136 | 3.48 | 6.6 | 0.092 | 0.3822 | 0.0 |
| 137 | 3.50 | 6.6 | 0.112 | 0.3877 | 0.0 |
| 138 | 3.53 | 6.6 | 0.116 | 0.3853 | 0.0 |
| 139 | 3.55 | 6.6 | 0.119 | 0.3973 | 0.0 |
| 140 | 3.58 | 6.6 | 0.106 | 0.3965 | 0.0 |
| 141 | 3.60 | 6.6 | 0.112 | 0.3866 | 0.0 |
| 142 | 3.62 | 6.6 | 0.123 | 0.4014 | 0.0 |
| 143 | 3.65 | 6.6 | 0.114 | 0.3923 | 0.0 |
| 144 | 3.67 | 6.6 | 0.122 | 0.3911 | 0.0 |
| 145 | 3.70 | 6.6 | 0.120 | 0.3866 | 0.0 |
| 146 | 3.73 | 6.6 | 0.124 | 0.4011 | 0.0 |
| 147 | 3.75 | 6.6 | 0.115 | 0.3769 | 0.0 |
| 148 | 3.78 | 6.6 | 0.123 | 0.3858 | 0.0 |
| 149 | 3.80 | 6.6 | 0.106 | 0.3968 | 0.0 |
| 150 | 3.82 | 6.6 | 0.113 | 0.3985 | 0.0 |
| 151 | 3.84 | 6.6 | 0.128 | 0.4037 | 0.0 |
| 152 | 3.86 | 6.6 | 0.107 | 0.4122 | 0.0 |
| 153 | 3.90 | 6.6 | 0.117 | 0.4018 | 0.0 |
| 154 | 3.93 | 6.6 | 0.126 | 0.4323 | 0.0 |
| 155 | 3.96 | 6.5 | 0.135 | 0.4391 | 0.0 |
| 156 | 3.99 | 6.5 | 0.124 | 0.4237 | 0.0 |
| 157 | 4.03 | 6.5 | 0.162 | 0.4157 | 0.0 |
| 158 | 4.07 | 6.5 | 0.180 | 0.3975 | 0.0 |
| 159 | 4.10 | 6.5 | 0.149 | 0.3956 | 0.0 |
| 160 | 4.13 | 6.5 | 0.162 | 0.3956 | 0.0 |
| 161 | 4.18 | 6.5 | 0.132 | 0.3581 | 0.0 |
| 162 | 4.22 | 6.5 | 0.141 | 0.3217 | 0.0 |
| 163 | 4.26 | 6.5 | 0.137 | 0.3233 | 0.0 |
| 164 | 4.30 | 6.5 | 0.148 | 0.3432 | 0.0 |
| 165 | 4.33 | 6.5 | 0.141 | 0.3596 | 0.0 |
| 166 | 4.38 | 6.5 | 0.187 | 0.3608 | 0.0 |
| 167 | 4.43 | 6.5 | 0.189 | 0.3771 | 0.0 |
| 168 | 4.49 | 6.5 | 0.109 | 0.3862 | 0.0 |
| 169 | 4.55 | 6.5 | 0.291 | 0.3663 | 0.1 |
| 170 | 4.64 | 6.5 | 0.151 | 0.3336 | 0.0 |
| 171 | 4.70 | 6.5 | 0.106 | 0.3293 | 0.0 |
| 172 | 4.76 | 6.5 | 0.210 | 0.3501 | 0.1 |
| 173 | 4.80 | 6.4 | 0.181 | 0.3348 | 0.0 |
| 174 | 4.86 | 6.4 | 0.254 | 0.3010 | 0.1 |
| 175 | 4.94 | 6.4 | 0.195 | 0.2984 | 0.1 |
| 176 | 5.03 | 6.4 | 0.313 | 0.2749 | 0.2 |
| 177 | 5.12 | 6.4 | 0.265 | 0.2396 | 0.1 |
| 178 | 5.64 | 6.3 | 0.078 | 0.2715 | 0.0 |
| 179 | 5.75 | 6.3 | 0.140 | 0.3893 | 0.0 |
| 180 | 5.84 | 6.3 | 0.088 | 0.5293 | 0.0 |
| 181 | 6.20 | 6.2 | 0.172 | 0.7833 | 0.0 |
| 182 | 6.81 | 6.1 | 0.072 | 0.5643 | 0.0 |
| 183 | 8.18 | 5.9 | 0.099 | 0.4076 | 0.0 |
| 184 | 9.55 | 5.6 | 0.130 | 0.4242 | 0.0 |
| 185 | 10.47 | 5.4 | 0.073 | 0.6261 | 0.0 |
| 186 | 11.81 | 5.1 | 0.379 | 0.4109 | 0.2 |
| 187 | 12.19 | 5.0 | 0.303 | 0.3334 | 0.1 |
| 188 | 14.11 | 4.5 | 0.431 | 0.2212 | 0.3 |
| 189 | 14.35 | 4.4 | 0.384 | 0.2321 | 0.3 |
| 190 | 14.52 | 4.4 | 0.493 | 0.2503 | 0.3 |
| 191 | 16.37 | 3.9 | 0.224 | 0.5160 | 0.0 |
| 192 | 16.74 | 3.8 | 0.117 | 0.4914 | 0.0 |

The heat capacity comes to 1.26 MJ/(m³ K), and the last column to 0.0265 W/(m K). The mean mode moves at 0.15 km/s and has a width of 0.29 THz, against a mean spacing between branches of 16.79/192 = 0.087 THz. Weighted by the particle conductivity, the median speed is 1.20 km/s, the median lifetime 3.9 ps and the median mean free path 4.0 nm.

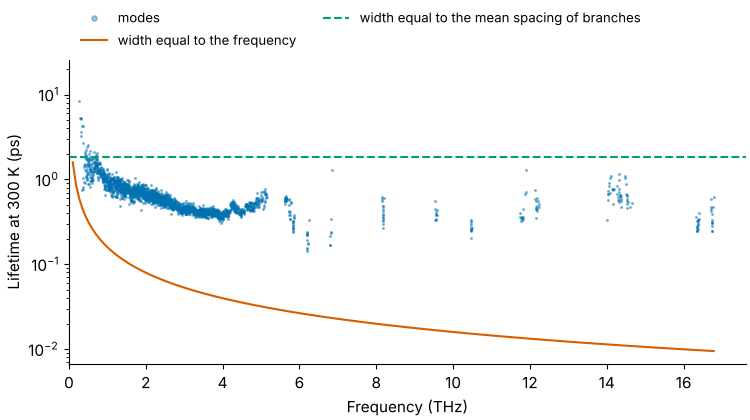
The lifetimes at 300 K of 2,500 modes of ordering F1-1, picked at random from the mesh's distinct wave vectors. Modes below the dashed line overlap their neighbours, as do some above it where branches crowd. Below the solid line a mode would hardly oscillate, and none of those drawn lies there.

#### The conductivity

Conductivities are in W/(m K). x, y and z are the Cartesian axes in which the conventional cell's unit vectors are a = (1.000, 0.000, 0.000), b = (−0.429, 0.903, 0.000), c = (−0.191, −0.283, 0.940).

| T (K) | xx | yy | zz | yz | xz | xy | Mean as particles | Mean between branches | Mean in total | Width ÷ frequency, capped at 100%, mean by heat capacity |
| --- | --- | --- | --- | --- | --- | --- | --- | --- | --- | --- |
| 50 | 0.264 | 0.275 | 0.293 | 0.031 | −0.002 | 0.005 | 0.163 | 0.114 | 0.277 | 2.0% |
| 100 | 0.238 | 0.250 | 0.257 | 0.020 | −0.001 | 0.001 | 0.077 | 0.171 | 0.248 | 4.1% |
| 150 | 0.233 | 0.244 | 0.249 | 0.017 | −0.001 | 0.000 | 0.051 | 0.190 | 0.242 | 6.0% |
| 200 | 0.230 | 0.241 | 0.244 | 0.015 | −0.001 | −0.001 | 0.039 | 0.199 | 0.238 | 8.0% |
| 300 | 0.226 | 0.237 | 0.237 | 0.012 | −0.002 | −0.001 | 0.027 | 0.207 | 0.233 | 11.8% |
| 400 | 0.224 | 0.234 | 0.233 | 0.010 | −0.002 | −0.001 | 0.020 | 0.210 | 0.230 | 15.7% |
| 500 | 0.222 | 0.231 | 0.229 | 0.009 | −0.002 | −0.001 | 0.016 | 0.211 | 0.227 | 19.5% |
| 600 | 0.220 | 0.229 | 0.225 | 0.008 | −0.003 | −0.001 | 0.014 | 0.211 | 0.225 | 23.4% |
| 750 | 0.217 | 0.225 | 0.221 | 0.006 | −0.003 | −0.001 | 0.011 | 0.210 | 0.221 | 29.2% |
| 900 | 0.214 | 0.222 | 0.216 | 0.005 | −0.004 | −0.002 | 0.009 | 0.208 | 0.217 | 35.0% |

At 300 K the principal values are 0.225, 0.226 and 0.249, and the terms between branches give 89% of the mean. From 300 to 600 K the mean goes as T to the power −0.06, where particles with a classical heat capacity would give −1. The value at 50 K hangs on few modes, and is the least sure.

With the heat capacity C, the mean conductivity gives the diffusivity κ/C, which sets how fast a change of temperature spreads, and the effusivity √(κC), which sets how much heat a surface takes up.

| T (K) | κ (W/(m K)) | C (MJ/(m³ K)) | Diffusivity (mm²/s) | Effusivity (W √s/(m² K)) |
| --- | --- | --- | --- | --- |
| 100 | 0.248 | 1.07 | 0.232 | 520 |
| 300 | 0.233 | 1.26 | 0.186 | 540 |
| 600 | 0.225 | 1.29 | 0.174 | 540 |

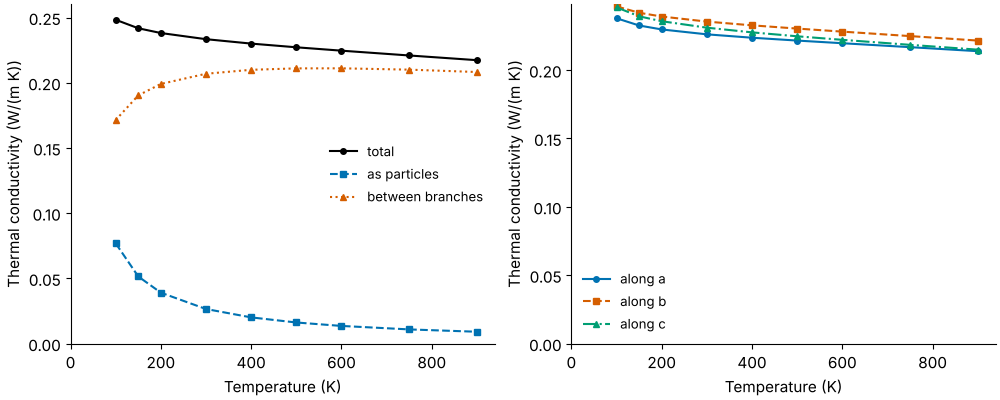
The lattice's thermal conductivity of ordering F1-1, from the first run (on a mesh, with Lorentzian lines), as the mean over directions with its two parts (left), and in total along the conventional cell's axes (right).

#### Which phonons carry it

| Frequency (THz) | Particle conductivity at 300 K (mW/(m K)) |
| --- | --- |
| 0.00 to 0.84 | 19.4 |
| 0.84 to 1.68 | 2.2 |
| 1.68 to 2.52 | 1.2 |
| 2.52 to 3.36 | 0.8 |
| 3.36 to 4.20 | 0.6 |
| 4.20 to 5.04 | 0.8 |
| 5.04 to 5.88 | 0.2 |
| 5.88 to 6.72 | 0.0 |
| 6.72 to 7.55 | 0.0 |
| 7.55 to 8.39 | 0.0 |
| 8.39 to 9.23 | 0.0 |
| 9.23 to 10.07 | 0.0 |
| 10.07 to 10.91 | 0.0 |
| 10.91 to 11.75 | 0.0 |
| 11.75 to 12.59 | 0.3 |
| 12.59 to 13.43 | 0.0 |
| 13.43 to 14.27 | 0.3 |
| 14.27 to 15.11 | 0.6 |
| 15.11 to 15.95 | 0.0 |
| 15.95 to 16.79 | 0.0 |

| Mean free path up to (nm) | Share of the particle conductivity |
| --- | --- |
| 0.060 | 1.9% |
| 0.12 | 9.6% |
| 0.24 | 18.9% |
| 0.48 | 28.0% |
| 0.96 | 37.3% |
| 1.9 | 44.0% |
| 3.9 | 49.1% |
| 7.7 | 72.5% |

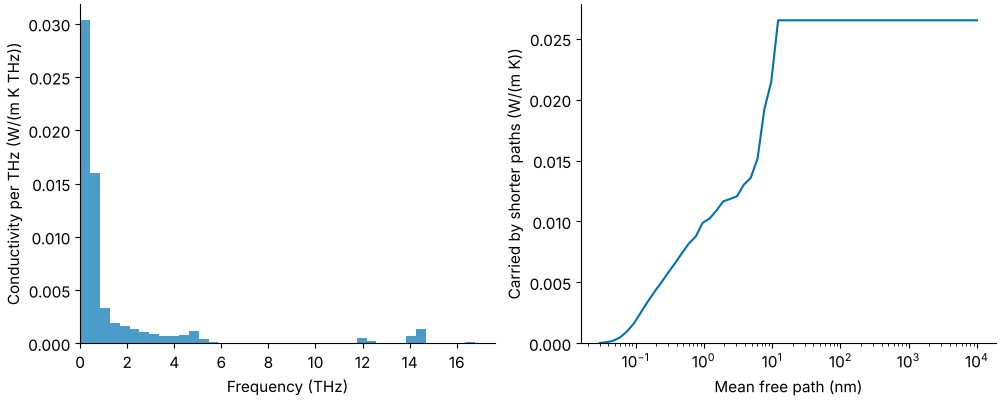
Which phonons of ordering F1-1 carry the particle part of the conductivity at 300 K, by frequency (left) and accumulated over mean free path (right). Half of it comes from under 0.5 THz, and half from paths shorter than 4.0 nm.

Walls a distance L apart add a rate of about v/L to each mode. This is the mean conductivity with them, taking the terms between branches as unchanged, beside that of an isotopically pure crystal.

| T (K) | Large crystal | L = 10 nm | L = 30 nm | L = 100 nm | L = 1,000 nm | No isotopes |
| --- | --- | --- | --- | --- | --- | --- |
| 100 | 0.248 | 0.212 | 0.226 | 0.239 | 0.247 | 0.249 |
| 300 | 0.233 | 0.226 | 0.230 | 0.232 | 0.233 | 0.234 |
| 600 | 0.225 | 0.222 | 0.224 | 0.224 | 0.225 | 0.225 |

#### Convergence

At 300 K, as means over directions in W/(m K):

| Run | Wave vectors | Range of the constants (Å) | As particles | Between branches | Total |
| --- | --- | --- | --- | --- | --- |
| Main | 48 | 6.89 | 0.027 | 0.207 | 0.233 |
| Coarser mesh | 18 | 6.89 | 0.016 | 0.207 | 0.223 |
| Coarser mesh and shorter range | 18 | 5.66 | 0.017 | 0.207 | 0.224 |

The bar below also uses the test against r²SCAN+rVV10 that was made for the thermal expansion, in which the potential's harmonic forces were 0.97 times DFT's, and its anharmonic ones 0.98 times.

The runs' differences give an error bar on the mean at 300 K. Where the finer mesh gives more, what a mesh misses is taken to go as its spacing. The particle part goes as the harmonic constants to the power 3.5, over the square of the cubic ones, and the coherence roughly as the root of the harmonic ones. Scaling each set to match DFT's forces gives the last two rows.

| Source | Arithmetic | Change (W/(m K)) |
| --- | --- | --- |
| Mesh, carried on to an endless one | (0.233 − 0.223)/(∛(48/18) − 1) | 0.026 |
| Range of the constants | 0.224 − 0.223 | 0.001 |
| The potential against DFT, in the particle part | 0.027 × (0.98²/0.97^3.5 − 1) | 0.002 |
| The potential against DFT, in the coherence | 0.207 × (1/√0.97 − 1) | 0.003 |

The root of the sum of their squares is 0.026 W/(m K).

A finite mesh misses the longest sound waves, and relaxation times treat collisions that keep the crystal momentum as if they resisted the flow. Both tend to make the value too low, and leaving out four-phonon scattering and defects makes it too high.

### Ordering F1-40

The structure (64 atoms in the primitive cell) is at rest in the potential, and its harmonic constants come from a supercell of 1344 atoms.

#### How anharmonic it is

Six supercells were drawn at each temperature from the harmonic phonons' own distribution of displacements, with zero-point motion and without modes under 0.3 THz. The measure is the rms of the force that the harmonic constants miss, over the rms of the whole force. The test's supercell is smaller than the phonons', and has harmonic constants of its own. Perturbation theory is taken here to be rough where that passes 0.4.

| T (K) | All atoms | O | Pb | K | Br | Ca |
| --- | --- | --- | --- | --- | --- | --- |
| 100 | 0.225 | 0.180 | 0.239 | 0.258 | 0.236 | 0.220 |
| 300 | 0.384 | 0.265 | 0.330 | 0.433 | 0.415 | 0.587 |
| 600 | 0.655 | 0.357 | 0.688 | 0.633 | 0.688 | 0.448 |

#### Third-order force constants

Each atom of the primitive cell was moved by ±0.03 Å along each axis, together with each atom within 6.86 Å of it, in a supercell of 192 atoms. That took 102,384 supercells. From the force F on a third atom, Φ = −[F(+,+) − F(+,−) − F(−,+) + F(−,−)]/(4h²), where h is the step. The constants were kept for the 59,968 ordered sets of three atoms, the first in the primitive cell, that all lie within that range of one another. They should not depend on the order of the three, and averaging over the orders changed them by 2.22%. They should also sum to zero over any one atom, since moving the whole crystal costs nothing. The cut-off breaks that rule slightly, and restoring it changed them by 1.32%.

#### Widths

A mode decays into two others, or merges with one, at a rate given by the golden rule, and its width is that rate over 2π. The sum runs over a mesh of 60 wave vectors, of which 31 are distinct, with tetrahedra for the conservation of energy. Natural isotopes add a width that doesn't depend on temperature. Widths here are full widths in THz, and a lifetime is τ = 1/(2π × width). These are the optical modes at Γ. The rule fails for a mode that is wider than its frequency, and overstates the isotopes' width in a flat branch. No separate long-range electric term is added to the phonons, so the splitting of longitudinal from transverse optical modes is missing at Γ and rough near it.

| Mode | THz | Width at 100 K | 300 K | 600 K | From isotopes | Lifetime at 300 K (ps) |
| --- | --- | --- | --- | --- | --- | --- |
| 4 | 0.50 | 0.0352 | 0.1110 | 0.2232 | 0.0000 | 1.43 |
| 5 | 0.55 | 0.0294 | 0.0928 | 0.1864 | 0.0000 | 1.72 |
| 6 | 0.71 | 0.0233 | 0.0744 | 0.1498 | 0.0000 | 2.14 |
| 7 | 0.73 | 0.0295 | 0.0963 | 0.1946 | 0.0000 | 1.65 |
| 8 | 0.75 | 0.0406 | 0.1293 | 0.2602 | 0.0000 | 1.23 |
| 9 | 0.78 | 0.0285 | 0.0901 | 0.1811 | 0.0000 | 1.77 |
| 10 | 0.82 | 0.0304 | 0.0964 | 0.1939 | 0.0001 | 1.65 |
| 11 | 0.86 | 0.0245 | 0.0778 | 0.1565 | 0.0000 | 2.04 |
| 12 | 0.90 | 0.0451 | 0.1447 | 0.2914 | 0.0001 | 1.10 |
| 13 | 0.93 | 0.0353 | 0.1125 | 0.2263 | 0.0001 | 1.41 |
| 14 | 0.96 | 0.0378 | 0.1195 | 0.2401 | 0.0000 | 1.33 |
| 15 | 1.02 | 0.0356 | 0.1140 | 0.2294 | 0.0000 | 1.40 |
| 16 | 1.04 | 0.0513 | 0.1628 | 0.3274 | 0.0001 | 0.977 |
| 17 | 1.06 | 0.0438 | 0.1391 | 0.2797 | 0.0001 | 1.14 |
| 18 | 1.07 | 0.0519 | 0.1649 | 0.3317 | 0.0001 | 0.964 |
| 19 | 1.10 | 0.0475 | 0.1508 | 0.3032 | 0.0001 | 1.06 |
| 20 | 1.12 | 0.0366 | 0.1159 | 0.2330 | 0.0001 | 1.37 |
| 21 | 1.15 | 0.0418 | 0.1328 | 0.2670 | 0.0001 | 1.20 |
| 22 | 1.16 | 0.0388 | 0.1232 | 0.2478 | 0.0001 | 1.29 |
| 23 | 1.17 | 0.0454 | 0.1439 | 0.2893 | 0.0001 | 1.11 |
| 24 | 1.19 | 0.0425 | 0.1347 | 0.2708 | 0.0002 | 1.18 |
| 25 | 1.21 | 0.0522 | 0.1661 | 0.3342 | 0.0001 | 0.957 |
| 26 | 1.24 | 0.0598 | 0.1898 | 0.3818 | 0.0002 | 0.837 |
| 27 | 1.25 | 0.0568 | 0.1801 | 0.3623 | 0.0001 | 0.883 |
| 28 | 1.27 | 0.0570 | 0.1803 | 0.3624 | 0.0001 | 0.882 |
| 29 | 1.31 | 0.0400 | 0.1272 | 0.2559 | 0.0002 | 1.25 |
| 30 | 1.33 | 0.0416 | 0.1320 | 0.2653 | 0.0002 | 1.20 |
| 31 | 1.34 | 0.0474 | 0.1509 | 0.3037 | 0.0001 | 1.05 |
| 32 | 1.34 | 0.0388 | 0.1239 | 0.2494 | 0.0002 | 1.28 |
| 33 | 1.37 | 0.0480 | 0.1522 | 0.3061 | 0.0002 | 1.04 |
| 34 | 1.39 | 0.0495 | 0.1570 | 0.3156 | 0.0002 | 1.01 |
| 35 | 1.40 | 0.0530 | 0.1685 | 0.3390 | 0.0002 | 0.944 |
| 36 | 1.42 | 0.0506 | 0.1604 | 0.3225 | 0.0001 | 0.992 |
| 37 | 1.46 | 0.0490 | 0.1548 | 0.3113 | 0.0001 | 1.03 |
| 38 | 1.49 | 0.0442 | 0.1401 | 0.2817 | 0.0003 | 1.13 |
| 39 | 1.50 | 0.0635 | 0.2012 | 0.4046 | 0.0002 | 0.790 |
| 40 | 1.51 | 0.0616 | 0.1949 | 0.3920 | 0.0002 | 0.816 |
| 41 | 1.53 | 0.0525 | 0.1665 | 0.3349 | 0.0003 | 0.954 |
| 42 | 1.56 | 0.0530 | 0.1683 | 0.3385 | 0.0002 | 0.944 |
| 43 | 1.58 | 0.0571 | 0.1816 | 0.3654 | 0.0003 | 0.875 |
| 44 | 1.59 | 0.0582 | 0.1836 | 0.3690 | 0.0003 | 0.865 |
| 45 | 1.61 | 0.0568 | 0.1786 | 0.3590 | 0.0001 | 0.890 |
| 46 | 1.62 | 0.0627 | 0.1991 | 0.4005 | 0.0004 | 0.798 |
| 47 | 1.65 | 0.0572 | 0.1815 | 0.3651 | 0.0002 | 0.876 |
| 48 | 1.68 | 0.0537 | 0.1699 | 0.3417 | 0.0003 | 0.935 |
| 49 | 1.71 | 0.0555 | 0.1745 | 0.3506 | 0.0001 | 0.912 |
| 50 | 1.73 | 0.0616 | 0.1933 | 0.3882 | 0.0002 | 0.823 |
| 51 | 1.74 | 0.0539 | 0.1699 | 0.3414 | 0.0003 | 0.935 |
| 52 | 1.76 | 0.0674 | 0.2109 | 0.4236 | 0.0005 | 0.753 |
| 53 | 1.76 | 0.0493 | 0.1538 | 0.3087 | 0.0002 | 1.03 |
| 54 | 1.78 | 0.0509 | 0.1590 | 0.3192 | 0.0002 | 1.000 |
| 55 | 1.82 | 0.0515 | 0.1610 | 0.3233 | 0.0003 | 0.987 |
| 56 | 1.82 | 0.0640 | 0.2008 | 0.4034 | 0.0008 | 0.790 |
| 57 | 1.83 | 0.0650 | 0.2026 | 0.4069 | 0.0002 | 0.785 |
| 58 | 1.86 | 0.0512 | 0.1606 | 0.3227 | 0.0007 | 0.986 |
| 59 | 1.87 | 0.0635 | 0.1967 | 0.3948 | 0.0004 | 0.807 |
| 60 | 1.87 | 0.0526 | 0.1640 | 0.3294 | 0.0005 | 0.967 |
| 61 | 1.89 | 0.0589 | 0.1839 | 0.3692 | 0.0004 | 0.864 |
| 62 | 1.92 | 0.0723 | 0.2241 | 0.4498 | 0.0003 | 0.709 |
| 63 | 1.94 | 0.0544 | 0.1691 | 0.3394 | 0.0003 | 0.940 |
| 64 | 1.95 | 0.0609 | 0.1889 | 0.3790 | 0.0004 | 0.841 |
| 65 | 1.98 | 0.0659 | 0.2040 | 0.4093 | 0.0004 | 0.779 |
| 66 | 1.99 | 0.0803 | 0.2494 | 0.5005 | 0.0005 | 0.637 |
| 67 | 2.01 | 0.0556 | 0.1735 | 0.3485 | 0.0008 | 0.913 |
| 68 | 2.02 | 0.0466 | 0.1453 | 0.2919 | 0.0004 | 1.09 |
| 69 | 2.05 | 0.0694 | 0.2160 | 0.4337 | 0.0007 | 0.734 |
| 70 | 2.07 | 0.0538 | 0.1675 | 0.3362 | 0.0010 | 0.945 |
| 71 | 2.08 | 0.0682 | 0.2116 | 0.4248 | 0.0004 | 0.751 |
| 72 | 2.10 | 0.0574 | 0.1775 | 0.3562 | 0.0006 | 0.894 |
| 73 | 2.11 | 0.0695 | 0.2153 | 0.4320 | 0.0005 | 0.738 |
| 74 | 2.11 | 0.0663 | 0.2052 | 0.4117 | 0.0005 | 0.774 |
| 75 | 2.13 | 0.0698 | 0.2160 | 0.4333 | 0.0006 | 0.735 |
| 76 | 2.16 | 0.0756 | 0.2319 | 0.4649 | 0.0009 | 0.684 |
| 77 | 2.17 | 0.0655 | 0.2025 | 0.4062 | 0.0003 | 0.785 |
| 78 | 2.20 | 0.0752 | 0.2327 | 0.4670 | 0.0006 | 0.682 |
| 79 | 2.22 | 0.0594 | 0.1846 | 0.3706 | 0.0004 | 0.860 |
| 80 | 2.24 | 0.0707 | 0.2188 | 0.4391 | 0.0005 | 0.726 |
| 81 | 2.26 | 0.1034 | 0.3166 | 0.6349 | 0.0004 | 0.502 |
| 82 | 2.29 | 0.0685 | 0.2111 | 0.4235 | 0.0005 | 0.752 |
| 83 | 2.31 | 0.1018 | 0.3121 | 0.6257 | 0.0008 | 0.509 |
| 84 | 2.36 | 0.0720 | 0.2214 | 0.4440 | 0.0009 | 0.716 |
| 85 | 2.37 | 0.0792 | 0.2461 | 0.4952 | 0.0005 | 0.645 |
| 86 | 2.38 | 0.0880 | 0.2697 | 0.5411 | 0.0008 | 0.588 |
| 87 | 2.41 | 0.0764 | 0.2342 | 0.4696 | 0.0008 | 0.677 |
| 88 | 2.42 | 0.0731 | 0.2231 | 0.4470 | 0.0005 | 0.712 |
| 89 | 2.44 | 0.0941 | 0.2877 | 0.5766 | 0.0012 | 0.551 |
| 90 | 2.44 | 0.1014 | 0.3083 | 0.6177 | 0.0005 | 0.515 |
| 91 | 2.46 | 0.0815 | 0.2492 | 0.4996 | 0.0005 | 0.637 |
| 92 | 2.49 | 0.0971 | 0.2980 | 0.5982 | 0.0008 | 0.533 |
| 93 | 2.51 | 0.0712 | 0.2171 | 0.4352 | 0.0010 | 0.730 |
| 94 | 2.51 | 0.0855 | 0.2617 | 0.5247 | 0.0006 | 0.607 |
| 95 | 2.54 | 0.0710 | 0.2170 | 0.4350 | 0.0005 | 0.732 |
| 96 | 2.54 | 0.0938 | 0.2865 | 0.5741 | 0.0010 | 0.554 |
| 97 | 2.57 | 0.0904 | 0.2745 | 0.5497 | 0.0016 | 0.577 |
| 98 | 2.58 | 0.0838 | 0.2569 | 0.5150 | 0.0004 | 0.619 |
| 99 | 2.61 | 0.1129 | 0.3467 | 0.6953 | 0.0010 | 0.458 |
| 100 | 2.66 | 0.0785 | 0.2385 | 0.4777 | 0.0007 | 0.665 |
| 101 | 2.66 | 0.0946 | 0.2866 | 0.5740 | 0.0007 | 0.554 |
| 102 | 2.69 | 0.1131 | 0.3425 | 0.6860 | 0.0006 | 0.464 |
| 103 | 2.73 | 0.1189 | 0.3571 | 0.7145 | 0.0008 | 0.445 |
| 104 | 2.73 | 0.1007 | 0.3070 | 0.6154 | 0.0003 | 0.518 |
| 105 | 2.75 | 0.1175 | 0.3537 | 0.7079 | 0.0011 | 0.449 |
| 106 | 2.77 | 0.1234 | 0.3751 | 0.7520 | 0.0014 | 0.423 |
| 107 | 2.82 | 0.1125 | 0.3371 | 0.6744 | 0.0010 | 0.471 |
| 108 | 2.83 | 0.0979 | 0.2962 | 0.5931 | 0.0007 | 0.536 |
| 109 | 2.85 | 0.1018 | 0.3087 | 0.6183 | 0.0007 | 0.514 |
| 110 | 2.88 | 0.1031 | 0.3119 | 0.6245 | 0.0024 | 0.506 |
| 111 | 2.92 | 0.1160 | 0.3526 | 0.7076 | 0.0011 | 0.450 |
| 112 | 2.94 | 0.1151 | 0.3492 | 0.7004 | 0.0014 | 0.454 |
| 113 | 2.96 | 0.1083 | 0.3256 | 0.6518 | 0.0015 | 0.487 |
| 114 | 2.99 | 0.1147 | 0.3439 | 0.6880 | 0.0010 | 0.461 |
| 115 | 3.00 | 0.1031 | 0.3103 | 0.6214 | 0.0006 | 0.512 |
| 116 | 3.01 | 0.1256 | 0.3769 | 0.7545 | 0.0015 | 0.421 |
| 117 | 3.03 | 0.1063 | 0.3201 | 0.6409 | 0.0017 | 0.495 |
| 118 | 3.06 | 0.1105 | 0.3312 | 0.6626 | 0.0017 | 0.478 |
| 119 | 3.08 | 0.1148 | 0.3462 | 0.6943 | 0.0018 | 0.457 |
| 120 | 3.10 | 0.1073 | 0.3204 | 0.6407 | 0.0012 | 0.495 |
| 121 | 3.11 | 0.1138 | 0.3413 | 0.6828 | 0.0000 | 0.466 |
| 122 | 3.14 | 0.0970 | 0.2909 | 0.5820 | 0.0010 | 0.545 |
| 123 | 3.16 | 0.1083 | 0.3242 | 0.6487 | 0.0016 | 0.488 |
| 124 | 3.19 | 0.1428 | 0.4234 | 0.8460 | 0.0015 | 0.375 |
| 125 | 3.21 | 0.1159 | 0.3446 | 0.6888 | 0.0015 | 0.460 |
| 126 | 3.23 | 0.0992 | 0.2952 | 0.5902 | 0.0018 | 0.536 |
| 127 | 3.25 | 0.1094 | 0.3244 | 0.6484 | 0.0013 | 0.489 |
| 128 | 3.26 | 0.1023 | 0.3043 | 0.6084 | 0.0016 | 0.520 |
| 129 | 3.29 | 0.0995 | 0.2957 | 0.5915 | 0.0017 | 0.535 |
| 130 | 3.30 | 0.1078 | 0.3212 | 0.6424 | 0.0010 | 0.494 |
| 131 | 3.32 | 0.1118 | 0.3303 | 0.6598 | 0.0014 | 0.480 |
| 132 | 3.35 | 0.1280 | 0.3769 | 0.7527 | 0.0008 | 0.421 |
| 133 | 3.38 | 0.1362 | 0.4018 | 0.8025 | 0.0022 | 0.394 |
| 134 | 3.39 | 0.1034 | 0.3099 | 0.6205 | 0.0020 | 0.510 |
| 135 | 3.40 | 0.1019 | 0.2991 | 0.5971 | 0.0016 | 0.529 |
| 136 | 3.45 | 0.0928 | 0.2747 | 0.5489 | 0.0007 | 0.578 |
| 137 | 3.47 | 0.1274 | 0.3757 | 0.7504 | 0.0022 | 0.421 |
| 138 | 3.47 | 0.1056 | 0.3138 | 0.6272 | 0.0008 | 0.506 |
| 139 | 3.55 | 0.1206 | 0.3566 | 0.7124 | 0.0080 | 0.437 |
| 140 | 3.56 | 0.1308 | 0.3842 | 0.7671 | 0.0019 | 0.412 |
| 141 | 3.57 | 0.1256 | 0.3661 | 0.7303 | 0.0025 | 0.432 |
| 142 | 3.60 | 0.1116 | 0.3299 | 0.6591 | 0.0018 | 0.480 |
| 143 | 3.62 | 0.1108 | 0.3252 | 0.6491 | 0.0057 | 0.481 |
| 144 | 3.72 | 0.1088 | 0.3246 | 0.6496 | 0.0025 | 0.487 |
| 145 | 3.73 | 0.1109 | 0.3255 | 0.6497 | 0.0016 | 0.487 |
| 146 | 3.75 | 0.1409 | 0.4088 | 0.8151 | 0.0024 | 0.387 |
| 147 | 3.79 | 0.1173 | 0.3482 | 0.6963 | 0.0022 | 0.454 |
| 148 | 3.79 | 0.1297 | 0.3764 | 0.7504 | 0.0028 | 0.420 |
| 149 | 3.82 | 0.1124 | 0.3292 | 0.6572 | 0.0046 | 0.477 |
| 150 | 3.88 | 0.1373 | 0.3964 | 0.7899 | 0.0038 | 0.398 |
| 151 | 3.89 | 0.1059 | 0.3100 | 0.6187 | 0.0034 | 0.508 |
| 152 | 3.90 | 0.1167 | 0.3400 | 0.6782 | 0.0025 | 0.465 |
| 153 | 3.91 | 0.1123 | 0.3270 | 0.6522 | 0.0054 | 0.479 |
| 154 | 3.96 | 0.1063 | 0.3109 | 0.6205 | 0.0021 | 0.509 |
| 155 | 4.01 | 0.1038 | 0.3004 | 0.5989 | 0.0024 | 0.526 |
| 156 | 4.04 | 0.1297 | 0.3730 | 0.7431 | 0.0033 | 0.423 |
| 157 | 4.05 | 0.1021 | 0.2957 | 0.5895 | 0.0048 | 0.530 |
| 158 | 4.08 | 0.1225 | 0.3525 | 0.7022 | 0.0059 | 0.444 |
| 159 | 4.14 | 0.1065 | 0.3077 | 0.6132 | 0.0029 | 0.512 |
| 160 | 4.16 | 0.1016 | 0.2936 | 0.5852 | 0.0064 | 0.531 |
| 161 | 4.21 | 0.1231 | 0.3534 | 0.7041 | 0.0032 | 0.446 |
| 162 | 4.22 | 0.1289 | 0.3691 | 0.7350 | 0.0118 | 0.418 |
| 163 | 4.28 | 0.1076 | 0.3066 | 0.6102 | 0.0000 | 0.519 |
| 164 | 4.33 | 0.1204 | 0.3434 | 0.6834 | 0.0000 | 0.464 |
| 165 | 4.39 | 0.1032 | 0.2940 | 0.5851 | 0.0065 | 0.530 |
| 166 | 4.45 | 0.0969 | 0.2771 | 0.5516 | 0.0011 | 0.572 |
| 167 | 4.51 | 0.1025 | 0.2917 | 0.5803 | 0.0036 | 0.539 |
| 168 | 4.56 | 0.0899 | 0.2564 | 0.5104 | 0.0012 | 0.618 |
| 169 | 4.60 | 0.1467 | 0.4152 | 0.8256 | 0.0035 | 0.380 |
| 170 | 4.63 | 0.1057 | 0.2987 | 0.5939 | 0.0055 | 0.523 |
| 171 | 4.69 | 0.1024 | 0.2884 | 0.5733 | 0.0063 | 0.540 |
| 172 | 4.73 | 0.0886 | 0.2509 | 0.4990 | 0.0091 | 0.612 |
| 173 | 4.81 | 0.0979 | 0.2758 | 0.5482 | 0.0007 | 0.576 |
| 174 | 4.86 | 0.0917 | 0.2569 | 0.5104 | 0.0063 | 0.605 |
| 175 | 4.95 | 0.1179 | 0.3296 | 0.6546 | 0.0018 | 0.480 |
| 176 | 5.05 | 0.1300 | 0.3624 | 0.7196 | 0.0124 | 0.425 |
| 177 | 5.12 | 0.1249 | 0.3450 | 0.6843 | 0.0000 | 0.461 |
| 178 | 5.35 | 0.1073 | 0.2958 | 0.5866 | 0.0347 | 0.482 |
| 179 | 5.80 | 0.1225 | 0.3380 | 0.6705 | 0.0000 | 0.471 |
| 180 | 7.04 | 0.0691 | 0.2045 | 0.4092 | 0.0441 | 0.640 |
| 181 | 7.08 | 0.0865 | 0.2450 | 0.4876 | 0.0877 | 0.478 |
| 182 | 7.41 | 0.0454 | 0.1155 | 0.2269 | 0.0000 | 1.38 |
| 183 | 7.80 | 0.1601 | 0.4324 | 0.8557 | 0.0040 | 0.365 |
| 184 | 7.92 | 0.1501 | 0.4143 | 0.8229 | 0.0627 | 0.334 |
| 185 | 10.42 | 0.0995 | 0.3078 | 0.6242 | 0.0000 | 0.517 |
| 186 | 10.58 | 0.0522 | 0.1905 | 0.3942 | 0.0000 | 0.836 |
| 187 | 13.21 | 0.0977 | 0.2974 | 0.6018 | 0.0000 | 0.535 |
| 188 | 13.47 | 0.0785 | 0.2335 | 0.4712 | 0.0054 | 0.666 |
| 189 | 13.55 | 0.1016 | 0.3108 | 0.6297 | 0.0006 | 0.511 |
| 190 | 13.66 | 0.0956 | 0.2423 | 0.4769 | 0.0038 | 0.647 |
| 191 | 15.85 | 0.1297 | 0.2925 | 0.5597 | 0.0000 | 0.544 |
| 192 | 15.97 | 0.1639 | 0.3659 | 0.6989 | 0.0219 | 0.410 |

Over the whole mesh at 300 K, with the branches numbered by frequency and the means weighted by heat capacity:

| Branch | Mean THz | Heat capacity (kJ/(m³ K)) | Mean speed (km/s) | Mean width (THz) | Particle conductivity (mW/(m K)) |
| --- | --- | --- | --- | --- | --- |
| 1 | 0.42 | 6.7 | 0.786 | 0.0445 | 11.3 |
| 2 | 0.47 | 6.7 | 0.758 | 0.0506 | 10.9 |
| 3 | 0.54 | 6.7 | 0.528 | 0.0667 | 3.8 |
| 4 | 0.58 | 6.9 | 0.465 | 0.0722 | 2.1 |
| 5 | 0.63 | 6.9 | 0.373 | 0.0788 | 0.9 |
| 6 | 0.67 | 6.9 | 0.360 | 0.0775 | 0.9 |
| 7 | 0.72 | 6.9 | 0.316 | 0.0858 | 0.5 |
| 8 | 0.76 | 6.9 | 0.256 | 0.0915 | 0.4 |
| 9 | 0.80 | 6.9 | 0.254 | 0.0946 | 0.4 |
| 10 | 0.83 | 6.9 | 0.241 | 0.0989 | 0.3 |
| 11 | 0.86 | 6.9 | 0.227 | 0.0989 | 0.2 |
| 12 | 0.89 | 6.8 | 0.222 | 0.1072 | 0.2 |
| 13 | 0.92 | 6.8 | 0.187 | 0.1130 | 0.1 |
| 14 | 0.95 | 6.8 | 0.199 | 0.1100 | 0.2 |
| 15 | 0.98 | 6.8 | 0.190 | 0.1168 | 0.1 |
| 16 | 1.00 | 6.8 | 0.182 | 0.1236 | 0.1 |
| 17 | 1.03 | 6.8 | 0.157 | 0.1273 | 0.1 |
| 18 | 1.05 | 6.8 | 0.153 | 0.1296 | 0.1 |
| 19 | 1.08 | 6.8 | 0.137 | 0.1312 | 0.1 |
| 20 | 1.11 | 6.8 | 0.145 | 0.1445 | 0.1 |
| 21 | 1.13 | 6.8 | 0.152 | 0.1483 | 0.1 |
| 22 | 1.16 | 6.8 | 0.144 | 0.1427 | 0.1 |
| 23 | 1.18 | 6.8 | 0.157 | 0.1482 | 0.1 |
| 24 | 1.20 | 6.8 | 0.134 | 0.1482 | 0.1 |
| 25 | 1.22 | 6.8 | 0.131 | 0.1462 | 0.1 |
| 26 | 1.24 | 6.8 | 0.135 | 0.1495 | 0.1 |
| 27 | 1.26 | 6.8 | 0.139 | 0.1476 | 0.1 |
| 28 | 1.28 | 6.8 | 0.157 | 0.1525 | 0.1 |
| 29 | 1.31 | 6.8 | 0.155 | 0.1483 | 0.1 |
| 30 | 1.33 | 6.8 | 0.151 | 0.1523 | 0.1 |
| 31 | 1.34 | 6.8 | 0.150 | 0.1515 | 0.1 |
| 32 | 1.36 | 6.8 | 0.141 | 0.1535 | 0.1 |
| 33 | 1.38 | 6.8 | 0.130 | 0.1573 | 0.0 |
| 34 | 1.40 | 6.8 | 0.140 | 0.1574 | 0.1 |
| 35 | 1.42 | 6.8 | 0.127 | 0.1589 | 0.0 |
| 36 | 1.43 | 6.8 | 0.160 | 0.1600 | 0.1 |
| 37 | 1.46 | 6.8 | 0.158 | 0.1636 | 0.1 |
| 38 | 1.48 | 6.8 | 0.164 | 0.1600 | 0.1 |
| 39 | 1.50 | 6.8 | 0.144 | 0.1661 | 0.1 |
| 40 | 1.52 | 6.8 | 0.155 | 0.1672 | 0.1 |
| 41 | 1.54 | 6.8 | 0.136 | 0.1674 | 0.0 |
| 42 | 1.56 | 6.8 | 0.140 | 0.1720 | 0.0 |
| 43 | 1.58 | 6.8 | 0.123 | 0.1770 | 0.0 |
| 44 | 1.60 | 6.8 | 0.147 | 0.1723 | 0.1 |
| 45 | 1.62 | 6.8 | 0.149 | 0.1742 | 0.1 |
| 46 | 1.64 | 6.8 | 0.159 | 0.1796 | 0.1 |
| 47 | 1.66 | 6.8 | 0.149 | 0.1827 | 0.1 |
| 48 | 1.68 | 6.8 | 0.141 | 0.1815 | 0.0 |
| 49 | 1.70 | 6.8 | 0.142 | 0.1852 | 0.0 |
| 50 | 1.72 | 6.8 | 0.141 | 0.1879 | 0.0 |
| 51 | 1.74 | 6.8 | 0.131 | 0.1817 | 0.0 |
| 52 | 1.75 | 6.8 | 0.133 | 0.1836 | 0.0 |
| 53 | 1.77 | 6.8 | 0.152 | 0.1838 | 0.1 |
| 54 | 1.79 | 6.8 | 0.142 | 0.1925 | 0.0 |
| 55 | 1.81 | 6.8 | 0.139 | 0.1942 | 0.0 |
| 56 | 1.83 | 6.8 | 0.137 | 0.2006 | 0.0 |
| 57 | 1.84 | 6.8 | 0.144 | 0.1933 | 0.1 |
| 58 | 1.86 | 6.8 | 0.108 | 0.1974 | 0.0 |
| 59 | 1.87 | 6.8 | 0.133 | 0.1924 | 0.0 |
| 60 | 1.89 | 6.8 | 0.144 | 0.1938 | 0.0 |
| 61 | 1.91 | 6.8 | 0.161 | 0.1928 | 0.1 |
| 62 | 1.93 | 6.8 | 0.140 | 0.1972 | 0.0 |
| 63 | 1.95 | 6.8 | 0.130 | 0.1969 | 0.0 |
| 64 | 1.97 | 6.8 | 0.153 | 0.1986 | 0.1 |
| 65 | 1.99 | 6.8 | 0.137 | 0.1904 | 0.0 |
| 66 | 2.00 | 6.8 | 0.129 | 0.1960 | 0.0 |
| 67 | 2.01 | 6.8 | 0.165 | 0.1941 | 0.1 |
| 68 | 2.03 | 6.8 | 0.143 | 0.1940 | 0.0 |
| 69 | 2.05 | 6.8 | 0.167 | 0.2000 | 0.1 |
| 70 | 2.07 | 6.8 | 0.163 | 0.1990 | 0.1 |
| 71 | 2.09 | 6.8 | 0.136 | 0.2079 | 0.0 |
| 72 | 2.11 | 6.8 | 0.138 | 0.2089 | 0.0 |
| 73 | 2.13 | 6.8 | 0.141 | 0.2114 | 0.0 |
| 74 | 2.14 | 6.8 | 0.127 | 0.2142 | 0.0 |
| 75 | 2.16 | 6.8 | 0.152 | 0.2146 | 0.0 |
| 76 | 2.18 | 6.8 | 0.125 | 0.2205 | 0.0 |
| 77 | 2.20 | 6.8 | 0.163 | 0.2226 | 0.1 |
| 78 | 2.21 | 6.8 | 0.137 | 0.2216 | 0.0 |
| 79 | 2.23 | 6.8 | 0.121 | 0.2314 | 0.0 |
| 80 | 2.25 | 6.8 | 0.145 | 0.2337 | 0.0 |
| 81 | 2.28 | 6.8 | 0.150 | 0.2461 | 0.0 |
| 82 | 2.30 | 6.8 | 0.140 | 0.2512 | 0.0 |
| 83 | 2.32 | 6.8 | 0.146 | 0.2607 | 0.0 |
| 84 | 2.34 | 6.8 | 0.152 | 0.2522 | 0.0 |
| 85 | 2.36 | 6.8 | 0.127 | 0.2439 | 0.0 |
| 86 | 2.37 | 6.8 | 0.145 | 0.2421 | 0.0 |
| 87 | 2.40 | 6.8 | 0.162 | 0.2394 | 0.0 |
| 88 | 2.42 | 6.8 | 0.138 | 0.2466 | 0.0 |
| 89 | 2.43 | 6.8 | 0.153 | 0.2490 | 0.0 |
| 90 | 2.45 | 6.8 | 0.151 | 0.2458 | 0.0 |
| 91 | 2.47 | 6.8 | 0.131 | 0.2509 | 0.0 |
| 92 | 2.49 | 6.8 | 0.133 | 0.2570 | 0.0 |
| 93 | 2.51 | 6.8 | 0.143 | 0.2597 | 0.0 |
| 94 | 2.53 | 6.8 | 0.139 | 0.2601 | 0.0 |
| 95 | 2.55 | 6.8 | 0.142 | 0.2690 | 0.0 |
| 96 | 2.57 | 6.8 | 0.150 | 0.2774 | 0.0 |
| 97 | 2.59 | 6.8 | 0.138 | 0.2841 | 0.0 |
| 98 | 2.61 | 6.8 | 0.153 | 0.2952 | 0.0 |
| 99 | 2.63 | 6.8 | 0.130 | 0.2931 | 0.0 |
| 100 | 2.65 | 6.8 | 0.123 | 0.2990 | 0.0 |
| 101 | 2.67 | 6.8 | 0.146 | 0.3025 | 0.0 |
| 102 | 2.70 | 6.8 | 0.157 | 0.3223 | 0.0 |
| 103 | 2.72 | 6.8 | 0.147 | 0.3294 | 0.0 |
| 104 | 2.75 | 6.8 | 0.119 | 0.3307 | 0.0 |
| 105 | 2.77 | 6.8 | 0.125 | 0.3359 | 0.0 |
| 106 | 2.79 | 6.7 | 0.119 | 0.3270 | 0.0 |
| 107 | 2.82 | 6.7 | 0.128 | 0.3233 | 0.0 |
| 108 | 2.84 | 6.7 | 0.129 | 0.3279 | 0.0 |
| 109 | 2.86 | 6.7 | 0.137 | 0.3245 | 0.0 |
| 110 | 2.88 | 6.7 | 0.137 | 0.3246 | 0.0 |
| 111 | 2.90 | 6.7 | 0.130 | 0.3238 | 0.0 |
| 112 | 2.93 | 6.7 | 0.138 | 0.3249 | 0.0 |
| 113 | 2.95 | 6.7 | 0.124 | 0.3196 | 0.0 |
| 114 | 2.96 | 6.7 | 0.146 | 0.3179 | 0.0 |
| 115 | 2.98 | 6.7 | 0.132 | 0.3213 | 0.0 |
| 116 | 3.01 | 6.7 | 0.129 | 0.3083 | 0.0 |
| 117 | 3.03 | 6.7 | 0.109 | 0.3216 | 0.0 |
| 118 | 3.06 | 6.7 | 0.111 | 0.3197 | 0.0 |
| 119 | 3.08 | 6.7 | 0.139 | 0.3319 | 0.0 |
| 120 | 3.10 | 6.7 | 0.109 | 0.3215 | 0.0 |
| 121 | 3.12 | 6.7 | 0.121 | 0.3209 | 0.0 |
| 122 | 3.14 | 6.7 | 0.135 | 0.3269 | 0.0 |
| 123 | 3.16 | 6.7 | 0.136 | 0.3257 | 0.0 |
| 124 | 3.18 | 6.7 | 0.148 | 0.3329 | 0.0 |
| 125 | 3.21 | 6.7 | 0.135 | 0.3349 | 0.0 |
| 126 | 3.23 | 6.7 | 0.127 | 0.3343 | 0.0 |
| 127 | 3.25 | 6.7 | 0.133 | 0.3214 | 0.0 |
| 128 | 3.27 | 6.7 | 0.113 | 0.3321 | 0.0 |
| 129 | 3.29 | 6.7 | 0.125 | 0.3513 | 0.0 |
| 130 | 3.32 | 6.7 | 0.131 | 0.3472 | 0.0 |
| 131 | 3.34 | 6.7 | 0.116 | 0.3606 | 0.0 |
| 132 | 3.36 | 6.7 | 0.146 | 0.3676 | 0.0 |
| 133 | 3.38 | 6.7 | 0.115 | 0.3639 | 0.0 |
| 134 | 3.41 | 6.7 | 0.130 | 0.3512 | 0.0 |
| 135 | 3.43 | 6.7 | 0.136 | 0.3392 | 0.0 |
| 136 | 3.46 | 6.7 | 0.165 | 0.3248 | 0.0 |
| 137 | 3.49 | 6.7 | 0.154 | 0.3339 | 0.0 |
| 138 | 3.51 | 6.7 | 0.120 | 0.3473 | 0.0 |
| 139 | 3.55 | 6.7 | 0.125 | 0.3637 | 0.0 |
| 140 | 3.57 | 6.7 | 0.098 | 0.3534 | 0.0 |
| 141 | 3.59 | 6.7 | 0.120 | 0.3425 | 0.0 |
| 142 | 3.62 | 6.7 | 0.132 | 0.3499 | 0.0 |
| 143 | 3.64 | 6.7 | 0.130 | 0.3516 | 0.0 |
| 144 | 3.68 | 6.7 | 0.164 | 0.3240 | 0.0 |
| 145 | 3.72 | 6.7 | 0.135 | 0.3451 | 0.0 |
| 146 | 3.74 | 6.7 | 0.143 | 0.3473 | 0.0 |
| 147 | 3.78 | 6.7 | 0.151 | 0.3364 | 0.0 |
| 148 | 3.81 | 6.7 | 0.142 | 0.3367 | 0.0 |
| 149 | 3.84 | 6.7 | 0.142 | 0.3460 | 0.0 |
| 150 | 3.86 | 6.6 | 0.130 | 0.3484 | 0.0 |
| 151 | 3.89 | 6.6 | 0.196 | 0.3348 | 0.1 |
| 152 | 3.92 | 6.6 | 0.133 | 0.3452 | 0.0 |
| 153 | 3.95 | 6.6 | 0.154 | 0.3427 | 0.0 |
| 154 | 3.98 | 6.6 | 0.123 | 0.3390 | 0.0 |
| 155 | 4.02 | 6.6 | 0.156 | 0.3287 | 0.0 |
| 156 | 4.04 | 6.6 | 0.146 | 0.3343 | 0.0 |
| 157 | 4.07 | 6.6 | 0.142 | 0.3420 | 0.0 |
| 158 | 4.09 | 6.6 | 0.136 | 0.3306 | 0.0 |
| 159 | 4.12 | 6.6 | 0.123 | 0.3201 | 0.0 |
| 160 | 4.16 | 6.6 | 0.134 | 0.3388 | 0.0 |
| 161 | 4.22 | 6.6 | 0.158 | 0.3518 | 0.0 |
| 162 | 4.26 | 6.6 | 0.162 | 0.3430 | 0.0 |
| 163 | 4.31 | 6.6 | 0.161 | 0.3269 | 0.0 |
| 164 | 4.39 | 6.6 | 0.187 | 0.3341 | 0.0 |
| 165 | 4.42 | 6.6 | 0.161 | 0.3176 | 0.0 |
| 166 | 4.47 | 6.6 | 0.126 | 0.2979 | 0.0 |
| 167 | 4.50 | 6.6 | 0.157 | 0.3085 | 0.0 |
| 168 | 4.59 | 6.6 | 0.188 | 0.3117 | 0.1 |
| 169 | 4.65 | 6.6 | 0.175 | 0.3241 | 0.0 |
| 170 | 4.69 | 6.5 | 0.243 | 0.3180 | 0.1 |
| 171 | 4.74 | 6.5 | 0.254 | 0.3367 | 0.1 |
| 172 | 4.77 | 6.5 | 0.210 | 0.3175 | 0.1 |
| 173 | 4.85 | 6.5 | 0.161 | 0.3015 | 0.0 |
| 174 | 4.91 | 6.5 | 0.254 | 0.3245 | 0.1 |
| 175 | 5.00 | 6.5 | 0.329 | 0.2993 | 0.2 |
| 176 | 5.08 | 6.5 | 0.157 | 0.3413 | 0.0 |
| 177 | 5.19 | 6.5 | 0.388 | 0.4009 | 0.2 |
| 178 | 5.37 | 6.5 | 0.311 | 0.3235 | 0.1 |
| 179 | 5.84 | 6.4 | 0.217 | 0.4435 | 0.0 |
| 180 | 7.05 | 6.2 | 0.028 | 0.3469 | 0.0 |
| 181 | 7.09 | 6.2 | 0.034 | 0.3145 | 0.0 |
| 182 | 7.44 | 6.1 | 0.120 | 0.4516 | 0.0 |
| 183 | 7.82 | 6.0 | 0.100 | 0.3895 | 0.0 |
| 184 | 7.93 | 6.0 | 0.108 | 0.4554 | 0.0 |
| 185 | 10.43 | 5.5 | 0.066 | 0.4422 | 0.0 |
| 186 | 10.59 | 5.4 | 0.063 | 0.4016 | 0.0 |
| 187 | 13.35 | 4.8 | 0.838 | 0.2282 | 1.1 |
| 188 | 13.51 | 4.7 | 0.284 | 0.3279 | 0.1 |
| 189 | 13.62 | 4.7 | 0.624 | 0.2797 | 0.6 |
| 190 | 13.80 | 4.6 | 1.074 | 0.2669 | 1.4 |
| 191 | 15.88 | 4.1 | 0.150 | 0.4165 | 0.0 |
| 192 | 16.00 | 4.1 | 0.154 | 0.4255 | 0.0 |

The heat capacity comes to 1.28 MJ/(m³ K), and the last column to 0.0427 W/(m K). The mean mode moves at 0.17 km/s and has a width of 0.25 THz, against a mean spacing between branches of 16.05/192 = 0.084 THz. Weighted by the particle conductivity, the median speed is 1.15 km/s, the median lifetime 4.0 ps and the median mean free path 4.2 nm.

#### The conductivity

Conductivities are in W/(m K). x, y and z are the Cartesian axes in which the conventional cell's unit vectors are a = (1.000, 0.002, 0.002), b = (−0.435, 0.900, −0.005), c = (−0.210, −0.259, 0.943).

| T (K) | xx | yy | zz | yz | xz | xy | Mean as particles | Mean between branches | Mean in total | Width ÷ frequency, capped at 100%, mean by heat capacity |
| --- | --- | --- | --- | --- | --- | --- | --- | --- | --- | --- |
| 50 | 0.423 | 0.356 | 0.377 | 0.025 | 0.013 | 0.007 | 0.271 | 0.115 | 0.385 | 1.6% |
| 100 | 0.318 | 0.283 | 0.297 | 0.021 | 0.009 | −0.009 | 0.122 | 0.177 | 0.299 | 3.3% |
| 150 | 0.292 | 0.268 | 0.279 | 0.019 | 0.007 | −0.012 | 0.082 | 0.198 | 0.280 | 5.0% |
| 200 | 0.279 | 0.260 | 0.269 | 0.018 | 0.005 | −0.014 | 0.062 | 0.207 | 0.270 | 6.6% |
| 300 | 0.264 | 0.251 | 0.257 | 0.016 | 0.003 | −0.015 | 0.043 | 0.215 | 0.257 | 9.8% |
| 400 | 0.255 | 0.244 | 0.249 | 0.015 | 0.002 | −0.015 | 0.032 | 0.217 | 0.249 | 13.0% |
| 500 | 0.248 | 0.239 | 0.243 | 0.015 | 0.000 | −0.015 | 0.026 | 0.217 | 0.243 | 16.2% |
| 600 | 0.243 | 0.235 | 0.238 | 0.014 | −0.001 | −0.015 | 0.022 | 0.216 | 0.238 | 19.5% |
| 750 | 0.236 | 0.229 | 0.231 | 0.013 | −0.002 | −0.014 | 0.018 | 0.214 | 0.232 | 24.3% |
| 900 | 0.230 | 0.224 | 0.225 | 0.013 | −0.004 | −0.014 | 0.015 | 0.212 | 0.226 | 29.2% |

At 300 K the principal values are 0.232, 0.264 and 0.277, and the terms between branches give 83% of the mean. From 300 to 600 K the mean goes as T to the power −0.11, where particles with a classical heat capacity would give −1. The value at 50 K hangs on few modes, and is the least sure.

With the heat capacity C, the mean conductivity gives the diffusivity κ/C, which sets how fast a change of temperature spreads, and the effusivity √(κC), which sets how much heat a surface takes up.

| T (K) | κ (W/(m K)) | C (MJ/(m³ K)) | Diffusivity (mm²/s) | Effusivity (W √s/(m² K)) |
| --- | --- | --- | --- | --- |
| 100 | 0.299 | 1.08 | 0.277 | 570 |
| 300 | 0.257 | 1.28 | 0.202 | 570 |
| 600 | 0.238 | 1.31 | 0.183 | 560 |

#### Which phonons carry it

| Frequency (THz) | Particle conductivity at 300 K (mW/(m K)) |
| --- | --- |
| 0.00 to 0.80 | 31.1 |
| 0.80 to 1.61 | 3.1 |
| 1.61 to 2.41 | 2.0 |
| 2.41 to 3.21 | 1.0 |
| 3.21 to 4.01 | 0.7 |
| 4.01 to 4.82 | 0.8 |
| 4.82 to 5.62 | 0.7 |
| 5.62 to 6.42 | 0.0 |
| 6.42 to 7.22 | 0.0 |
| 7.22 to 8.03 | 0.0 |
| 8.03 to 8.83 | 0.0 |
| 8.83 to 9.63 | 0.0 |
| 9.63 to 10.43 | 0.0 |
| 10.43 to 11.24 | 0.0 |
| 11.24 to 12.04 | 0.0 |
| 12.04 to 12.84 | 0.0 |
| 12.84 to 13.64 | 1.5 |
| 13.64 to 14.45 | 1.7 |
| 14.45 to 15.25 | 0.0 |
| 15.25 to 16.05 | 0.0 |

| Mean free path up to (nm) | Share of the particle conductivity |
| --- | --- |
| 0.060 | 0.9% |
| 0.12 | 5.7% |
| 0.24 | 14.0% |
| 0.48 | 19.9% |
| 0.96 | 27.9% |
| 1.9 | 36.4% |
| 3.9 | 45.6% |
| 7.7 | 58.9% |
| 15 | 95.2% |

Walls a distance L apart add a rate of about v/L to each mode. This is the mean conductivity with them, taking the terms between branches as unchanged, beside that of an isotopically pure crystal.

| T (K) | Large crystal | L = 10 nm | L = 30 nm | L = 100 nm | L = 1,000 nm | No isotopes |
| --- | --- | --- | --- | --- | --- | --- |
| 100 | 0.299 | 0.234 | 0.257 | 0.280 | 0.297 | 0.300 |
| 300 | 0.257 | 0.244 | 0.251 | 0.255 | 0.257 | 0.258 |
| 600 | 0.238 | 0.234 | 0.236 | 0.238 | 0.238 | 0.238 |

#### Convergence

At 300 K, as means over directions in W/(m K):

| Run | Wave vectors | Range of the constants (Å) | As particles | Between branches | Total |
| --- | --- | --- | --- | --- | --- |
| Main | 60 | 6.86 | 0.043 | 0.215 | 0.257 |
| Coarser mesh | 18 | 6.86 | 0.029 | 0.216 | 0.245 |
| Coarser mesh and shorter range | 18 | 5.62 | 0.031 | 0.216 | 0.247 |

The bar below also uses the test against r²SCAN+rVV10 that was made for the thermal expansion, in which the potential's harmonic forces were 0.97 times DFT's, and its anharmonic ones 0.98 times.

The runs' differences give an error bar on the mean at 300 K. Where the finer mesh gives more, what a mesh misses is taken to go as its spacing. The particle part goes as the harmonic constants to the power 3.5, over the square of the cubic ones, and the coherence roughly as the root of the harmonic ones. Scaling each set to match DFT's forces gives the last two rows.

| Source | Arithmetic | Change (W/(m K)) |
| --- | --- | --- |
| Mesh, carried on to an endless one | (0.257 − 0.245)/(∛(60/18) − 1) | 0.024 |
| Range of the constants | 0.247 − 0.245 | 0.002 |
| The potential against DFT, in the particle part | 0.043 × (0.98²/0.97^3.5 − 1) | 0.003 |
| The potential against DFT, in the coherence | 0.215 × (1/√0.97 − 1) | 0.003 |

The root of the sum of their squares is 0.024 W/(m K).

A finite mesh misses the longest sound waves, and relaxation times treat collisions that keep the crystal momentum as if they resisted the flow. Both tend to make the value too low, and leaving out four-phonon scattering and defects makes it too high.

### The polymorph's values

| T (K) | Mean over directions (W/(m K)) | Share from coherence between branches | Spread among orderings |
| --- | --- | --- | --- |
| 100 | 0.260 | 66% | 0.022 |
| 200 | 0.245 | 82% | 0.013 |
| 300 | 0.239 | 87% | 0.010 |
| 600 | 0.228 | 93% | 0.0058 |
| 900 | 0.219 | 95% | 0.0038 |

At 300 K the mean is 0.24 ± 0.03 W/(m K). That bar is the mean's alone, and covers the mesh and the range of the third-order constants, and the potential's difference from DFT. It doesn't cover the harmonic supercell's size, four-phonon scattering, the shift of frequencies with temperature or defects, which may matter more.

At 300 K ordering F1-1 conducts 0.226, 0.235 and 0.231 W/(m K) along its conventional axes a, b and c. Half of its particle part comes from mean free paths under 4.0 nm, and grains of 30 nm would bring the average over the orderings down to 0.235 W/(m K).

The error bar is the weighted mean of the orderings' own, which are 0.026 for ordering F1-1 and 0.024 for ordering F1-40. In ordering F1-1 the modes' widths at 300 K average 12% of their frequencies, counting none as over 100%, and modes wider than their frequency hold 0.0% of the heat capacity. The theory takes the widths to be small, so the value is far rougher than its bar. In ordering F1-40 the modes' widths at 300 K average 10% of their frequencies, counting none as over 100%, and modes wider than their frequency hold 0.0% of the heat capacity. The theory takes the widths to be small, so the value is far rougher than its bar. In ordering F1-1 44% of the rms force at 300 K isn't harmonic, so its values at that temperature and above are rough. In ordering F1-40 65% of the rms force at 600 K isn't harmonic, so its values at that temperature and above are rough. For Ca in ordering F1-40 59% of the rms force isn't harmonic at 300 K, so that element's motion is rough from there. No separate long-range electric term is added to the phonons, so the splitting of longitudinal from transverse optical modes is missing at Γ and rough near it. The values are for a perfect crystal, and assume that the phase survives at each temperature.

The terms between branches here have Lorentzian lines, which overstate the pairs of modes that lie far apart in frequency. A rough test took the modes as damped oscillators instead, with 16 wave vectors, a small supercell and the widths found before. At 300 K it lowers the mean conductivity of ordering F1-1 by 6%, or 7% in the worst direction. So the values with Lorentzians are probably too high by about that much, which their bars don't cover.

Further known sources of error: the Lorentzian lines, which overstate the terms between branches.

## Local structure and the atoms' vibrations of polymorph F1

The phonons here are calculated in the learned interatomic potential that was used for the structure search.

Total scattering and X-ray absorption fine structure see distances between atoms, blurred by vibration. Neighbours tend to move together, so the blur is less than their separate motions would give. For two atoms joined by the unit vector d, the mean square relative displacement is σ² = d·U₁·d + d·U₂·d − 2⟨(d·u₁)(d·u₂)⟩, where U is an atom's own mean square displacement and the last term is summed over all the phonons with their phases.

Polymorph F1 is an ensemble of orderings. This covers ordering F1-1 (P1, 64 atoms) and ordering F1-40 (P1, 64 atoms), which stand for 77% and 23% of its weight at 300 K, each for itself and for any uncalculated orderings that are assigned to it.

### Ordering F1-1

The phonons are the learned potential's, from a supercell of 1344 atoms and a mesh of 8×8×4 wave vectors. Distances are those of its static structure, with no thermal expansion.

#### Near contacts

Each row is a set of contacts that symmetry makes equal, in the first shell of its two elements. Two elements are listed if their shortest distance is within 1.25 times the larger of their nearest-neighbour distances. A shell ends at the widest gap in their distances that begins within 1.35 times the shortest. σ² is in Å². The last column is the share of the two atoms' separate motion at 300 K that their moving together removes.

| Pair | Length (Å) | In the primitive cell | σ² at 20 K | σ² at 100 K | σ² at 200 K | σ² at 300 K | σ² at 450 K | σ² at 600 K | Correlation |
| --- | --- | --- | --- | --- | --- | --- | --- | --- | --- |
| K–O | 2.860 | 1 | 0.0089 | 0.0136 | 0.0228 | 0.0328 | 0.0483 | 0.0640 | 45% |
| Ca–O | 2.259 | 1 | 0.0039 | 0.0041 | 0.0048 | 0.0060 | 0.0081 | 0.0103 | 83% |
| Br–O | 3.217 | 1 | 0.0054 | 0.0083 | 0.0137 | 0.0194 | 0.0284 | 0.0374 | 78% |
| Br–O | 3.248 | 1 | 0.0056 | 0.0082 | 0.0133 | 0.0189 | 0.0276 | 0.0365 | 73% |
| Br–O | 3.329 | 1 | 0.0056 | 0.0085 | 0.0138 | 0.0197 | 0.0288 | 0.0380 | 70% |
| Br–O | 3.333 | 1 | 0.0055 | 0.0088 | 0.0146 | 0.0209 | 0.0306 | 0.0404 | 71% |
| Br–O | 3.367 | 1 | 0.0050 | 0.0066 | 0.0101 | 0.0140 | 0.0202 | 0.0266 | 65% |
| Br–O | 3.408 | 1 | 0.0051 | 0.0075 | 0.0118 | 0.0166 | 0.0241 | 0.0318 | 60% |
| Br–O | 3.431 | 1 | 0.0071 | 0.0108 | 0.0180 | 0.0258 | 0.0380 | 0.0502 | 75% |
| Br–O | 3.435 | 1 | 0.0052 | 0.0075 | 0.0119 | 0.0167 | 0.0243 | 0.0321 | 61% |
| Br–O | 3.444 | 1 | 0.0075 | 0.0119 | 0.0203 | 0.0292 | 0.0430 | 0.0570 | 80% |
| Br–O | 3.553 | 1 | 0.0062 | 0.0109 | 0.0186 | 0.0268 | 0.0394 | 0.0521 | 50% |
| Br–O | 3.554 | 1 | 0.0073 | 0.0137 | 0.0241 | 0.0351 | 0.0518 | 0.0687 | 47% |
| Br–O | 3.611 | 1 | 0.0061 | 0.0108 | 0.0184 | 0.0266 | 0.0390 | 0.0517 | 49% |
| Br–O | 3.617 | 1 | 0.0059 | 0.0086 | 0.0139 | 0.0197 | 0.0287 | 0.0379 | 55% |
| Br–O | 3.650 | 1 | 0.0060 | 0.0105 | 0.0179 | 0.0258 | 0.0379 | 0.0502 | 51% |
| Br–O | 3.664 | 1 | 0.0065 | 0.0102 | 0.0170 | 0.0243 | 0.0357 | 0.0472 | 52% |
| Br–O | 3.682 | 1 | 0.0055 | 0.0081 | 0.0130 | 0.0184 | 0.0269 | 0.0354 | 51% |
| Br–O | 3.689 | 1 | 0.0090 | 0.0208 | 0.0382 | 0.0561 | 0.0834 | 0.1108 | 34% |
| Br–O | 3.692 | 1 | 0.0058 | 0.0088 | 0.0143 | 0.0204 | 0.0298 | 0.0393 | 55% |
| Br–O | 3.700 | 1 | 0.0057 | 0.0088 | 0.0144 | 0.0204 | 0.0299 | 0.0394 | 54% |
| Br–O | 3.717 | 1 | 0.0088 | 0.0192 | 0.0351 | 0.0515 | 0.0764 | 0.1015 | 47% |
| Br–O | 3.907 | 1 | 0.0082 | 0.0169 | 0.0305 | 0.0447 | 0.0662 | 0.0879 | 37% |
| Br–O | 3.987 | 1 | 0.0072 | 0.0140 | 0.0248 | 0.0361 | 0.0533 | 0.0707 | 36% |
| Br–O | 4.224 | 1 | 0.0115 | 0.0332 | 0.0630 | 0.0934 | 0.1393 | 0.1853 | −3% |
| Br–O | 4.235 | 1 | 0.0090 | 0.0208 | 0.0383 | 0.0564 | 0.0838 | 0.1114 | 18% |
| Pb–O | 2.158 | 1 | 0.0025 | 0.0027 | 0.0031 | 0.0037 | 0.0049 | 0.0062 | 91% |
| Pb–O | 2.166 | 1 | 0.0024 | 0.0026 | 0.0030 | 0.0036 | 0.0048 | 0.0061 | 91% |
| Pb–O | 2.170 | 1 | 0.0025 | 0.0027 | 0.0031 | 0.0038 | 0.0051 | 0.0064 | 91% |
| Pb–O | 2.173 | 1 | 0.0024 | 0.0026 | 0.0031 | 0.0038 | 0.0051 | 0.0065 | 89% |
| Pb–O | 2.179 | 1 | 0.0025 | 0.0027 | 0.0033 | 0.0041 | 0.0054 | 0.0069 | 90% |
| Pb–O | 2.191 | 1 | 0.0026 | 0.0028 | 0.0032 | 0.0040 | 0.0053 | 0.0067 | 90% |
| Pb–O | 2.197 | 1 | 0.0027 | 0.0029 | 0.0035 | 0.0043 | 0.0058 | 0.0074 | 90% |
| Pb–O | 2.260 | 1 | 0.0032 | 0.0036 | 0.0045 | 0.0058 | 0.0080 | 0.0104 | 85% |
| Pb–O | 2.269 | 1 | 0.0032 | 0.0036 | 0.0046 | 0.0059 | 0.0082 | 0.0106 | 87% |
| Pb–O | 2.278 | 1 | 0.0033 | 0.0037 | 0.0047 | 0.0061 | 0.0085 | 0.0110 | 87% |
| Pb–O | 2.346 | 1 | 0.0038 | 0.0047 | 0.0066 | 0.0089 | 0.0127 | 0.0166 | 79% |
| Pb–O | 2.349 | 1 | 0.0038 | 0.0046 | 0.0063 | 0.0085 | 0.0120 | 0.0157 | 78% |
| K–Br | 3.079 | 1 | 0.0043 | 0.0057 | 0.0093 | 0.0134 | 0.0196 | 0.0260 | 80% |
| K–Br | 3.110 | 1 | 0.0048 | 0.0067 | 0.0112 | 0.0162 | 0.0238 | 0.0316 | 75% |
| K–Br | 3.111 | 1 | 0.0045 | 0.0063 | 0.0104 | 0.0150 | 0.0221 | 0.0293 | 75% |
| K–Br | 3.130 | 1 | 0.0047 | 0.0067 | 0.0112 | 0.0162 | 0.0239 | 0.0317 | 76% |
| K–Br | 3.135 | 1 | 0.0046 | 0.0065 | 0.0109 | 0.0157 | 0.0231 | 0.0306 | 70% |
| K–Br | 3.150 | 1 | 0.0048 | 0.0071 | 0.0121 | 0.0175 | 0.0259 | 0.0343 | 73% |
| K–Br | 3.156 | 1 | 0.0048 | 0.0069 | 0.0116 | 0.0168 | 0.0247 | 0.0328 | 72% |
| K–Br | 3.157 | 1 | 0.0049 | 0.0071 | 0.0120 | 0.0174 | 0.0256 | 0.0340 | 70% |
| K–Br | 3.158 | 1 | 0.0050 | 0.0072 | 0.0123 | 0.0178 | 0.0262 | 0.0347 | 74% |
| K–Br | 3.160 | 1 | 0.0048 | 0.0070 | 0.0118 | 0.0171 | 0.0252 | 0.0334 | 76% |
| K–Br | 3.160 | 1 | 0.0048 | 0.0069 | 0.0117 | 0.0170 | 0.0251 | 0.0332 | 68% |
| K–Br | 3.172 | 1 | 0.0049 | 0.0073 | 0.0125 | 0.0181 | 0.0268 | 0.0355 | 71% |
| K–Br | 3.189 | 1 | 0.0052 | 0.0079 | 0.0137 | 0.0199 | 0.0295 | 0.0391 | 67% |
| K–Br | 3.190 | 1 | 0.0052 | 0.0079 | 0.0136 | 0.0197 | 0.0292 | 0.0387 | 74% |
| K–Br | 3.198 | 1 | 0.0051 | 0.0079 | 0.0137 | 0.0199 | 0.0294 | 0.0390 | 62% |
| K–Br | 3.219 | 1 | 0.0055 | 0.0086 | 0.0150 | 0.0218 | 0.0323 | 0.0429 | 59% |
| K–Br | 3.229 | 1 | 0.0054 | 0.0088 | 0.0155 | 0.0226 | 0.0335 | 0.0445 | 68% |
| K–Br | 3.229 | 1 | 0.0053 | 0.0084 | 0.0146 | 0.0213 | 0.0316 | 0.0419 | 64% |
| K–Br | 3.231 | 1 | 0.0058 | 0.0094 | 0.0165 | 0.0242 | 0.0359 | 0.0476 | 65% |
| K–Br | 3.234 | 1 | 0.0056 | 0.0090 | 0.0159 | 0.0232 | 0.0343 | 0.0456 | 66% |
| K–Br | 3.237 | 1 | 0.0056 | 0.0092 | 0.0163 | 0.0238 | 0.0352 | 0.0468 | 66% |
| K–Br | 3.237 | 1 | 0.0057 | 0.0090 | 0.0158 | 0.0231 | 0.0343 | 0.0455 | 65% |
| K–Br | 3.242 | 1 | 0.0055 | 0.0086 | 0.0151 | 0.0220 | 0.0325 | 0.0432 | 64% |
| K–Br | 3.244 | 1 | 0.0056 | 0.0089 | 0.0156 | 0.0227 | 0.0337 | 0.0447 | 62% |
| K–Br | 3.244 | 1 | 0.0059 | 0.0099 | 0.0176 | 0.0258 | 0.0383 | 0.0508 | 69% |
| K–Br | 3.246 | 1 | 0.0057 | 0.0092 | 0.0163 | 0.0238 | 0.0353 | 0.0468 | 63% |
| K–Br | 3.252 | 1 | 0.0055 | 0.0090 | 0.0158 | 0.0230 | 0.0341 | 0.0453 | 60% |
| K–Br | 3.256 | 1 | 0.0056 | 0.0092 | 0.0162 | 0.0237 | 0.0351 | 0.0466 | 54% |
| K–Br | 3.260 | 1 | 0.0054 | 0.0086 | 0.0151 | 0.0220 | 0.0325 | 0.0431 | 55% |
| K–Br | 3.261 | 1 | 0.0062 | 0.0104 | 0.0186 | 0.0273 | 0.0406 | 0.0539 | 76% |
| K–Br | 3.263 | 1 | 0.0064 | 0.0109 | 0.0196 | 0.0288 | 0.0428 | 0.0568 | 62% |
| K–Br | 3.264 | 1 | 0.0060 | 0.0101 | 0.0181 | 0.0265 | 0.0394 | 0.0523 | 69% |
| K–Br | 3.265 | 1 | 0.0060 | 0.0098 | 0.0173 | 0.0254 | 0.0377 | 0.0500 | 59% |
| K–Br | 3.269 | 1 | 0.0059 | 0.0097 | 0.0173 | 0.0253 | 0.0376 | 0.0499 | 63% |
| K–Br | 3.272 | 1 | 0.0056 | 0.0096 | 0.0171 | 0.0250 | 0.0371 | 0.0493 | 60% |
| K–Br | 3.273 | 1 | 0.0065 | 0.0122 | 0.0221 | 0.0326 | 0.0484 | 0.0644 | 64% |
| K–Br | 3.275 | 1 | 0.0061 | 0.0108 | 0.0194 | 0.0284 | 0.0422 | 0.0560 | 65% |
| K–Br | 3.279 | 1 | 0.0067 | 0.0122 | 0.0223 | 0.0328 | 0.0487 | 0.0648 | 63% |
| K–Br | 3.280 | 1 | 0.0062 | 0.0109 | 0.0197 | 0.0289 | 0.0430 | 0.0571 | 60% |
| K–Br | 3.283 | 1 | 0.0060 | 0.0103 | 0.0185 | 0.0271 | 0.0402 | 0.0534 | 62% |
| K–Br | 3.285 | 1 | 0.0064 | 0.0115 | 0.0208 | 0.0306 | 0.0454 | 0.0604 | 64% |
| K–Br | 3.286 | 1 | 0.0063 | 0.0115 | 0.0209 | 0.0307 | 0.0456 | 0.0606 | 56% |
| K–Br | 3.289 | 1 | 0.0062 | 0.0108 | 0.0193 | 0.0283 | 0.0421 | 0.0559 | 56% |
| K–Br | 3.291 | 1 | 0.0061 | 0.0104 | 0.0187 | 0.0274 | 0.0407 | 0.0541 | 63% |
| K–Br | 3.293 | 1 | 0.0060 | 0.0103 | 0.0185 | 0.0271 | 0.0402 | 0.0534 | 51% |
| K–Br | 3.293 | 1 | 0.0062 | 0.0106 | 0.0191 | 0.0280 | 0.0416 | 0.0552 | 59% |
| K–Br | 3.294 | 1 | 0.0065 | 0.0115 | 0.0208 | 0.0306 | 0.0455 | 0.0604 | 53% |
| K–Br | 3.298 | 1 | 0.0064 | 0.0110 | 0.0197 | 0.0290 | 0.0430 | 0.0572 | 55% |
| K–Br | 3.299 | 1 | 0.0063 | 0.0113 | 0.0205 | 0.0301 | 0.0447 | 0.0595 | 64% |
| K–Br | 3.301 | 1 | 0.0065 | 0.0112 | 0.0203 | 0.0298 | 0.0442 | 0.0588 | 57% |
| K–Br | 3.301 | 1 | 0.0068 | 0.0125 | 0.0227 | 0.0335 | 0.0498 | 0.0662 | 64% |
| K–Br | 3.303 | 1 | 0.0061 | 0.0108 | 0.0195 | 0.0286 | 0.0424 | 0.0564 | 53% |
| K–Br | 3.309 | 1 | 0.0061 | 0.0103 | 0.0184 | 0.0269 | 0.0400 | 0.0531 | 52% |
| K–Br | 3.312 | 1 | 0.0069 | 0.0131 | 0.0240 | 0.0353 | 0.0526 | 0.0699 | 64% |
| K–Br | 3.318 | 1 | 0.0067 | 0.0121 | 0.0220 | 0.0323 | 0.0481 | 0.0639 | 55% |
| K–Br | 3.320 | 1 | 0.0071 | 0.0136 | 0.0251 | 0.0370 | 0.0550 | 0.0731 | 62% |
| K–Br | 3.321 | 1 | 0.0068 | 0.0128 | 0.0234 | 0.0344 | 0.0512 | 0.0680 | 52% |
| K–Br | 3.322 | 1 | 0.0068 | 0.0126 | 0.0230 | 0.0338 | 0.0503 | 0.0669 | 56% |
| K–Br | 3.322 | 1 | 0.0072 | 0.0138 | 0.0253 | 0.0374 | 0.0556 | 0.0740 | 72% |
| K–Br | 3.325 | 1 | 0.0066 | 0.0127 | 0.0233 | 0.0343 | 0.0511 | 0.0679 | 56% |
| K–Br | 3.327 | 1 | 0.0064 | 0.0115 | 0.0209 | 0.0307 | 0.0456 | 0.0606 | 48% |
| K–Br | 3.332 | 1 | 0.0065 | 0.0120 | 0.0219 | 0.0322 | 0.0479 | 0.0637 | 49% |
| K–Br | 3.340 | 1 | 0.0066 | 0.0122 | 0.0222 | 0.0327 | 0.0486 | 0.0646 | 51% |
| K–Br | 3.347 | 1 | 0.0071 | 0.0139 | 0.0256 | 0.0378 | 0.0563 | 0.0748 | 49% |
| K–Br | 3.347 | 1 | 0.0070 | 0.0134 | 0.0246 | 0.0363 | 0.0540 | 0.0718 | 42% |
| K–Br | 3.354 | 1 | 0.0064 | 0.0115 | 0.0208 | 0.0305 | 0.0453 | 0.0602 | 47% |
| K–Br | 3.358 | 1 | 0.0066 | 0.0119 | 0.0216 | 0.0317 | 0.0471 | 0.0626 | 49% |
| K–Br | 3.360 | 1 | 0.0064 | 0.0116 | 0.0210 | 0.0308 | 0.0458 | 0.0608 | 42% |
| K–Br | 3.369 | 1 | 0.0078 | 0.0169 | 0.0317 | 0.0469 | 0.0699 | 0.0930 | 47% |
| K–Br | 3.370 | 1 | 0.0070 | 0.0130 | 0.0237 | 0.0349 | 0.0520 | 0.0691 | 45% |
| K–Br | 3.374 | 1 | 0.0072 | 0.0140 | 0.0258 | 0.0381 | 0.0567 | 0.0754 | 46% |
| K–Br | 3.378 | 1 | 0.0073 | 0.0139 | 0.0256 | 0.0377 | 0.0562 | 0.0747 | 45% |
| K–Br | 3.387 | 1 | 0.0072 | 0.0143 | 0.0265 | 0.0391 | 0.0582 | 0.0774 | 46% |
| K–Br | 3.390 | 1 | 0.0076 | 0.0155 | 0.0287 | 0.0424 | 0.0632 | 0.0841 | 53% |
| K–Br | 3.393 | 1 | 0.0075 | 0.0155 | 0.0288 | 0.0425 | 0.0634 | 0.0843 | 42% |
| K–Br | 3.402 | 1 | 0.0069 | 0.0132 | 0.0242 | 0.0356 | 0.0530 | 0.0705 | 39% |
| K–Br | 3.402 | 1 | 0.0085 | 0.0178 | 0.0333 | 0.0494 | 0.0736 | 0.0980 | 47% |
| K–Br | 3.420 | 1 | 0.0086 | 0.0187 | 0.0351 | 0.0520 | 0.0776 | 0.1032 | 35% |
| K–Br | 3.424 | 1 | 0.0077 | 0.0161 | 0.0299 | 0.0442 | 0.0659 | 0.0877 | 37% |
| K–Br | 3.428 | 1 | 0.0083 | 0.0182 | 0.0342 | 0.0507 | 0.0756 | 0.1006 | 35% |
| K–Br | 3.430 | 1 | 0.0076 | 0.0156 | 0.0290 | 0.0429 | 0.0640 | 0.0851 | 32% |
| K–Br | 3.434 | 1 | 0.0080 | 0.0169 | 0.0316 | 0.0467 | 0.0697 | 0.0927 | 45% |
| K–Br | 3.437 | 1 | 0.0073 | 0.0149 | 0.0277 | 0.0409 | 0.0609 | 0.0810 | 35% |
| K–Br | 3.437 | 1 | 0.0082 | 0.0177 | 0.0332 | 0.0491 | 0.0732 | 0.0974 | 35% |
| K–Br | 3.444 | 1 | 0.0074 | 0.0150 | 0.0278 | 0.0411 | 0.0612 | 0.0814 | 39% |
| K–Br | 3.451 | 1 | 0.0086 | 0.0201 | 0.0379 | 0.0563 | 0.0840 | 0.1118 | 28% |
| K–Br | 3.455 | 1 | 0.0074 | 0.0149 | 0.0276 | 0.0408 | 0.0608 | 0.0808 | 36% |
| K–Br | 3.464 | 1 | 0.0087 | 0.0191 | 0.0360 | 0.0534 | 0.0796 | 0.1060 | 41% |
| K–Br | 3.467 | 1 | 0.0098 | 0.0235 | 0.0448 | 0.0666 | 0.0994 | 0.1324 | 45% |
| K–Br | 3.469 | 1 | 0.0089 | 0.0210 | 0.0397 | 0.0590 | 0.0880 | 0.1172 | 29% |
| K–Br | 3.486 | 1 | 0.0090 | 0.0208 | 0.0394 | 0.0585 | 0.0873 | 0.1161 | 31% |
| K–Br | 3.487 | 1 | 0.0079 | 0.0167 | 0.0312 | 0.0462 | 0.0689 | 0.0917 | 27% |
| K–Br | 3.504 | 1 | 0.0105 | 0.0256 | 0.0489 | 0.0728 | 0.1087 | 0.1448 | 27% |
| K–Br | 3.532 | 1 | 0.0118 | 0.0323 | 0.0624 | 0.0929 | 0.1389 | 0.1850 | 29% |
| K–Br | 3.534 | 1 | 0.0096 | 0.0241 | 0.0461 | 0.0685 | 0.1023 | 0.1361 | 25% |
| K–Br | 3.552 | 1 | 0.0102 | 0.0261 | 0.0500 | 0.0743 | 0.1110 | 0.1478 | 21% |
| K–Br | 3.574 | 1 | 0.0122 | 0.0352 | 0.0682 | 0.1016 | 0.1520 | 0.2024 | 18% |
| K–Br | 3.632 | 1 | 0.0105 | 0.0280 | 0.0538 | 0.0800 | 0.1196 | 0.1593 | 9% |
| K–Br | 3.636 | 1 | 0.0151 | 0.0476 | 0.0929 | 0.1388 | 0.2077 | 0.2768 | 0% |
| K–Br | 3.651 | 1 | 0.0130 | 0.0391 | 0.0760 | 0.1134 | 0.1696 | 0.2259 | 8% |
| K–Br | 3.666 | 1 | 0.0114 | 0.0303 | 0.0584 | 0.0869 | 0.1299 | 0.1731 | 6% |
| K–Br | 3.669 | 1 | 0.0157 | 0.0511 | 0.1000 | 0.1494 | 0.2236 | 0.2980 | −17% |
| K–Br | 3.683 | 1 | 0.0136 | 0.0400 | 0.0777 | 0.1159 | 0.1734 | 0.2310 | −4% |
| K–Br | 3.691 | 1 | 0.0131 | 0.0400 | 0.0778 | 0.1160 | 0.1736 | 0.2312 | 5% |
| K–Br | 3.700 | 1 | 0.0104 | 0.0283 | 0.0544 | 0.0810 | 0.1211 | 0.1613 | 3% |
| K–Br | 3.712 | 1 | 0.0167 | 0.0561 | 0.1099 | 0.1642 | 0.2458 | 0.3276 | −23% |
| K–Br | 3.714 | 1 | 0.0148 | 0.0447 | 0.0870 | 0.1299 | 0.1945 | 0.2591 | −4% |
| K–Br | 3.714 | 1 | 0.0184 | 0.0644 | 0.1265 | 0.1892 | 0.2833 | 0.3775 | −5% |
| K–Br | 3.719 | 1 | 0.0143 | 0.0431 | 0.0840 | 0.1253 | 0.1875 | 0.2498 | −5% |
| K–Br | 3.907 | 1 | 0.0107 | 0.0297 | 0.0571 | 0.0851 | 0.1272 | 0.1693 | −12% |
| K–Br | 3.956 | 1 | 0.0157 | 0.0523 | 0.1024 | 0.1530 | 0.2290 | 0.3052 | −9% |
| K–Br | 3.996 | 1 | 0.0106 | 0.0294 | 0.0565 | 0.0842 | 0.1258 | 0.1676 | −5% |
| K–Br | 4.008 | 1 | 0.0134 | 0.0409 | 0.0796 | 0.1188 | 0.1778 | 0.2368 | −10% |
| K–Br | 4.012 | 1 | 0.0129 | 0.0399 | 0.0775 | 0.1157 | 0.1731 | 0.2306 | −16% |
| Ca–Br | 2.880 | 1 | 0.0035 | 0.0045 | 0.0070 | 0.0098 | 0.0143 | 0.0189 | 77% |
| Ca–Br | 2.883 | 1 | 0.0034 | 0.0044 | 0.0068 | 0.0097 | 0.0141 | 0.0186 | 75% |
| Ca–Br | 2.901 | 1 | 0.0038 | 0.0048 | 0.0077 | 0.0109 | 0.0160 | 0.0211 | 75% |
| Ca–Br | 2.930 | 1 | 0.0039 | 0.0052 | 0.0084 | 0.0120 | 0.0176 | 0.0232 | 71% |
| Ca–Br | 2.979 | 1 | 0.0044 | 0.0064 | 0.0109 | 0.0157 | 0.0231 | 0.0306 | 66% |
| Pb–Br | 2.766 | 1 | 0.0019 | 0.0026 | 0.0042 | 0.0061 | 0.0089 | 0.0118 | 85% |
| Pb–Br | 2.808 | 1 | 0.0021 | 0.0030 | 0.0050 | 0.0072 | 0.0107 | 0.0141 | 83% |
| Pb–Br | 2.818 | 1 | 0.0021 | 0.0030 | 0.0050 | 0.0073 | 0.0107 | 0.0142 | 86% |
| Pb–Br | 2.843 | 1 | 0.0023 | 0.0033 | 0.0057 | 0.0082 | 0.0122 | 0.0162 | 84% |
| Pb–Br | 2.872 | 1 | 0.0025 | 0.0040 | 0.0070 | 0.0103 | 0.0152 | 0.0202 | 86% |
| Pb–Br | 2.911 | 1 | 0.0026 | 0.0044 | 0.0078 | 0.0114 | 0.0169 | 0.0224 | 78% |
| Pb–Br | 2.912 | 1 | 0.0027 | 0.0047 | 0.0084 | 0.0124 | 0.0184 | 0.0244 | 78% |
| Pb–Br | 2.918 | 1 | 0.0027 | 0.0044 | 0.0078 | 0.0115 | 0.0170 | 0.0226 | 83% |
| Pb–Br | 2.966 | 1 | 0.0031 | 0.0059 | 0.0108 | 0.0159 | 0.0237 | 0.0315 | 73% |
| Pb–Br | 2.969 | 1 | 0.0029 | 0.0051 | 0.0092 | 0.0135 | 0.0201 | 0.0267 | 77% |
| Pb–Br | 2.975 | 1 | 0.0031 | 0.0057 | 0.0105 | 0.0154 | 0.0229 | 0.0305 | 76% |
| Pb–Br | 2.979 | 1 | 0.0031 | 0.0057 | 0.0103 | 0.0152 | 0.0226 | 0.0301 | 78% |
| Pb–Br | 2.983 | 1 | 0.0031 | 0.0058 | 0.0105 | 0.0155 | 0.0230 | 0.0306 | 70% |
| Pb–Br | 2.984 | 1 | 0.0030 | 0.0053 | 0.0096 | 0.0141 | 0.0209 | 0.0278 | 81% |
| Pb–Br | 3.005 | 1 | 0.0029 | 0.0051 | 0.0092 | 0.0135 | 0.0200 | 0.0266 | 71% |
| Pb–Br | 3.008 | 1 | 0.0034 | 0.0066 | 0.0122 | 0.0180 | 0.0268 | 0.0357 | 73% |
| Pb–Br | 3.015 | 1 | 0.0034 | 0.0066 | 0.0121 | 0.0179 | 0.0266 | 0.0354 | 71% |
| Pb–Br | 3.040 | 1 | 0.0033 | 0.0064 | 0.0117 | 0.0173 | 0.0257 | 0.0342 | 68% |
| Pb–Br | 3.041 | 1 | 0.0031 | 0.0059 | 0.0108 | 0.0159 | 0.0236 | 0.0314 | 63% |
| Pb–Br | 3.042 | 1 | 0.0032 | 0.0059 | 0.0108 | 0.0159 | 0.0237 | 0.0315 | 64% |
| Pb–Br | 3.050 | 1 | 0.0038 | 0.0081 | 0.0152 | 0.0226 | 0.0336 | 0.0448 | 66% |
| Pb–Br | 3.055 | 1 | 0.0034 | 0.0066 | 0.0121 | 0.0179 | 0.0266 | 0.0354 | 64% |
| Pb–Br | 3.063 | 1 | 0.0035 | 0.0071 | 0.0132 | 0.0196 | 0.0291 | 0.0388 | 65% |
| Pb–Br | 3.065 | 1 | 0.0038 | 0.0080 | 0.0150 | 0.0222 | 0.0331 | 0.0440 | 71% |
| Pb–Br | 3.069 | 1 | 0.0037 | 0.0077 | 0.0144 | 0.0214 | 0.0319 | 0.0424 | 61% |
| Pb–Br | 3.077 | 1 | 0.0032 | 0.0063 | 0.0116 | 0.0172 | 0.0256 | 0.0340 | 71% |
| Pb–Br | 3.090 | 1 | 0.0034 | 0.0069 | 0.0128 | 0.0190 | 0.0282 | 0.0376 | 64% |
| Pb–Br | 3.099 | 1 | 0.0037 | 0.0081 | 0.0153 | 0.0226 | 0.0337 | 0.0448 | 55% |
| Pb–Br | 3.100 | 1 | 0.0042 | 0.0098 | 0.0185 | 0.0275 | 0.0411 | 0.0547 | 63% |
| Pb–Br | 3.116 | 1 | 0.0036 | 0.0075 | 0.0139 | 0.0206 | 0.0307 | 0.0409 | 57% |
| Pb–Br | 3.169 | 1 | 0.0039 | 0.0085 | 0.0159 | 0.0236 | 0.0352 | 0.0469 | 56% |
| Pb–Br | 3.201 | 1 | 0.0045 | 0.0106 | 0.0203 | 0.0301 | 0.0450 | 0.0599 | 57% |
| Pb–Br | 3.250 | 1 | 0.0039 | 0.0090 | 0.0171 | 0.0253 | 0.0378 | 0.0503 | 48% |
| Pb–Br | 3.279 | 1 | 0.0038 | 0.0082 | 0.0154 | 0.0228 | 0.0341 | 0.0453 | 50% |
| Pb–Br | 3.283 | 1 | 0.0043 | 0.0101 | 0.0191 | 0.0283 | 0.0423 | 0.0563 | 63% |
| Pb–Br | 3.297 | 1 | 0.0040 | 0.0089 | 0.0168 | 0.0250 | 0.0372 | 0.0496 | 51% |
| Pb–Br | 3.319 | 1 | 0.0048 | 0.0123 | 0.0235 | 0.0350 | 0.0523 | 0.0696 | 38% |
| Pb–Br | 3.338 | 1 | 0.0029 | 0.0057 | 0.0105 | 0.0154 | 0.0229 | 0.0305 | 57% |
| Pb–Br | 3.340 | 1 | 0.0047 | 0.0123 | 0.0235 | 0.0349 | 0.0522 | 0.0695 | 34% |
| Pb–Br | 3.349 | 1 | 0.0049 | 0.0124 | 0.0239 | 0.0355 | 0.0531 | 0.0707 | 45% |
| Pb–Br | 3.356 | 1 | 0.0029 | 0.0057 | 0.0105 | 0.0155 | 0.0231 | 0.0307 | 57% |
| Pb–Br | 3.373 | 1 | 0.0045 | 0.0111 | 0.0211 | 0.0314 | 0.0469 | 0.0624 | 39% |
| Pb–Br | 3.382 | 1 | 0.0044 | 0.0111 | 0.0211 | 0.0314 | 0.0469 | 0.0624 | 41% |
| Pb–Br | 3.383 | 1 | 0.0045 | 0.0110 | 0.0210 | 0.0312 | 0.0465 | 0.0620 | 44% |
| Pb–Br | 3.399 | 1 | 0.0051 | 0.0136 | 0.0261 | 0.0389 | 0.0582 | 0.0775 | 33% |
| Pb–Br | 3.414 | 1 | 0.0047 | 0.0123 | 0.0236 | 0.0352 | 0.0526 | 0.0700 | 43% |
| Pb–Br | 3.456 | 1 | 0.0047 | 0.0125 | 0.0240 | 0.0356 | 0.0533 | 0.0709 | 38% |
| Pb–Br | 3.470 | 1 | 0.0043 | 0.0099 | 0.0188 | 0.0280 | 0.0418 | 0.0556 | 48% |
| Pb–Br | 3.483 | 1 | 0.0053 | 0.0144 | 0.0277 | 0.0413 | 0.0617 | 0.0822 | 31% |
| Pb–Br | 3.501 | 1 | 0.0048 | 0.0125 | 0.0241 | 0.0358 | 0.0535 | 0.0713 | 37% |
| Pb–Br | 3.532 | 1 | 0.0046 | 0.0115 | 0.0220 | 0.0326 | 0.0488 | 0.0649 | 38% |
| Pb–Br | 3.532 | 1 | 0.0043 | 0.0101 | 0.0191 | 0.0284 | 0.0424 | 0.0564 | 49% |
| Pb–Br | 3.537 | 1 | 0.0054 | 0.0149 | 0.0287 | 0.0428 | 0.0640 | 0.0852 | 28% |
| Pb–Br | 3.558 | 1 | 0.0052 | 0.0141 | 0.0271 | 0.0404 | 0.0604 | 0.0804 | 41% |

Where a shell is narrow, a measurement sees its thermal σ² and the static variance of its lengths added together. By kind, and split at any gap of over 0.2 Å, these are:

| Pair | Contacts in the primitive cell | Mean length (Å) | Static variance (Å²) | Thermal σ² at 20 K (Å²) | At 300 K | Range of lengths (Å) | Range of σ² at 300 K |
| --- | --- | --- | --- | --- | --- | --- | --- |
| K–O | 1 | 2.860 | 0.0000 | 0.0089 | 0.0328 | 2.860 to 2.860 | 0.0328 to 0.0328 |
| Ca–O | 1 | 2.259 | 0.0000 | 0.0039 | 0.0060 | 2.259 to 2.259 | 0.0060 to 0.0060 |
| Br–O from 3.22 Å | 22 | 3.556 | 0.0385 | 0.0064 | 0.0267 | 3.217 to 3.987 | 0.0140 to 0.0561 |
| Br–O from 4.22 Å | 2 | 4.229 | 0.0000 | 0.0102 | 0.0749 | 4.224 to 4.235 | 0.0564 to 0.0934 |
| Pb–O | 12 | 2.228 | 0.0045 | 0.0029 | 0.0052 | 2.158 to 2.349 | 0.0036 to 0.0089 |
| K–Br | 114 | 3.381 | 0.0390 | 0.0077 | 0.0469 | 3.079 to 4.012 | 0.0134 to 0.1892 |
| Ca–Br | 5 | 2.915 | 0.0014 | 0.0038 | 0.0116 | 2.880 to 2.979 | 0.0097 to 0.0157 |
| Pb–Br | 54 | 3.164 | 0.0484 | 0.0037 | 0.0225 | 2.766 to 3.558 | 0.0061 to 0.0428 |

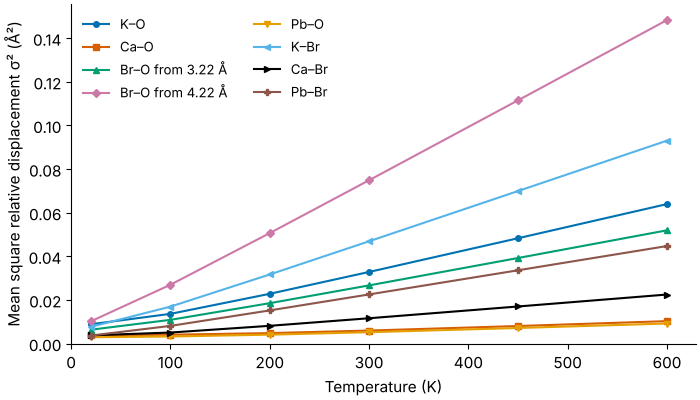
The mean σ² of each kind of near contact in ordering F1-1. A stiff bond has a small value that rises slowly.

#### Pair distribution

Every pair within 13.5 Å adds a Gaussian of variance σ² at its distance. With ρᵢⱼ(r) the pairs of two elements per Å and per atom, each counted from both of its atoms, ρ the atoms per Å³ and w an element's weight, G(r) = Σ wᵢ·wⱼ·ρᵢⱼ(r)/(⟨w⟩²·r) − 4πr·ρ. Here ρ = 1/31.863. For X-rays w is taken as the atomic number, and for neutrons it is the natural element's scattering length in pymatgen's table. At 300 K, in 1/Å²:

| r (Å) | X-rays | neutrons |
| --- | --- | --- |
| 1.20 | −0.47 | −0.47 |
| 1.30 | −0.51 | −0.51 |
| 1.40 | −0.55 | −0.55 |
| 1.50 | −0.59 | −0.59 |
| 1.60 | −0.63 | −0.63 |
| 1.70 | −0.67 | −0.67 |
| 1.80 | −0.71 | −0.71 |
| 1.90 | −0.75 | −0.75 |
| 2.00 | −0.78 | −0.77 |
| 2.10 | −0.66 | −0.36 |
| 2.20 | −0.50 | 0.19 |
| 2.30 | −0.72 | −0.35 |
| 2.40 | −0.88 | −0.74 |
| 2.50 | −0.97 | −0.94 |
| 2.60 | −0.97 | −0.96 |
| 2.70 | −0.68 | −0.68 |
| 2.80 | 0.00 | −0.12 |
| 2.90 | 0.60 | 0.35 |
| 3.00 | 0.97 | 0.70 |
| 3.10 | 1.05 | 0.91 |
| 3.20 | 0.96 | 1.01 |
| 3.30 | 0.79 | 0.95 |
| 3.40 | 0.60 | 0.74 |
| 3.50 | 0.57 | 0.55 |
| 3.60 | 0.36 | 0.36 |
| 3.70 | 0.46 | 0.39 |
| 3.80 | 0.96 | 0.65 |
| 3.90 | 0.88 | 0.63 |
| 4.00 | 0.35 | 0.38 |
| 4.10 | 0.03 | 0.19 |
| 4.20 | −0.07 | 0.08 |
| 4.30 | −0.10 | −0.01 |
| 4.40 | −0.12 | −0.08 |
| 4.50 | −0.13 | −0.14 |
| 4.60 | −0.14 | −0.21 |
| 4.70 | −0.17 | −0.28 |
| 4.80 | −0.22 | −0.34 |
| 4.90 | −0.29 | −0.40 |
| 5.00 | −0.37 | −0.45 |
| 5.10 | −0.45 | −0.49 |
| 5.20 | −0.51 | −0.50 |
| 5.30 | −0.59 | −0.55 |
| 5.40 | −0.70 | −0.64 |
| 5.50 | −0.78 | −0.72 |
| 5.60 | −0.77 | −0.71 |
| 5.70 | −0.64 | −0.57 |
| 5.80 | −0.39 | −0.32 |
| 5.90 | −0.06 | 0.01 |
| 6.00 | 0.29 | 0.34 |
| 6.10 | 0.55 | 0.58 |
| 6.20 | 0.67 | 0.71 |
| 6.30 | 0.67 | 0.75 |
| 6.40 | 0.65 | 0.73 |
| 6.50 | 0.63 | 0.66 |
| 6.60 | 0.53 | 0.52 |
| 6.70 | 0.38 | 0.34 |
| 6.80 | 0.24 | 0.19 |
| 6.90 | 0.10 | 0.05 |
| 7.00 | −0.03 | −0.06 |
| 7.10 | −0.14 | −0.13 |
| 7.20 | −0.19 | −0.16 |
| 7.30 | −0.18 | −0.15 |
| 7.40 | −0.14 | −0.14 |
| 7.50 | −0.13 | −0.14 |
| 7.60 | −0.17 | −0.18 |
| 7.70 | −0.25 | −0.23 |
| 7.80 | −0.34 | −0.29 |
| 7.90 | −0.40 | −0.33 |
| 8.00 | −0.43 | −0.34 |

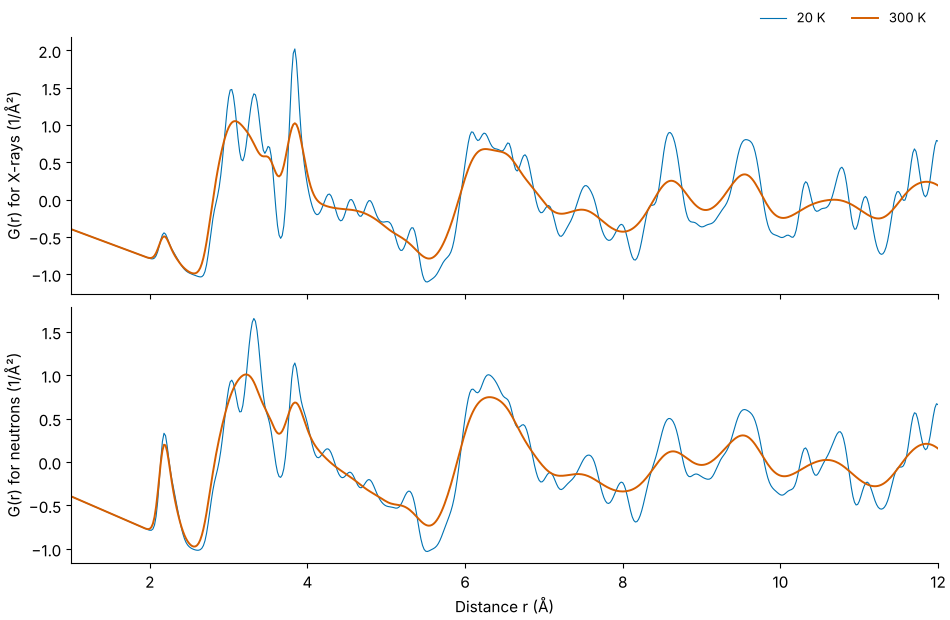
The reduced pair distribution function of ordering F1-1 at 20 and 300 K, weighted for X-rays and for neutrons. The peaks' widths come from harmonic vibration alone, with no instrument's blur.

#### Kinetic energies and isotopes

An atom's kinetic energy K is half of its share of every mode's energy, and its mean force constant is its mass times its mean square angular frequency. K exceeds the classical 3kT/2 by an amount that, when hot, goes as the force constant over the mass, so among one element's sites the stiffest draws the heavy isotopes most. Modes too soft to count elsewhere are given their classical energy here. For a nominal isotope one unit heavier than the element's mean mass m, whether or not it has one, ln β = (K/kT − 3/2)/(m + 1), to first order in the mass. For the first site below at 300 K that is (48.456/25.852 − 1.5)/(16.00 + 1) = 22.02×10⁻³. Between two phases at equilibrium the difference of their 1000 ln β is the vibrational part of the fractionation, per thousand. In the heaviest elements the nucleus's size matters more.

| Element | Atoms | Nearest neighbour (Å) | K at 20 K (meV) | K at 300 K | K at 600 K | Force constant (N/m) | 1000 ln β at 300 K | At 600 K |
| --- | --- | --- | --- | --- | --- | --- | --- | --- |
| O | 1 | 2.259 | 33.709 | 48.456 | 82.600 | 130 | 22.02 | 5.74 |
| O | 1 | 2.170 | 34.938 | 50.441 | 83.770 | 161 | 26.54 | 7.07 |
| O | 1 | 2.158 | 33.666 | 48.862 | 82.858 | 137 | 22.95 | 6.03 |
| O | 1 | 2.166 | 35.189 | 50.637 | 83.882 | 164 | 26.99 | 7.20 |
| K | 1 | 3.280 | 9.411 | 39.597 | 77.967 | 26 | 0.79 | 0.20 |
| K | 1 | 3.150 | 9.925 | 39.745 | 78.042 | 30 | 0.93 | 0.23 |
| K | 1 | 3.130 | 10.864 | 39.893 | 78.117 | 35 | 1.08 | 0.27 |
| K | 1 | 3.160 | 9.624 | 39.674 | 78.006 | 28 | 0.86 | 0.22 |
| K | 1 | 3.275 | 9.423 | 39.590 | 77.964 | 25 | 0.78 | 0.20 |
| K | 1 | 3.190 | 8.886 | 39.551 | 77.944 | 24 | 0.75 | 0.19 |
| K | 1 | 3.156 | 10.364 | 39.793 | 78.066 | 32 | 0.98 | 0.25 |
| K | 1 | 3.189 | 9.301 | 39.591 | 77.964 | 25 | 0.78 | 0.20 |
| K | 1 | 3.263 | 9.040 | 39.526 | 77.932 | 23 | 0.72 | 0.18 |
| K | 1 | 2.860 | 10.485 | 39.795 | 78.067 | 32 | 0.98 | 0.25 |
| K | 1 | 3.160 | 10.185 | 39.773 | 78.056 | 31 | 0.96 | 0.24 |
| K | 1 | 3.110 | 10.824 | 39.891 | 78.116 | 35 | 1.07 | 0.27 |
| K | 1 | 3.079 | 9.411 | 39.655 | 77.997 | 27 | 0.85 | 0.21 |
| K | 1 | 3.237 | 10.096 | 39.714 | 78.026 | 29 | 0.90 | 0.23 |
| K | 1 | 3.234 | 8.951 | 39.539 | 77.938 | 24 | 0.73 | 0.18 |
| K | 1 | 3.219 | 9.471 | 39.607 | 77.972 | 26 | 0.80 | 0.20 |
| Ca | 1 | 2.259 | 17.971 | 41.833 | 79.110 | 99 | 2.88 | 0.73 |
| Br | 1 | 3.005 | 8.228 | 39.425 | 77.881 | 41 | 0.31 | 0.08 |
| Br | 1 | 3.100 | 7.574 | 39.323 | 77.829 | 35 | 0.26 | 0.07 |
| Br | 1 | 2.872 | 8.321 | 39.473 | 77.905 | 44 | 0.33 | 0.08 |
| Br | 1 | 3.008 | 6.724 | 39.222 | 77.779 | 28 | 0.21 | 0.05 |
| Br | 1 | 2.808 | 7.677 | 39.423 | 77.881 | 41 | 0.31 | 0.08 |
| Br | 1 | 3.041 | 8.160 | 39.402 | 77.869 | 40 | 0.30 | 0.07 |
| Br | 1 | 3.050 | 7.341 | 39.277 | 77.806 | 32 | 0.24 | 0.06 |
| Br | 1 | 2.818 | 8.215 | 39.493 | 77.916 | 46 | 0.34 | 0.09 |
| Br | 1 | 2.979 | 7.726 | 39.343 | 77.840 | 36 | 0.27 | 0.07 |
| Br | 1 | 3.042 | 7.381 | 39.303 | 77.820 | 33 | 0.25 | 0.06 |
| Br | 1 | 2.969 | 7.700 | 39.352 | 77.844 | 37 | 0.27 | 0.07 |
| Br | 1 | 2.911 | 8.812 | 39.535 | 77.936 | 48 | 0.36 | 0.09 |
| Br | 1 | 2.975 | 7.204 | 39.281 | 77.808 | 32 | 0.24 | 0.06 |
| Br | 1 | 2.979 | 7.352 | 39.301 | 77.819 | 33 | 0.25 | 0.06 |
| Br | 1 | 3.090 | 8.418 | 39.462 | 77.899 | 44 | 0.33 | 0.08 |
| Br | 1 | 3.063 | 7.137 | 39.257 | 77.797 | 31 | 0.23 | 0.06 |
| Br | 1 | 2.880 | 8.297 | 39.448 | 77.892 | 43 | 0.32 | 0.08 |
| Br | 1 | 3.065 | 7.608 | 39.336 | 77.836 | 36 | 0.27 | 0.07 |
| Br | 1 | 3.079 | 7.499 | 39.359 | 77.848 | 37 | 0.28 | 0.07 |
| Br | 1 | 2.883 | 7.320 | 39.309 | 77.823 | 34 | 0.25 | 0.06 |
| Br | 1 | 2.983 | 6.592 | 39.196 | 77.766 | 27 | 0.20 | 0.05 |
| Br | 1 | 3.040 | 8.233 | 39.416 | 77.876 | 41 | 0.31 | 0.08 |
| Br | 1 | 3.231 | 6.930 | 39.233 | 77.784 | 29 | 0.22 | 0.05 |
| Br | 1 | 2.843 | 8.351 | 39.502 | 77.920 | 46 | 0.35 | 0.09 |
| Br | 1 | 3.069 | 7.383 | 39.296 | 77.816 | 33 | 0.25 | 0.06 |
| Br | 1 | 2.930 | 7.799 | 39.379 | 77.858 | 38 | 0.29 | 0.07 |
| Br | 1 | 2.984 | 7.654 | 39.346 | 77.841 | 36 | 0.27 | 0.07 |
| Br | 1 | 2.912 | 7.907 | 39.388 | 77.863 | 39 | 0.29 | 0.07 |
| Br | 1 | 2.766 | 7.704 | 39.456 | 77.897 | 43 | 0.32 | 0.08 |
| Br | 1 | 2.918 | 7.318 | 39.314 | 77.825 | 34 | 0.26 | 0.06 |
| Br | 1 | 3.077 | 8.316 | 39.452 | 77.895 | 43 | 0.32 | 0.08 |
| Br | 1 | 2.901 | 7.601 | 39.344 | 77.840 | 36 | 0.27 | 0.07 |
| Pb | 1 | 2.173 | 6.992 | 39.363 | 77.854 | 98 | 0.11 | 0.03 |
| Pb | 1 | 2.166 | 7.566 | 39.504 | 77.927 | 123 | 0.13 | 0.03 |
| Pb | 1 | 2.158 | 7.226 | 39.426 | 77.887 | 110 | 0.12 | 0.03 |
| Pb | 1 | 2.191 | 7.613 | 39.476 | 77.911 | 117 | 0.13 | 0.03 |
| Pb | 1 | 2.808 | 6.291 | 39.197 | 77.766 | 69 | 0.08 | 0.02 |
| Pb | 1 | 2.260 | 6.636 | 39.280 | 77.810 | 84 | 0.09 | 0.02 |
| Pb | 1 | 2.179 | 7.156 | 39.381 | 77.862 | 101 | 0.11 | 0.03 |
| Pb | 1 | 2.170 | 7.675 | 39.555 | 77.953 | 131 | 0.14 | 0.04 |
| Pb | 1 | 2.197 | 7.627 | 39.501 | 77.924 | 122 | 0.13 | 0.03 |
| Pb | 1 | 2.766 | 6.491 | 39.237 | 77.787 | 76 | 0.09 | 0.02 |
| Pb | 1 | 2.872 | 6.073 | 39.158 | 77.747 | 63 | 0.07 | 0.02 |

### Ordering F1-40

The phonons are the learned potential's, from a supercell of 1344 atoms and a mesh of 8×8×4 wave vectors. Distances are those of its static structure, with no thermal expansion.

#### Near contacts

Each row is a set of contacts that symmetry makes equal, in the first shell of its two elements. Two elements are listed if their shortest distance is within 1.25 times the larger of their nearest-neighbour distances. A shell ends at the widest gap in their distances that begins within 1.35 times the shortest. σ² is in Å². The last column is the share of the two atoms' separate motion at 300 K that their moving together removes.

| Pair | Length (Å) | In the primitive cell | σ² at 20 K | σ² at 100 K | σ² at 200 K | σ² at 300 K | σ² at 450 K | σ² at 600 K | Correlation |
| --- | --- | --- | --- | --- | --- | --- | --- | --- | --- |
| K–O | 2.799 | 1 | 0.0079 | 0.0104 | 0.0163 | 0.0230 | 0.0336 | 0.0444 | 53% |
| K–O | 2.819 | 1 | 0.0082 | 0.0111 | 0.0176 | 0.0251 | 0.0366 | 0.0484 | 50% |
| K–O | 3.007 | 1 | 0.0111 | 0.0193 | 0.0339 | 0.0495 | 0.0732 | 0.0972 | 20% |
| K–O | 3.030 | 1 | 0.0118 | 0.0215 | 0.0382 | 0.0559 | 0.0829 | 0.1101 | 15% |
| Br–O | 3.213 | 1 | 0.0049 | 0.0069 | 0.0108 | 0.0151 | 0.0219 | 0.0288 | 62% |
| Br–O | 3.225 | 1 | 0.0049 | 0.0068 | 0.0106 | 0.0148 | 0.0215 | 0.0283 | 61% |
| Br–O | 3.259 | 1 | 0.0048 | 0.0068 | 0.0106 | 0.0149 | 0.0216 | 0.0284 | 67% |
| Br–O | 3.262 | 1 | 0.0047 | 0.0067 | 0.0104 | 0.0146 | 0.0211 | 0.0278 | 67% |
| Br–O | 3.489 | 1 | 0.0064 | 0.0090 | 0.0144 | 0.0205 | 0.0300 | 0.0396 | 58% |
| Br–O | 3.499 | 1 | 0.0063 | 0.0089 | 0.0143 | 0.0204 | 0.0297 | 0.0393 | 55% |
| Br–O | 3.586 | 1 | 0.0062 | 0.0090 | 0.0146 | 0.0208 | 0.0303 | 0.0401 | 52% |
| Br–O | 3.596 | 1 | 0.0063 | 0.0093 | 0.0151 | 0.0215 | 0.0314 | 0.0415 | 51% |
| Br–O | 3.613 | 1 | 0.0061 | 0.0106 | 0.0181 | 0.0260 | 0.0382 | 0.0506 | 44% |
| Br–O | 3.628 | 1 | 0.0063 | 0.0116 | 0.0201 | 0.0291 | 0.0429 | 0.0568 | 46% |
| Br–O | 3.640 | 1 | 0.0065 | 0.0121 | 0.0211 | 0.0306 | 0.0451 | 0.0598 | 45% |
| Br–O | 3.645 | 1 | 0.0064 | 0.0100 | 0.0166 | 0.0237 | 0.0348 | 0.0460 | 45% |
| Br–O | 3.683 | 1 | 0.0064 | 0.0101 | 0.0168 | 0.0241 | 0.0353 | 0.0467 | 46% |
| Br–O | 3.693 | 1 | 0.0064 | 0.0115 | 0.0198 | 0.0286 | 0.0421 | 0.0557 | 38% |
| Br–O | 3.727 | 1 | 0.0072 | 0.0128 | 0.0222 | 0.0322 | 0.0475 | 0.0629 | 35% |
| Br–O | 3.750 | 1 | 0.0075 | 0.0138 | 0.0242 | 0.0352 | 0.0519 | 0.0689 | 32% |
| Br–O | 3.820 | 1 | 0.0065 | 0.0109 | 0.0185 | 0.0266 | 0.0392 | 0.0519 | 39% |
| Br–O | 3.823 | 1 | 0.0066 | 0.0112 | 0.0191 | 0.0276 | 0.0406 | 0.0537 | 38% |
| Br–O | 3.826 | 1 | 0.0068 | 0.0124 | 0.0215 | 0.0311 | 0.0458 | 0.0607 | 38% |
| Br–O | 3.835 | 1 | 0.0068 | 0.0126 | 0.0218 | 0.0316 | 0.0466 | 0.0618 | 36% |
| Br–O | 3.921 | 1 | 0.0066 | 0.0113 | 0.0194 | 0.0280 | 0.0413 | 0.0546 | 37% |
| Br–O | 3.927 | 1 | 0.0066 | 0.0114 | 0.0194 | 0.0280 | 0.0413 | 0.0546 | 38% |
| Br–O | 3.947 | 1 | 0.0066 | 0.0115 | 0.0198 | 0.0286 | 0.0420 | 0.0557 | 39% |
| Br–O | 3.964 | 1 | 0.0067 | 0.0118 | 0.0204 | 0.0295 | 0.0434 | 0.0575 | 35% |
| Pb–O | 2.184 | 1 | 0.0027 | 0.0029 | 0.0034 | 0.0043 | 0.0057 | 0.0073 | 88% |
| Pb–O | 2.188 | 1 | 0.0027 | 0.0029 | 0.0035 | 0.0043 | 0.0058 | 0.0074 | 88% |
| Pb–O | 2.192 | 1 | 0.0026 | 0.0028 | 0.0034 | 0.0042 | 0.0057 | 0.0072 | 88% |
| Pb–O | 2.193 | 1 | 0.0027 | 0.0029 | 0.0035 | 0.0043 | 0.0058 | 0.0074 | 88% |
| Pb–O | 2.209 | 1 | 0.0027 | 0.0029 | 0.0035 | 0.0043 | 0.0058 | 0.0074 | 89% |
| Pb–O | 2.211 | 1 | 0.0028 | 0.0029 | 0.0035 | 0.0043 | 0.0058 | 0.0074 | 89% |
| Pb–O | 2.220 | 1 | 0.0028 | 0.0030 | 0.0036 | 0.0045 | 0.0061 | 0.0078 | 87% |
| Pb–O | 2.226 | 1 | 0.0028 | 0.0030 | 0.0037 | 0.0046 | 0.0062 | 0.0079 | 86% |
| Pb–O | 2.249 | 1 | 0.0031 | 0.0033 | 0.0041 | 0.0053 | 0.0072 | 0.0093 | 88% |
| Pb–O | 2.258 | 1 | 0.0031 | 0.0035 | 0.0043 | 0.0056 | 0.0077 | 0.0099 | 87% |
| Pb–O | 2.284 | 1 | 0.0033 | 0.0037 | 0.0048 | 0.0063 | 0.0087 | 0.0113 | 83% |
| Pb–O | 2.288 | 1 | 0.0034 | 0.0038 | 0.0050 | 0.0065 | 0.0090 | 0.0117 | 83% |
| K–Br | 3.104 | 1 | 0.0042 | 0.0056 | 0.0091 | 0.0131 | 0.0192 | 0.0254 | 67% |
| K–Br | 3.115 | 1 | 0.0047 | 0.0069 | 0.0118 | 0.0170 | 0.0251 | 0.0333 | 74% |
| K–Br | 3.123 | 1 | 0.0044 | 0.0060 | 0.0100 | 0.0144 | 0.0211 | 0.0280 | 66% |
| K–Br | 3.130 | 1 | 0.0044 | 0.0061 | 0.0100 | 0.0144 | 0.0212 | 0.0281 | 66% |
| K–Br | 3.138 | 1 | 0.0046 | 0.0065 | 0.0109 | 0.0157 | 0.0231 | 0.0306 | 69% |
| K–Br | 3.142 | 1 | 0.0046 | 0.0064 | 0.0108 | 0.0155 | 0.0229 | 0.0303 | 63% |
| K–Br | 3.154 | 1 | 0.0046 | 0.0066 | 0.0111 | 0.0160 | 0.0235 | 0.0312 | 59% |
| K–Br | 3.155 | 1 | 0.0046 | 0.0067 | 0.0112 | 0.0163 | 0.0240 | 0.0317 | 62% |
| K–Br | 3.156 | 1 | 0.0051 | 0.0074 | 0.0126 | 0.0183 | 0.0270 | 0.0358 | 73% |
| K–Br | 3.157 | 1 | 0.0052 | 0.0083 | 0.0144 | 0.0210 | 0.0311 | 0.0412 | 76% |
| K–Br | 3.157 | 1 | 0.0046 | 0.0066 | 0.0110 | 0.0159 | 0.0235 | 0.0311 | 64% |
| K–Br | 3.158 | 1 | 0.0048 | 0.0068 | 0.0114 | 0.0165 | 0.0243 | 0.0322 | 67% |
| K–Br | 3.167 | 1 | 0.0047 | 0.0067 | 0.0114 | 0.0164 | 0.0242 | 0.0321 | 64% |
| K–Br | 3.173 | 1 | 0.0049 | 0.0070 | 0.0118 | 0.0171 | 0.0253 | 0.0335 | 63% |
| K–Br | 3.187 | 1 | 0.0050 | 0.0072 | 0.0123 | 0.0179 | 0.0264 | 0.0350 | 62% |
| K–Br | 3.195 | 1 | 0.0055 | 0.0085 | 0.0148 | 0.0215 | 0.0318 | 0.0422 | 71% |
| K–Br | 3.199 | 1 | 0.0051 | 0.0077 | 0.0133 | 0.0193 | 0.0286 | 0.0379 | 67% |
| K–Br | 3.206 | 1 | 0.0054 | 0.0082 | 0.0142 | 0.0206 | 0.0305 | 0.0405 | 65% |
| K–Br | 3.213 | 1 | 0.0052 | 0.0079 | 0.0137 | 0.0200 | 0.0296 | 0.0392 | 64% |
| K–Br | 3.215 | 1 | 0.0052 | 0.0081 | 0.0141 | 0.0205 | 0.0304 | 0.0403 | 54% |
| K–Br | 3.218 | 1 | 0.0055 | 0.0084 | 0.0146 | 0.0213 | 0.0315 | 0.0418 | 63% |
| K–Br | 3.220 | 1 | 0.0053 | 0.0085 | 0.0149 | 0.0217 | 0.0322 | 0.0427 | 54% |
| K–Br | 3.221 | 1 | 0.0055 | 0.0084 | 0.0147 | 0.0214 | 0.0318 | 0.0421 | 66% |
| K–Br | 3.222 | 1 | 0.0054 | 0.0084 | 0.0147 | 0.0214 | 0.0317 | 0.0421 | 62% |
| K–Br | 3.224 | 1 | 0.0053 | 0.0081 | 0.0140 | 0.0204 | 0.0302 | 0.0400 | 63% |
| K–Br | 3.227 | 1 | 0.0054 | 0.0084 | 0.0146 | 0.0213 | 0.0315 | 0.0418 | 62% |
| K–Br | 3.227 | 1 | 0.0057 | 0.0094 | 0.0166 | 0.0242 | 0.0359 | 0.0477 | 71% |
| K–Br | 3.228 | 1 | 0.0055 | 0.0085 | 0.0148 | 0.0216 | 0.0320 | 0.0425 | 62% |
| K–Br | 3.230 | 1 | 0.0056 | 0.0087 | 0.0153 | 0.0223 | 0.0331 | 0.0439 | 68% |
| K–Br | 3.235 | 1 | 0.0055 | 0.0087 | 0.0152 | 0.0222 | 0.0328 | 0.0436 | 59% |
| K–Br | 3.242 | 1 | 0.0057 | 0.0091 | 0.0160 | 0.0233 | 0.0345 | 0.0459 | 65% |
| K–Br | 3.248 | 1 | 0.0056 | 0.0091 | 0.0159 | 0.0233 | 0.0345 | 0.0458 | 56% |
| K–Br | 3.253 | 1 | 0.0057 | 0.0092 | 0.0162 | 0.0236 | 0.0350 | 0.0464 | 56% |
| K–Br | 3.255 | 1 | 0.0060 | 0.0102 | 0.0183 | 0.0269 | 0.0399 | 0.0529 | 69% |
| K–Br | 3.262 | 1 | 0.0058 | 0.0095 | 0.0168 | 0.0245 | 0.0363 | 0.0483 | 58% |
| K–Br | 3.269 | 1 | 0.0057 | 0.0092 | 0.0163 | 0.0239 | 0.0354 | 0.0470 | 57% |
| K–Br | 3.275 | 1 | 0.0061 | 0.0103 | 0.0185 | 0.0271 | 0.0402 | 0.0535 | 50% |
| K–Br | 3.279 | 1 | 0.0063 | 0.0107 | 0.0193 | 0.0283 | 0.0420 | 0.0558 | 62% |
| K–Br | 3.279 | 1 | 0.0057 | 0.0097 | 0.0172 | 0.0252 | 0.0374 | 0.0497 | 48% |
| K–Br | 3.282 | 1 | 0.0055 | 0.0089 | 0.0156 | 0.0227 | 0.0337 | 0.0447 | 50% |
| K–Br | 3.283 | 1 | 0.0061 | 0.0105 | 0.0189 | 0.0277 | 0.0411 | 0.0546 | 47% |
| K–Br | 3.284 | 1 | 0.0054 | 0.0087 | 0.0152 | 0.0222 | 0.0329 | 0.0437 | 48% |
| K–Br | 3.284 | 1 | 0.0058 | 0.0099 | 0.0176 | 0.0257 | 0.0382 | 0.0507 | 46% |
| K–Br | 3.287 | 1 | 0.0060 | 0.0106 | 0.0190 | 0.0279 | 0.0414 | 0.0549 | 60% |
| K–Br | 3.300 | 1 | 0.0056 | 0.0093 | 0.0165 | 0.0241 | 0.0357 | 0.0474 | 49% |
| K–Br | 3.304 | 1 | 0.0066 | 0.0116 | 0.0210 | 0.0309 | 0.0459 | 0.0610 | 58% |
| K–Br | 3.306 | 1 | 0.0056 | 0.0093 | 0.0164 | 0.0240 | 0.0355 | 0.0472 | 48% |
| K–Br | 3.307 | 1 | 0.0064 | 0.0118 | 0.0215 | 0.0316 | 0.0470 | 0.0624 | 58% |
| K–Br | 3.309 | 1 | 0.0065 | 0.0113 | 0.0203 | 0.0298 | 0.0443 | 0.0589 | 54% |
| K–Br | 3.309 | 1 | 0.0059 | 0.0099 | 0.0177 | 0.0259 | 0.0384 | 0.0509 | 46% |
| K–Br | 3.318 | 1 | 0.0063 | 0.0108 | 0.0194 | 0.0285 | 0.0424 | 0.0563 | 52% |
| K–Br | 3.319 | 1 | 0.0060 | 0.0102 | 0.0181 | 0.0266 | 0.0394 | 0.0524 | 46% |
| K–Br | 3.319 | 1 | 0.0066 | 0.0115 | 0.0209 | 0.0307 | 0.0456 | 0.0606 | 55% |
| K–Br | 3.321 | 1 | 0.0067 | 0.0120 | 0.0217 | 0.0320 | 0.0475 | 0.0632 | 47% |
| K–Br | 3.323 | 1 | 0.0069 | 0.0127 | 0.0232 | 0.0342 | 0.0509 | 0.0676 | 58% |
| K–Br | 3.328 | 1 | 0.0066 | 0.0119 | 0.0215 | 0.0316 | 0.0470 | 0.0625 | 52% |
| K–Br | 3.328 | 1 | 0.0071 | 0.0134 | 0.0245 | 0.0361 | 0.0537 | 0.0715 | 63% |
| K–Br | 3.331 | 1 | 0.0066 | 0.0118 | 0.0215 | 0.0316 | 0.0469 | 0.0623 | 51% |
| K–Br | 3.336 | 1 | 0.0064 | 0.0116 | 0.0209 | 0.0308 | 0.0458 | 0.0608 | 49% |
| K–Br | 3.339 | 1 | 0.0065 | 0.0117 | 0.0211 | 0.0311 | 0.0462 | 0.0614 | 51% |
| K–Br | 3.343 | 1 | 0.0066 | 0.0119 | 0.0216 | 0.0318 | 0.0472 | 0.0628 | 49% |
| K–Br | 3.344 | 1 | 0.0062 | 0.0112 | 0.0203 | 0.0298 | 0.0443 | 0.0589 | 43% |
| K–Br | 3.351 | 1 | 0.0065 | 0.0121 | 0.0220 | 0.0324 | 0.0482 | 0.0641 | 47% |
| K–Br | 3.354 | 1 | 0.0071 | 0.0134 | 0.0246 | 0.0362 | 0.0539 | 0.0716 | 41% |
| K–Br | 3.358 | 1 | 0.0070 | 0.0134 | 0.0245 | 0.0361 | 0.0538 | 0.0715 | 43% |
| K–Br | 3.360 | 1 | 0.0072 | 0.0137 | 0.0251 | 0.0371 | 0.0552 | 0.0733 | 48% |
| K–Br | 3.361 | 1 | 0.0065 | 0.0121 | 0.0220 | 0.0324 | 0.0481 | 0.0640 | 43% |
| K–Br | 3.368 | 1 | 0.0083 | 0.0172 | 0.0322 | 0.0477 | 0.0712 | 0.0947 | 48% |
| K–Br | 3.369 | 1 | 0.0069 | 0.0130 | 0.0238 | 0.0350 | 0.0521 | 0.0692 | 41% |
| K–Br | 3.371 | 1 | 0.0074 | 0.0145 | 0.0267 | 0.0394 | 0.0587 | 0.0781 | 45% |
| K–Br | 3.375 | 1 | 0.0082 | 0.0174 | 0.0326 | 0.0483 | 0.0720 | 0.0958 | 54% |
| K–Br | 3.376 | 1 | 0.0071 | 0.0141 | 0.0259 | 0.0383 | 0.0570 | 0.0758 | 44% |
| K–Br | 3.377 | 1 | 0.0070 | 0.0132 | 0.0241 | 0.0355 | 0.0529 | 0.0703 | 47% |
| K–Br | 3.379 | 1 | 0.0071 | 0.0135 | 0.0247 | 0.0365 | 0.0543 | 0.0722 | 46% |
| K–Br | 3.387 | 1 | 0.0071 | 0.0137 | 0.0252 | 0.0372 | 0.0553 | 0.0736 | 41% |
| K–Br | 3.391 | 1 | 0.0071 | 0.0136 | 0.0251 | 0.0370 | 0.0551 | 0.0732 | 40% |
| K–Br | 3.393 | 1 | 0.0077 | 0.0158 | 0.0294 | 0.0434 | 0.0647 | 0.0860 | 41% |
| K–Br | 3.393 | 1 | 0.0073 | 0.0144 | 0.0265 | 0.0392 | 0.0584 | 0.0776 | 37% |
| K–Br | 3.394 | 1 | 0.0076 | 0.0153 | 0.0284 | 0.0419 | 0.0625 | 0.0831 | 38% |
| K–Br | 3.398 | 1 | 0.0086 | 0.0181 | 0.0339 | 0.0502 | 0.0749 | 0.0996 | 42% |
| K–Br | 3.405 | 1 | 0.0075 | 0.0153 | 0.0285 | 0.0421 | 0.0627 | 0.0834 | 38% |
| K–Br | 3.407 | 1 | 0.0080 | 0.0174 | 0.0325 | 0.0481 | 0.0718 | 0.0955 | 41% |
| K–Br | 3.410 | 1 | 0.0074 | 0.0148 | 0.0274 | 0.0405 | 0.0604 | 0.0803 | 41% |
| K–Br | 3.416 | 1 | 0.0076 | 0.0157 | 0.0291 | 0.0431 | 0.0642 | 0.0854 | 41% |
| K–Br | 3.425 | 1 | 0.0080 | 0.0163 | 0.0303 | 0.0448 | 0.0667 | 0.0888 | 37% |
| K–Br | 3.434 | 1 | 0.0077 | 0.0157 | 0.0292 | 0.0432 | 0.0644 | 0.0856 | 35% |
| K–Br | 3.441 | 1 | 0.0078 | 0.0166 | 0.0309 | 0.0458 | 0.0682 | 0.0908 | 35% |
| K–Br | 3.443 | 1 | 0.0083 | 0.0181 | 0.0341 | 0.0505 | 0.0753 | 0.1001 | 46% |
| K–Br | 3.443 | 1 | 0.0075 | 0.0153 | 0.0284 | 0.0420 | 0.0626 | 0.0832 | 35% |
| K–Br | 3.450 | 1 | 0.0075 | 0.0156 | 0.0290 | 0.0428 | 0.0638 | 0.0849 | 33% |
| K–Br | 3.452 | 1 | 0.0085 | 0.0195 | 0.0369 | 0.0547 | 0.0816 | 0.1086 | 19% |
| K–Br | 3.455 | 1 | 0.0083 | 0.0174 | 0.0325 | 0.0481 | 0.0717 | 0.0954 | 34% |
| K–Br | 3.461 | 1 | 0.0090 | 0.0212 | 0.0402 | 0.0597 | 0.0891 | 0.1186 | 44% |
| K–Br | 3.464 | 1 | 0.0082 | 0.0176 | 0.0329 | 0.0487 | 0.0727 | 0.0967 | 33% |
| K–Br | 3.465 | 1 | 0.0079 | 0.0175 | 0.0328 | 0.0485 | 0.0724 | 0.0963 | 29% |
| K–Br | 3.466 | 1 | 0.0096 | 0.0231 | 0.0440 | 0.0653 | 0.0975 | 0.1298 | 36% |
| K–Br | 3.491 | 1 | 0.0089 | 0.0207 | 0.0392 | 0.0582 | 0.0869 | 0.1157 | 26% |
| K–Br | 3.494 | 1 | 0.0096 | 0.0232 | 0.0442 | 0.0656 | 0.0980 | 0.1305 | 24% |
| K–Br | 3.517 | 1 | 0.0101 | 0.0266 | 0.0511 | 0.0760 | 0.1135 | 0.1512 | 8% |
| K–Br | 3.571 | 1 | 0.0108 | 0.0280 | 0.0538 | 0.0801 | 0.1198 | 0.1595 | 15% |
| K–Br | 3.586 | 1 | 0.0092 | 0.0214 | 0.0405 | 0.0601 | 0.0898 | 0.1195 | 16% |
| K–Br | 3.591 | 1 | 0.0108 | 0.0283 | 0.0544 | 0.0809 | 0.1210 | 0.1611 | 13% |
| K–Br | 3.598 | 1 | 0.0096 | 0.0234 | 0.0445 | 0.0662 | 0.0988 | 0.1316 | 11% |
| K–Br | 3.603 | 1 | 0.0108 | 0.0276 | 0.0530 | 0.0789 | 0.1180 | 0.1571 | 14% |
| K–Br | 3.612 | 1 | 0.0101 | 0.0255 | 0.0489 | 0.0726 | 0.1085 | 0.1445 | 10% |
| K–Br | 3.637 | 1 | 0.0098 | 0.0238 | 0.0453 | 0.0674 | 0.1006 | 0.1340 | 11% |
| K–Br | 3.688 | 1 | 0.0120 | 0.0335 | 0.0648 | 0.0966 | 0.1445 | 0.1924 | 1% |
| K–Br | 3.840 | 1 | 0.0151 | 0.0477 | 0.0931 | 0.1390 | 0.2081 | 0.2773 | −16% |
| Ca–Br | 2.765 | 1 | 0.0029 | 0.0033 | 0.0047 | 0.0065 | 0.0093 | 0.0122 | 84% |
| Ca–Br | 2.823 | 1 | 0.0032 | 0.0039 | 0.0060 | 0.0083 | 0.0121 | 0.0159 | 79% |
| Ca–Br | 2.891 | 1 | 0.0038 | 0.0049 | 0.0078 | 0.0110 | 0.0161 | 0.0213 | 76% |
| Ca–Br | 2.910 | 1 | 0.0041 | 0.0054 | 0.0088 | 0.0126 | 0.0185 | 0.0244 | 76% |
| Ca–Br | 3.017 | 1 | 0.0049 | 0.0076 | 0.0132 | 0.0191 | 0.0283 | 0.0375 | 57% |
| Ca–Br | 3.106 | 1 | 0.0061 | 0.0118 | 0.0216 | 0.0317 | 0.0472 | 0.0627 | 26% |
| Pb–Br | 2.799 | 1 | 0.0021 | 0.0031 | 0.0051 | 0.0074 | 0.0110 | 0.0145 | 82% |
| Pb–Br | 2.803 | 1 | 0.0020 | 0.0028 | 0.0047 | 0.0067 | 0.0099 | 0.0131 | 88% |
| Pb–Br | 2.803 | 1 | 0.0022 | 0.0032 | 0.0053 | 0.0077 | 0.0114 | 0.0151 | 82% |
| Pb–Br | 2.902 | 1 | 0.0027 | 0.0046 | 0.0081 | 0.0119 | 0.0177 | 0.0235 | 73% |
| Pb–Br | 2.923 | 1 | 0.0030 | 0.0054 | 0.0097 | 0.0143 | 0.0213 | 0.0283 | 74% |
| Pb–Br | 2.941 | 1 | 0.0029 | 0.0052 | 0.0094 | 0.0138 | 0.0205 | 0.0272 | 71% |
| Pb–Br | 2.953 | 1 | 0.0029 | 0.0052 | 0.0093 | 0.0137 | 0.0203 | 0.0270 | 78% |
| Pb–Br | 2.961 | 1 | 0.0029 | 0.0049 | 0.0087 | 0.0128 | 0.0190 | 0.0253 | 76% |
| Pb–Br | 2.964 | 1 | 0.0030 | 0.0053 | 0.0097 | 0.0142 | 0.0211 | 0.0281 | 63% |
| Pb–Br | 2.971 | 1 | 0.0028 | 0.0047 | 0.0085 | 0.0124 | 0.0184 | 0.0245 | 69% |
| Pb–Br | 2.980 | 1 | 0.0030 | 0.0055 | 0.0099 | 0.0146 | 0.0217 | 0.0288 | 61% |
| Pb–Br | 2.980 | 1 | 0.0028 | 0.0047 | 0.0084 | 0.0122 | 0.0182 | 0.0241 | 68% |
| Pb–Br | 2.986 | 1 | 0.0032 | 0.0062 | 0.0115 | 0.0169 | 0.0251 | 0.0334 | 74% |
| Pb–Br | 2.997 | 1 | 0.0031 | 0.0055 | 0.0100 | 0.0147 | 0.0219 | 0.0291 | 68% |
| Pb–Br | 3.001 | 1 | 0.0032 | 0.0060 | 0.0111 | 0.0163 | 0.0243 | 0.0323 | 63% |
| Pb–Br | 3.005 | 1 | 0.0034 | 0.0070 | 0.0129 | 0.0191 | 0.0284 | 0.0378 | 72% |
| Pb–Br | 3.007 | 1 | 0.0031 | 0.0055 | 0.0099 | 0.0146 | 0.0217 | 0.0288 | 67% |
| Pb–Br | 3.036 | 1 | 0.0033 | 0.0065 | 0.0119 | 0.0176 | 0.0262 | 0.0349 | 60% |
| Pb–Br | 3.061 | 1 | 0.0030 | 0.0054 | 0.0099 | 0.0146 | 0.0216 | 0.0288 | 62% |
| Pb–Br | 3.064 | 1 | 0.0037 | 0.0076 | 0.0142 | 0.0210 | 0.0313 | 0.0416 | 55% |
| Pb–Br | 3.069 | 1 | 0.0038 | 0.0084 | 0.0159 | 0.0235 | 0.0351 | 0.0467 | 58% |
| Pb–Br | 3.083 | 1 | 0.0035 | 0.0071 | 0.0133 | 0.0196 | 0.0292 | 0.0388 | 60% |
| Pb–Br | 3.084 | 1 | 0.0035 | 0.0071 | 0.0132 | 0.0196 | 0.0292 | 0.0388 | 60% |
| Pb–Br | 3.088 | 1 | 0.0031 | 0.0059 | 0.0107 | 0.0158 | 0.0235 | 0.0313 | 69% |
| Pb–Br | 3.102 | 1 | 0.0040 | 0.0088 | 0.0165 | 0.0244 | 0.0365 | 0.0485 | 49% |
| Pb–Br | 3.111 | 1 | 0.0033 | 0.0064 | 0.0118 | 0.0174 | 0.0259 | 0.0344 | 57% |
| Pb–Br | 3.111 | 1 | 0.0041 | 0.0092 | 0.0175 | 0.0259 | 0.0387 | 0.0515 | 47% |
| Pb–Br | 3.128 | 1 | 0.0038 | 0.0080 | 0.0150 | 0.0222 | 0.0331 | 0.0440 | 54% |
| Pb–Br | 3.130 | 1 | 0.0041 | 0.0094 | 0.0177 | 0.0263 | 0.0392 | 0.0522 | 64% |
| Pb–Br | 3.151 | 1 | 0.0052 | 0.0136 | 0.0262 | 0.0390 | 0.0582 | 0.0776 | 31% |
| Pb–Br | 3.159 | 1 | 0.0042 | 0.0098 | 0.0187 | 0.0277 | 0.0414 | 0.0551 | 63% |
| Pb–Br | 3.177 | 1 | 0.0046 | 0.0110 | 0.0209 | 0.0311 | 0.0464 | 0.0618 | 38% |
| Pb–Br | 3.215 | 1 | 0.0045 | 0.0107 | 0.0204 | 0.0303 | 0.0453 | 0.0603 | 42% |
| Pb–Br | 3.218 | 1 | 0.0046 | 0.0119 | 0.0227 | 0.0338 | 0.0505 | 0.0673 | 30% |
| Pb–Br | 3.234 | 1 | 0.0046 | 0.0110 | 0.0209 | 0.0311 | 0.0464 | 0.0618 | 40% |
| Pb–Br | 3.236 | 1 | 0.0051 | 0.0134 | 0.0259 | 0.0385 | 0.0575 | 0.0766 | 34% |

Where a shell is narrow, a measurement sees its thermal σ² and the static variance of its lengths added together. By kind, and split at any gap of over 0.2 Å, these are:

| Pair | Contacts in the primitive cell | Mean length (Å) | Static variance (Å²) | Thermal σ² at 20 K (Å²) | At 300 K | Range of lengths (Å) | Range of σ² at 300 K |
| --- | --- | --- | --- | --- | --- | --- | --- |
| K–O | 4 | 2.914 | 0.0111 | 0.0097 | 0.0384 | 2.799 to 3.030 | 0.0230 to 0.0559 |
| Br–O from 3.21 Å | 4 | 3.240 | 0.0004 | 0.0048 | 0.0149 | 3.213 to 3.262 | 0.0146 to 0.0151 |
| Br–O from 3.49 Å | 20 | 3.731 | 0.0204 | 0.0066 | 0.0272 | 3.489 to 3.964 | 0.0204 to 0.0352 |
| Pb–O | 12 | 2.225 | 0.0012 | 0.0029 | 0.0049 | 2.184 to 2.288 | 0.0042 to 0.0065 |
| K–Br | 108 | 3.334 | 0.0183 | 0.0068 | 0.0359 | 3.104 to 3.840 | 0.0131 to 0.1390 |
| Ca–Br | 6 | 2.919 | 0.0131 | 0.0041 | 0.0149 | 2.765 to 3.106 | 0.0065 to 0.0317 |
| Pb–Br | 36 | 3.040 | 0.0132 | 0.0035 | 0.0195 | 2.799 to 3.236 | 0.0067 to 0.0390 |

#### Pair distribution

Every pair within 13.5 Å adds a Gaussian of variance σ² at its distance. With ρᵢⱼ(r) the pairs of two elements per Å and per atom, each counted from both of its atoms, ρ the atoms per Å³ and w an element's weight, G(r) = Σ wᵢ·wⱼ·ρᵢⱼ(r)/(⟨w⟩²·r) − 4πr·ρ. Here ρ = 1/31.441. For X-rays w is taken as the atomic number, and for neutrons it is the natural element's scattering length in pymatgen's table. At 300 K, in 1/Å²:

| r (Å) | X-rays | neutrons |
| --- | --- | --- |
| 1.20 | −0.48 | −0.48 |
| 1.30 | −0.52 | −0.52 |
| 1.40 | −0.56 | −0.56 |
| 1.50 | −0.60 | −0.60 |
| 1.60 | −0.64 | −0.64 |
| 1.70 | −0.68 | −0.68 |
| 1.80 | −0.72 | −0.72 |
| 1.90 | −0.76 | −0.76 |
| 2.00 | −0.80 | −0.79 |
| 2.10 | −0.72 | −0.50 |
| 2.20 | −0.47 | 0.29 |
| 2.30 | −0.69 | −0.27 |
| 2.40 | −0.92 | −0.86 |
| 2.50 | −0.99 | −0.98 |
| 2.60 | −0.99 | −0.97 |
| 2.70 | −0.73 | −0.69 |
| 2.80 | −0.12 | −0.17 |
| 2.90 | 0.49 | 0.28 |
| 3.00 | 0.99 | 0.72 |
| 3.10 | 1.12 | 1.00 |
| 3.20 | 0.99 | 1.05 |
| 3.30 | 0.78 | 0.90 |
| 3.40 | 0.67 | 0.69 |
| 3.50 | 0.73 | 0.60 |
| 3.60 | 0.38 | 0.41 |
| 3.70 | 0.48 | 0.48 |
| 3.80 | 1.05 | 0.77 |
| 3.90 | 0.99 | 0.74 |
| 4.00 | 0.37 | 0.41 |
| 4.10 | −0.03 | 0.13 |
| 4.20 | −0.18 | −0.03 |
| 4.30 | −0.25 | −0.15 |
| 4.40 | −0.29 | −0.23 |
| 4.50 | −0.28 | −0.26 |
| 4.60 | −0.25 | −0.27 |
| 4.70 | −0.24 | −0.27 |
| 4.80 | −0.26 | −0.30 |
| 4.90 | −0.33 | −0.44 |
| 5.00 | −0.44 | −0.60 |
| 5.10 | −0.57 | −0.72 |
| 5.20 | −0.73 | −0.77 |
| 5.30 | −0.82 | −0.75 |
| 5.40 | −0.83 | −0.67 |
| 5.50 | −0.80 | −0.59 |
| 5.60 | −0.72 | −0.50 |
| 5.70 | −0.54 | −0.34 |
| 5.80 | −0.24 | −0.08 |
| 5.90 | 0.14 | 0.22 |
| 6.00 | 0.54 | 0.54 |
| 6.10 | 0.87 | 0.79 |
| 6.20 | 1.01 | 0.89 |
| 6.30 | 0.98 | 0.87 |
| 6.40 | 0.86 | 0.75 |
| 6.50 | 0.70 | 0.60 |
| 6.60 | 0.50 | 0.44 |
| 6.70 | 0.25 | 0.24 |
| 6.80 | −0.01 | 0.06 |
| 6.90 | −0.22 | −0.11 |
| 7.00 | −0.38 | −0.25 |
| 7.10 | −0.43 | −0.31 |
| 7.20 | −0.36 | −0.27 |
| 7.30 | −0.20 | −0.16 |
| 7.40 | −0.05 | −0.07 |
| 7.50 | 0.01 | −0.05 |
| 7.60 | −0.03 | −0.11 |
| 7.70 | −0.12 | −0.21 |
| 7.80 | −0.22 | −0.30 |
| 7.90 | −0.29 | −0.35 |
| 8.00 | −0.33 | −0.39 |

#### Kinetic energies and isotopes

An atom's kinetic energy K is half of its share of every mode's energy, and its mean force constant is its mass times its mean square angular frequency. K exceeds the classical 3kT/2 by an amount that, when hot, goes as the force constant over the mass, so among one element's sites the stiffest draws the heavy isotopes most. Modes too soft to count elsewhere are given their classical energy here. For a nominal isotope one unit heavier than the element's mean mass m, whether or not it has one, ln β = (K/kT − 3/2)/(m + 1), to first order in the mass. For the first site below at 300 K that is (48.455/25.852 − 1.5)/(16.00 + 1) = 22.02×10⁻³. Between two phases at equilibrium the difference of their 1000 ln β is the vibrational part of the fractionation, per thousand. In the heaviest elements the nucleus's size matters more.

| Element | Atoms | Nearest neighbour (Å) | K at 20 K (meV) | K at 300 K | K at 600 K | Force constant (N/m) | 1000 ln β at 300 K | At 600 K |
| --- | --- | --- | --- | --- | --- | --- | --- | --- |
| O | 1 | 2.184 | 32.947 | 48.455 | 82.632 | 131 | 22.02 | 5.78 |
| O | 1 | 2.192 | 34.846 | 49.773 | 83.367 | 150 | 25.02 | 6.61 |
| O | 1 | 2.188 | 33.018 | 48.539 | 82.681 | 132 | 22.21 | 5.83 |
| O | 1 | 2.193 | 34.705 | 49.723 | 83.340 | 150 | 24.91 | 6.58 |
| K | 1 | 3.235 | 9.654 | 39.644 | 77.991 | 27 | 0.84 | 0.21 |
| K | 1 | 2.799 | 10.900 | 39.879 | 78.109 | 34 | 1.06 | 0.27 |
| K | 1 | 3.104 | 10.842 | 39.918 | 78.130 | 36 | 1.10 | 0.28 |
| K | 1 | 3.157 | 9.965 | 39.714 | 78.026 | 29 | 0.90 | 0.23 |
| K | 1 | 3.255 | 9.547 | 39.621 | 77.979 | 26 | 0.81 | 0.20 |
| K | 1 | 3.173 | 9.299 | 39.596 | 77.967 | 25 | 0.79 | 0.20 |
| K | 1 | 3.030 | 10.229 | 39.769 | 78.054 | 31 | 0.96 | 0.24 |
| K | 1 | 3.154 | 10.286 | 39.770 | 78.054 | 31 | 0.96 | 0.24 |
| K | 1 | 3.222 | 9.480 | 39.616 | 77.977 | 26 | 0.81 | 0.20 |
| K | 1 | 2.819 | 11.015 | 39.904 | 78.122 | 35 | 1.09 | 0.27 |
| K | 1 | 3.130 | 10.936 | 39.915 | 78.128 | 36 | 1.10 | 0.28 |
| K | 1 | 3.115 | 10.138 | 39.748 | 78.043 | 30 | 0.94 | 0.24 |
| K | 1 | 3.227 | 9.574 | 39.632 | 77.985 | 27 | 0.82 | 0.21 |
| K | 1 | 3.187 | 9.187 | 39.568 | 77.953 | 25 | 0.76 | 0.19 |
| K | 1 | 3.007 | 10.279 | 39.774 | 78.057 | 31 | 0.96 | 0.24 |
| K | 1 | 3.142 | 10.335 | 39.783 | 78.061 | 31 | 0.97 | 0.24 |
| Ca | 1 | 2.765 | 16.161 | 41.288 | 78.828 | 81 | 2.36 | 0.60 |
| Br | 1 | 3.017 | 8.519 | 39.464 | 77.901 | 44 | 0.33 | 0.08 |
| Br | 1 | 3.155 | 7.484 | 39.305 | 77.821 | 34 | 0.25 | 0.06 |
| Br | 1 | 2.803 | 7.865 | 39.459 | 77.898 | 43 | 0.33 | 0.08 |
| Br | 1 | 3.005 | 7.645 | 39.356 | 77.846 | 37 | 0.28 | 0.07 |
| Br | 1 | 2.799 | 7.774 | 39.430 | 77.884 | 42 | 0.31 | 0.08 |
| Br | 1 | 3.007 | 7.756 | 39.349 | 77.842 | 36 | 0.27 | 0.07 |
| Br | 1 | 2.910 | 7.756 | 39.371 | 77.854 | 38 | 0.28 | 0.07 |
| Br | 1 | 2.823 | 7.948 | 39.443 | 77.890 | 42 | 0.32 | 0.08 |
| Br | 1 | 3.151 | 7.088 | 39.248 | 77.792 | 30 | 0.22 | 0.06 |
| Br | 1 | 3.102 | 6.496 | 39.184 | 77.760 | 26 | 0.19 | 0.05 |
| Br | 1 | 2.971 | 8.223 | 39.428 | 77.882 | 41 | 0.31 | 0.08 |
| Br | 1 | 2.980 | 7.987 | 39.403 | 77.870 | 40 | 0.30 | 0.08 |
| Br | 1 | 2.941 | 7.106 | 39.279 | 77.808 | 32 | 0.24 | 0.06 |
| Br | 1 | 2.902 | 7.254 | 39.308 | 77.822 | 34 | 0.25 | 0.06 |
| Br | 1 | 2.961 | 9.334 | 39.609 | 77.973 | 53 | 0.40 | 0.10 |
| Br | 1 | 3.036 | 7.741 | 39.338 | 77.837 | 36 | 0.27 | 0.07 |
| Br | 1 | 3.083 | 8.255 | 39.416 | 77.876 | 41 | 0.31 | 0.08 |
| Br | 1 | 3.123 | 7.418 | 39.302 | 77.819 | 33 | 0.25 | 0.06 |
| Br | 1 | 2.765 | 8.004 | 39.510 | 77.925 | 47 | 0.35 | 0.09 |
| Br | 1 | 3.195 | 6.518 | 39.188 | 77.762 | 26 | 0.20 | 0.05 |
| Br | 1 | 3.156 | 6.570 | 39.201 | 77.769 | 27 | 0.20 | 0.05 |
| Br | 1 | 2.997 | 7.656 | 39.335 | 77.835 | 35 | 0.27 | 0.07 |
| Br | 1 | 2.953 | 7.620 | 39.331 | 77.833 | 35 | 0.26 | 0.07 |
| Br | 1 | 2.923 | 7.868 | 39.393 | 77.865 | 39 | 0.29 | 0.07 |
| Br | 1 | 3.111 | 7.248 | 39.276 | 77.806 | 32 | 0.24 | 0.06 |
| Br | 1 | 3.064 | 6.570 | 39.195 | 77.765 | 27 | 0.20 | 0.05 |
| Br | 1 | 2.980 | 8.282 | 39.437 | 77.887 | 42 | 0.32 | 0.08 |
| Br | 1 | 2.964 | 7.827 | 39.372 | 77.855 | 38 | 0.28 | 0.07 |
| Br | 1 | 2.803 | 7.687 | 39.402 | 77.870 | 40 | 0.30 | 0.08 |
| Br | 1 | 2.986 | 7.730 | 39.364 | 77.851 | 37 | 0.28 | 0.07 |
| Br | 1 | 2.891 | 9.485 | 39.659 | 77.999 | 56 | 0.42 | 0.11 |
| Br | 1 | 3.001 | 7.785 | 39.347 | 77.842 | 36 | 0.27 | 0.07 |
| Pb | 1 | 2.193 | 6.917 | 39.346 | 77.844 | 95 | 0.11 | 0.03 |
| Pb | 1 | 2.220 | 7.547 | 39.474 | 77.910 | 117 | 0.13 | 0.03 |
| Pb | 1 | 2.188 | 6.800 | 39.333 | 77.838 | 93 | 0.10 | 0.03 |
| Pb | 1 | 2.211 | 7.595 | 39.504 | 77.925 | 122 | 0.13 | 0.03 |
| Pb | 1 | 2.799 | 5.987 | 39.154 | 77.745 | 62 | 0.07 | 0.02 |
| Pb | 1 | 2.803 | 6.368 | 39.212 | 77.774 | 72 | 0.08 | 0.02 |
| Pb | 1 | 2.192 | 6.999 | 39.361 | 77.852 | 98 | 0.11 | 0.03 |
| Pb | 1 | 2.226 | 7.576 | 39.475 | 77.910 | 117 | 0.13 | 0.03 |
| Pb | 1 | 2.184 | 6.855 | 39.344 | 77.844 | 95 | 0.11 | 0.03 |
| Pb | 1 | 2.209 | 7.600 | 39.513 | 77.930 | 124 | 0.14 | 0.03 |
| Pb | 1 | 2.803 | 5.838 | 39.135 | 77.735 | 59 | 0.07 | 0.02 |

### Limits

As a test, six supercells were drawn from the harmonic phonons' own distribution of displacements, with zero-point motion. This is the rms force that the harmonic constants miss in them, as a share of the whole, at the first of 100, 300 and 600 K where it passes 40%. The test's supercell is smaller than the phonons', and has harmonic constants of its own. A large share need not shift an element's mean frequency much.

| T (K) | All atoms of ordering F1-1 | O | K | Ca | Br | Pb |
| --- | --- | --- | --- | --- | --- | --- |
| 300 | 44% | 35% | 58% | 21% | 46% | 36% |

| T (K) | All atoms of ordering F1-40 | O | Pb | K | Br | Ca |
| --- | --- | --- | --- | --- | --- | --- |
| 300 | 38% | 27% | 33% | 43% | 42% | 59% |
| 600 | 65% | 36% | 69% | 63% | 69% | 45% |

The motion is harmonic, so the peaks are symmetric. These values have no error bar of their own. In ordering F1-1 44% of the rms force at 300 K isn't harmonic, so its values at that temperature and above are rough. In ordering F1-40 65% of the rms force at 600 K isn't harmonic, so its values at that temperature and above are rough. For Ca in ordering F1-40 59% of the rms force isn't harmonic at 300 K, so that element's motion is rough from there. No separate long-range electric term is added to the phonons, so the splitting of longitudinal from transverse optical modes is missing at Γ and rough near it. The K–Br shell has no clear end, as the next distance after 4.012 Å is 4.203 Å. The Pb–Br shell has no clear end, as the next distance after 3.558 Å is 3.664 Å. A shell ends at the widest gap in its distances that begins within 1.35 times the shortest. For loose contacts a small change of structure can move that end far, so their counts and means can't be compared between polymorphs. The Br–O contacts stop at 4.235 Å, and the next is at 4.485 Å.

## Optical properties of K16CaPb11Br32O4 in polymorph F1

Values are weighted means over 2 orderings of this polymorph, ordering F1-1 (P1) (77%) and ordering F1-40 (P1) (23%), which together stand for 100% of its weight at 300 K. Each one's share includes the orderings that it stands for, which have no DFT of their own.

### Ordering F1-1 (P1)

#### Set-up

The cell has 64 atoms, and these vectors in Å, which fix the axes x, y and z and all fractional coordinates: a₁ = (11.7165, -0.0068, 0.0045); a₂ = (-5.1591, 10.8412, 0.0235); a₃ = (-3.2673, -4.8123, 16.1711). The ground state is that of r²SCAN+rVV10 in VASP, at 600 eV on a 2×2×1 mesh, with 578 valence electrons.

```
       N       E                     dE             d eps       ncg     rms          rms(c)
DAV:   1    -0.129720872246E+04   -0.12972E+04   -0.10081E+01  3720   0.132E+01    0.334E+00
DAV:   2    -0.129699658410E+04    0.21214E+00   -0.16809E+00  4545   0.707E+00    0.239E+00
DAV:   3    -0.129699054671E+04    0.60374E-02   -0.33710E-01  4995   0.181E+00    0.156E+00
DAV:   4    -0.129698844958E+04    0.20971E-02   -0.48211E-02  4500   0.131E+00    0.819E-01
DAV:   5    -0.129698198649E+04    0.64631E-02   -0.36305E-02  4635   0.731E-01    0.343E-01
DAV:   6    -0.129698242544E+04   -0.43895E-03   -0.26183E-02  5160   0.557E-01    0.297E-01
DAV:   7    -0.129698178306E+04    0.64238E-03   -0.49718E-03  4440   0.239E-01    0.196E-01
DAV:   8    -0.129698140617E+04    0.37688E-03   -0.30376E-03  4920   0.174E-01    0.872E-02
DAV:   9    -0.129698135723E+04    0.48946E-04   -0.45339E-04  4440   0.661E-02    0.537E-02
DAV:  10    -0.129698130676E+04    0.50466E-04   -0.23956E-04  4080   0.602E-02    0.248E-02
DAV:  11    -0.129698131185E+04   -0.50866E-05   -0.15842E-04  3855   0.358E-02
   1 F= -.12969813E+04 E0= -.12969813E+04  d E =-.274302E-36
```

Its density was then held while many empty bands were found on other meshes. ε₂ is the sum of the squared dipoles of all the vertical transitions at each energy, broadened by Gaussians of 0.1 eV, since tetrahedra need too much memory in so large a cell. This treats electrons and holes as independent, so it has no excitons, no local fields and no transitions that need a phonon. These are the optical run's main settings.

```
ENCUT = 600
NBANDS = 843
ISMEAR = 0
SIGMA = 0.1
METAGGA = R2SCAN
LUSE_VDW = True
BPARAM = 11.95
CPARAM = 0.0093
ICHARG = 11
LOPTICS = True
OMEGAMAX = 120
NEDOS = 12001
CSHIFT = 1e-06
```

#### Convergence

On the 1×1×1 mesh VASP's real part begins with the static tensor:

```
  frequency dependent      REAL DIELECTRIC FUNCTION (independent particle, no local field effects) density-density
     E(ev)        X           Y           Z
    0.000000    3.798419    3.726896    3.813231
```

On the 2×2×2 mesh VASP's real part begins with the static tensor:

```
  frequency dependent      REAL DIELECTRIC FUNCTION (independent particle, no local field effects) density-density
     E(ev)        X           Y           Z
    0.000000    3.810015    3.756896    3.807051
```

| Mesh | Distinct points | Bands | Complete to (eV) | Least direct gap (eV) | ε₁(0) along x | Along y | Along z | Mean |
| --- | --- | --- | --- | --- | --- | --- | --- | --- |
| 1×1×1 | 1 | 870 | 23.98 | 3.765 | 3.798 | 3.727 | 3.813 | 3.779 |
| 2×2×2 | 8 | 870 | 23.83 | 3.683 | 3.810 | 3.757 | 3.807 | 3.791 |

A run is complete up to its top band's lowest level, measured from the valence top. VASP rounds the number of bands up to suit its processors, so two meshes can have unlike numbers. The finer mesh is the one used from here on. As a check, the static limit was also summed directly from the dipoles at the mesh's points, as ε = 1 + (8π e²/V) Σ w r²/ΔE, where r² is the squared dipole as a mean over x, y and z, with e² = 14.400 eV Å, V = 2055.08 Å³ and w each point's weight with its spins. That gives 3.791, against 3.791 from VASP. Up to 21 eV, where both runs are complete, this sum is 3.649 on the coarser mesh and 3.661 on the finer. The table shows how this sum and the oscillator strengths build up with the transitions' energy.

| Up to (eV) | ε₁(0) so far | Electrons' worth of strength |
| --- | --- | --- |
| 4 | 1.035 | 0.77 |
| 5 | 1.470 | 14.53 |
| 6 | 2.057 | 40.56 |
| 7 | 2.352 | 58.91 |
| 8 | 2.574 | 77.55 |
| 9 | 2.818 | 103.88 |
| 10 | 3.026 | 131.78 |
| 11 | 3.186 | 157.94 |
| 12 | 3.311 | 182.59 |
| 14 | 3.456 | 218.63 |
| 16 | 3.536 | 245.03 |
| 18 | 3.584 | 265.63 |
| 20 | 3.629 | 289.74 |
| 22 | 3.691 | 330.72 |
| 24 | 3.737 | 366.73 |
| 26 | 3.756 | 384.14 |
| 28 | 3.766 | 394.75 |
| 30 | 3.772 | 402.59 |
| all | 3.791 | 436.59 |

A complete set of bands would give about the cell's 578 electrons, so 141 are missing, all in transitions above 23.83 eV. One electron's strength at the energy ΔE adds (4π e² ħ²/mV)/ΔE² = 0.67 eV²/ΔE² to the static permittivity. So the permittivity here is too low, by at most 141 × 0.67/23.83² = 0.17, and by less as far as those transitions lie higher.

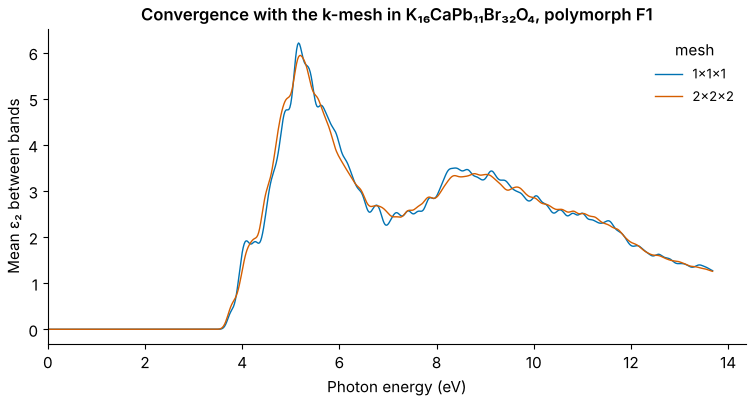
Ordering F1-1 (P1). The mean ε₂ of transitions between bands on each k-mesh, as calculated, with no shift and no further smoothing.

#### The gap

The band edges were sought on the finer mesh and in a further run at the held density, at Γ and at the band edges' own points. These are VASP's levels in eV round the gap, where the edges and the least direct gap lie.

```
 k-point     4 :       0.5000    0.5000    0.0000
  band No.  band energies     occupation
    288       0.0818      2.00000
    289       0.2481      2.00000
    290       3.9590      0.00000
    291       4.0142      0.00000
 k-point     1 :       0.5000    0.0000    0.5000
  band No.  band energies     occupation
    288       0.1364      2.00000
    289       0.2135      2.00000
    290       3.8968      0.00000
    291       4.0248      0.00000
```

So r²SCAN+rVV10 has the valence top at (0.5, 0.5, 0) and the conduction bottom at (0.5, 0, 0.5), and its gap is 3.8968 − 0.2481 = 3.649 eV. The least direct gap is 3.683 eV, at (0.5, 0, 0.5).

A semilocal functional tends to make gaps too narrow, so the levels were calculated again in the hybrid HSE06. A gap needs fewer k-points than a spectrum does. It was run at 500 eV on a 2×2×1 mesh, with the band edges' own points added at no weight where the mesh lacks them. r²SCAN was run first with the same settings and no rVV10, to give the starting orbitals and a gap to compare with.

```
 k-point     4 :       0.5000    0.5000    0.0000
  band No.  band energies     occupation
    288       0.0938      2.00000
    289       0.2593      2.00000
    290       4.0104      0.00000
    291       4.0650      0.00000
 k-point     6 :       0.3333    0.0000    0.5000
  band No.  band energies     occupation
    288       0.1341      2.00000
    289       0.2204      2.00000
    290       3.9693      0.00000
    291       4.0693      0.00000
```

Its gap is 3.9693 − 0.2593 = 3.710 eV, and its least direct gap among these few points 3.749 eV. The hybrid then took these settings and cycles.

```
ENCUT = 500
NBANDS = 336
GGA = PE
LHFCALC = True
HFSCREEN = 0.20787
PRECFOCK = Fast
```

```
       N       E                     dE             d eps       ncg     rms          rms(c)
DAV:   1    -0.310734579302E+03   -0.31073E+03   -0.30299E+01  5472   0.370E+01    0.580E+00
DAV:   2    -0.310520887846E+03    0.21369E+00   -0.14300E+00  6240   0.546E+00    0.446E+00
DAV:   3    -0.310265707286E+03    0.25518E+00   -0.38504E-01  6048   0.369E+00    0.309E+00
DAV:   4    -0.310175764495E+03    0.89943E-01   -0.14627E-01  5648   0.232E+00    0.218E+00
DAV:   5    -0.310144645531E+03    0.31119E-01   -0.47674E-02  4496   0.133E+00    0.155E+00
DAV:   6    -0.310134218489E+03    0.10427E-01   -0.23147E-02  4992   0.769E-01    0.111E+00
DAV:   7    -0.310130273507E+03    0.39450E-02   -0.65901E-03  3504   0.494E-01    0.807E-01
DAV:   8    -0.310128604809E+03    0.16687E-02   -0.26675E-03  3216   0.318E-01    0.589E-01
DAV:   9    -0.310127888476E+03    0.71633E-03   -0.11575E-03  2576   0.235E-01    0.431E-01
DAV:  10    -0.310127576004E+03    0.31247E-03   -0.82583E-04  2304   0.168E-01
   1 F= -.31012758E+03 E0= -.31012758E+03  d E =-.189023E-39
```

These are its levels at every point that was run.

```
 k-point     1 :       0.0000    0.0000    0.0000
  band No.  band energies     occupation
    288      -0.2648      2.00000
    289      -0.1633      2.00000
    290       4.1494      0.00000
    291       4.2421      0.00000
 k-point     2 :       0.5000    0.0000    0.0000
  band No.  band energies     occupation
    288      -0.2849      2.00000
    289      -0.1309      2.00000
    290       4.1473      0.00000
    291       4.2337      0.00000
 k-point     3 :       0.0000    0.5000    0.0000
  band No.  band energies     occupation
    288      -0.2992      2.00000
    289      -0.1611      2.00000
    290       4.1509      0.00000
    291       4.1912      0.00000
 k-point     4 :       0.5000    0.5000    0.0000
  band No.  band energies     occupation
    288      -0.2675      2.00000
    289      -0.0999      2.00000
    290       4.1558      0.00000
    291       4.2088      0.00000
 k-point     5 :      -0.3333    0.3333    0.0000
  band No.  band energies     occupation
    288      -0.2612      2.00000
    289      -0.1231      2.00000
    290       4.1500      0.00000
    291       4.2145      0.00000
 k-point     6 :       0.3333    0.0000    0.5000
  band No.  band energies     occupation
    288      -0.2250      2.00000
    289      -0.1437      2.00000
    290       4.1129      0.00000
    291       4.2151      0.00000
```

The valence top lies at (0.5, 0.5, 0) and the conduction bottom at (0.333, 0, 0.5), so the gap is 4.1129 − (-0.0999) = 4.213 eV. Among these points the least direct gap is 4.256 eV, at (0.5, 0.5, 0). At the same settings the hybrid thus changes the gap by +0.503 eV. Those settings, with no rVV10, a lower cutoff and fewer points, take the gap from r²SCAN+rVV10's 3.649 to 3.710 eV, which no error bar here covers. Against the gap of the spectrum's own bands, HSE06's lies 4.2128 − 3.6487 = 0.5641 eV higher. Moving all their empty levels up by that puts their least direct gap at 3.683 + 0.564 = 4.25 eV.

For an error bar both were run again on a 1×1×1 mesh. First r²SCAN, then HSE06:

```
 k-point     2 :      -0.3333    0.3333    0.0000
  band No.  band energies     occupation
    288       0.0970      2.00000
    289       0.2407      2.00000
    290       4.0014      0.00000
    291       4.0717      0.00000
 k-point     3 :       0.3333    0.0000    0.5000
  band No.  band energies     occupation
    288       0.1344      2.00000
    289       0.2226      2.00000
    290       3.9684      0.00000
    291       4.0689      0.00000
```

```
 k-point     2 :      -0.3333    0.3333    0.0000
  band No.  band energies     occupation
    288      -0.2605      2.00000
    289      -0.1210      2.00000
    290       4.1492      0.00000
    291       4.2132      0.00000
 k-point     3 :       0.3333    0.0000    0.5000
  band No.  band energies     occupation
    288      -0.2244      2.00000
    289      -0.1420      2.00000
    290       4.1128      0.00000
    291       4.2147      0.00000
```

Here the gaps are 3.9684 − 0.2407 = 3.728 eV and 4.1128 − (-0.1210) = 4.234 eV, so the hybrid's change is +0.506 eV. HSE06's gaps on the two meshes differ by |4.2128 − 4.2338| = 0.0210 eV.

Heavy atoms' orbitals make up part of the band edges, so r²SCAN was also run with spinors and spin–orbit coupling, self-consistently on a 1×1×1 mesh with the band edges' own points added. Without the coupling it gave edges that are already printed above. These are the edges with it, where each level holds one electron.

```
 k-point     2 :      -0.3333    0.3333    0.0000
  band No.  band energies     occupation
    575       0.1049      1.00000
    576       0.1126      1.00000
    577       0.2224      1.00000
    578       0.2362      1.00000
    579       3.4380      0.00000
    580       3.4689      0.00000
    581       3.5204      0.00000
    582       3.5699      0.00000
```

The gap goes from 3.9684 − 0.2407 = 3.728 eV to 3.4380 − 0.2362 = 3.202 eV, a change of -0.526 eV. Added to HSE06's gap, that gives 3.69 eV. The spectrum below leaves the coupling out.

#### Which transitions are allowed

A transition's oscillator strength along an axis is f = ΔE |r|² / (ħ²/2m), with r the dipole between its two states, read from VASP's file WAVEDER. It is added up over degenerate levels, for one spin. ħ²/2m is 3.810 eV Å². Here and below, physical constants are CODATA's. V1 is the highest filled band and C1 the lowest empty one. Here a transition counts as allowed if f reaches 0.05 along some axis, as forbidden if it stays under 0.001, and as weak in between. These are the lowest at the points of the further run, among those from at most the 11 highest filled bands to at most the 7 lowest empty ones, with r²SCAN+rVV10's own energies.

At (0.5, 0, 0.5):

| ΔE (eV) | From | To | r² along x, y, z (Å²) | f along x | f along y | f along z | Kind |
| --- | --- | --- | --- | --- | --- | --- | --- |
| 3.683 | V1 (Br p 39%, O p 29% and Pb s 21%) | C1 (Pb p 59% and Br p 15%) | 0.0465, 0.0472, 0.0861 | 0.0449 | 0.0456 | 0.0832 | allowed |
| 3.760 | V2 (Br p 47%, O p 23% and Pb s 21%) | C1 (Pb p 59% and Br p 15%) | 0.0188, 0.0163, 0.1490 | 0.0185 | 0.0160 | 0.1470 | allowed |
| 3.811 | V1 (Br p 39%, O p 29% and Pb s 21%) | C2 (Pb p 61% and Br p 16%) | 0.1014, 0.0498, 0.2258 | 0.1015 | 0.0498 | 0.2258 | allowed |
| 3.866 | V3 (Br p 58%, Pb s 20% and O p 16%) | C1 (Pb p 59% and Br p 15%) | 0.0193, 0.0003, 0.0036 | 0.0196 | 0.0003 | 0.0037 | weak |
| 3.888 | V2 (Br p 47%, O p 23% and Pb s 21%) | C2 (Pb p 61% and Br p 16%) | 0.0002, 0.0313, 0.1318 | 0.0002 | 0.0319 | 0.1345 | allowed |
| 3.937 | V1 (Br p 39%, O p 29% and Pb s 21%) | C3 (Pb p 62% and Br p 17%) | 0.0461, 0.0033, 0.0008 | 0.0477 | 0.0034 | 0.0008 | weak |
| 3.962 | V4 (Br p 69%, Pb s 15% and O p 11%) | C1 (Pb p 59% and Br p 15%) | 0.1259, 0.0393, 0.0334 | 0.1309 | 0.0409 | 0.0348 | allowed |
| 3.969 | V1 (Br p 39%, O p 29% and Pb s 21%) | C4 (Pb p 65% and Br p 17%) | 0.0016, 0.0199, 0.0191 | 0.0017 | 0.0207 | 0.0199 | weak |
| 3.982 | V5 (Br p 62%, Pb s 17% and O p 14%) | C1 (Pb p 59% and Br p 15%) | 0.0104, 0.0369, 0.0048 | 0.0108 | 0.0385 | 0.0050 | weak |
| 3.994 | V3 (Br p 58%, Pb s 20% and O p 16%) | C2 (Pb p 61% and Br p 16%) | 0.0001, 0.0191, 0.2427 | 0.0001 | 0.0200 | 0.2544 | allowed |
| 4.014 | V2 (Br p 47%, O p 23% and Pb s 21%) | C3 (Pb p 62% and Br p 17%) | 0.1696, 0.0701, 0.0847 | 0.1787 | 0.0738 | 0.0893 | allowed |
| 4.023 | V6 (Br p 64%, O p 18% and Pb s 13%) | C1 (Pb p 59% and Br p 15%) | 0.0470, 0.0248, 0.1571 | 0.0496 | 0.0262 | 0.1659 | allowed |

At (-0.333, 0.333, 0):

| ΔE (eV) | From | To | r² along x, y, z (Å²) | f along x | f along y | f along z | Kind |
| --- | --- | --- | --- | --- | --- | --- | --- |
| 3.724 | V1 (Br p 41%, O p 28% and Pb s 21%) | C1 (Pb p 62% and Br p 16%) | 0.0307, 0.0553, 0.1933 | 0.0300 | 0.0540 | 0.1889 | allowed |
| 3.794 | V1 (Br p 41%, O p 28% and Pb s 21%) | C2 (Pb p 61% and Br p 16%) | 0.0619, 0.0357, 0.1516 | 0.0617 | 0.0355 | 0.1510 | allowed |
| 3.866 | V2 (Br p 46%, O p 23% and Pb s 21%) | C1 (Pb p 62% and Br p 16%) | 0.0038, 0.0017, 0.0304 | 0.0039 | 0.0017 | 0.0308 | weak |
| 3.910 | V1 (Br p 41%, O p 28% and Pb s 21%) | C3 (Pb p 61% and Br p 17%) | 0.0105, 0.0030, 0.0193 | 0.0107 | 0.0030 | 0.0198 | weak |
| 3.917 | V3 (Br p 53%, O p 20% and Pb s 19%) | C1 (Pb p 62% and Br p 16%) | 0.0532, 0.0035, 0.0316 | 0.0547 | 0.0036 | 0.0325 | allowed |
| 3.937 | V2 (Br p 46%, O p 23% and Pb s 21%) | C2 (Pb p 61% and Br p 16%) | 0.0321, 0.0576, 0.1349 | 0.0331 | 0.0595 | 0.1394 | allowed |
| 3.939 | V1 (Br p 41%, O p 28% and Pb s 21%) | C4 (Pb p 62% and Br p 16%) | 0.0945, 0.0184, 0.0120 | 0.0977 | 0.0190 | 0.0124 | allowed |
| 3.987 | V3 (Br p 53%, O p 20% and Pb s 19%) | C2 (Pb p 61% and Br p 16%) | 0.0264, 0.0024, 0.0487 | 0.0276 | 0.0025 | 0.0510 | allowed |
| 3.988 | V1 (Br p 41%, O p 28% and Pb s 21%) | C5 (Pb p 62% and Br p 17%) | 0.0224, 0.0127, 0.0119 | 0.0234 | 0.0133 | 0.0124 | weak |
| 4.031 | V4 (Br p 69%, Pb s 15% and O p 11%) | C1 (Pb p 62% and Br p 16%) | 0.0796, 0.0105, 0.0704 | 0.0842 | 0.0111 | 0.0744 | allowed |
| 4.053 | V2 (Br p 46%, O p 23% and Pb s 21%) | C3 (Pb p 61% and Br p 17%) | 0.0817, 0.0206, 0.0448 | 0.0870 | 0.0219 | 0.0476 | allowed |
| 4.066 | V5 (Br p 66%, Pb s 16% and O p 12%) | C1 (Pb p 62% and Br p 16%) | 0.0010, 0.0236, 0.0270 | 0.0011 | 0.0252 | 0.0288 | weak |

At (0.333, 0, 0.5):

| ΔE (eV) | From | To | r² along x, y, z (Å²) | f along x | f along y | f along z | Kind |
| --- | --- | --- | --- | --- | --- | --- | --- |
| 3.707 | V1 (Br p 39%, O p 29% and Pb s 21%) | C1 (Pb p 60% and Br p 15%) | 0.0513, 0.0466, 0.0721 | 0.0499 | 0.0453 | 0.0702 | allowed |
| 3.793 | V2 (Br p 46%, O p 24% and Pb s 21%) | C1 (Pb p 60% and Br p 15%) | 0.0154, 0.0177, 0.1572 | 0.0153 | 0.0177 | 0.1565 | allowed |
| 3.810 | V1 (Br p 39%, O p 29% and Pb s 21%) | C2 (Pb p 62% and Br p 16%) | 0.1083, 0.0604, 0.2316 | 0.1082 | 0.0604 | 0.2316 | allowed |
| 3.889 | V3 (Br p 57%, Pb s 20% and O p 17%) | C1 (Pb p 60% and Br p 15%) | 0.0111, 0.0006, 0.0140 | 0.0113 | 0.0006 | 0.0143 | weak |
| 3.896 | V2 (Br p 46%, O p 24% and Pb s 21%) | C2 (Pb p 62% and Br p 16%) | 0.0109, 0.0378, 0.1658 | 0.0111 | 0.0387 | 0.1696 | allowed |
| 3.936 | V1 (Br p 39%, O p 29% and Pb s 21%) | C3 (Pb p 62% and Br p 17%) | 0.0432, 0.0052, 0.0051 | 0.0447 | 0.0054 | 0.0052 | weak |
| 3.977 | V4 (Br p 63%, Pb s 17% and O p 14%) | C1 (Pb p 60% and Br p 15%) | 0.0524, 0.0113, 0.0330 | 0.0546 | 0.0118 | 0.0344 | allowed |
| 3.987 | V1 (Br p 39%, O p 29% and Pb s 21%) | C4 (Pb p 64% and Br p 17%) | 0.0016, 0.0071, 0.0048 | 0.0017 | 0.0074 | 0.0050 | weak |
| 3.991 | V3 (Br p 57%, Pb s 20% and O p 17%) | C2 (Pb p 62% and Br p 16%) | 0.0018, 0.0123, 0.1428 | 0.0018 | 0.0129 | 0.1496 | allowed |
| 4.022 | V2 (Br p 46%, O p 24% and Pb s 21%) | C3 (Pb p 62% and Br p 17%) | 0.1559, 0.0693, 0.0881 | 0.1646 | 0.0732 | 0.0930 | allowed |
| 4.026 | V5 (Br p 72%, Pb s 12% and O p 11%) | C1 (Pb p 60% and Br p 15%) | 0.0328, 0.0453, 0.0136 | 0.0347 | 0.0479 | 0.0144 | weak |
| 4.052 | V6 (Br p 63%, Pb s 17% and O p 15%) | C1 (Pb p 60% and Br p 15%) | 0.0536, 0.0249, 0.1578 | 0.0570 | 0.0265 | 0.1678 | allowed |

At Γ:

| ΔE (eV) | From | To | r² along x, y, z (Å²) | f along x | f along y | f along z | Kind |
| --- | --- | --- | --- | --- | --- | --- | --- |
| 3.765 | V1 (Br p 37%, O p 31% and Pb s 22%) | C1 (Pb p 62% and Br p 17%) | 0.0892, 0.0535, 0.1287 | 0.0882 | 0.0528 | 0.1272 | allowed |
| 3.855 | V2 (Br p 49%, O p 23% and Pb s 20%) | C1 (Pb p 62% and Br p 17%) | 0.0032, 0.0012, 0.0243 | 0.0032 | 0.0012 | 0.0245 | weak |
| 3.859 | V1 (Br p 37%, O p 31% and Pb s 22%) | C2 (Pb p 61% and Br p 16%) | 0.0249, 0.0131, 0.1091 | 0.0252 | 0.0133 | 0.1105 | allowed |
| 3.921 | V1 (Br p 37%, O p 31% and Pb s 22%) | C3 (Pb p 61% and Br p 15%) | 0.0002, 0.0014, 0.0468 | 0.0002 | 0.0015 | 0.0482 | weak |
| 3.949 | V2 (Br p 49%, O p 23% and Pb s 20%) | C2 (Pb p 61% and Br p 16%) | 0.0218, 0.0007, 0.1062 | 0.0226 | 0.0007 | 0.1101 | allowed |
| 3.949 | V3 (Br p 48%, O p 24% and Pb s 19%) | C1 (Pb p 62% and Br p 17%) | 0.0001, 0.0003, 0.0256 | 0.0001 | 0.0003 | 0.0265 | weak |
| 3.955 | V4 (Br p 64%, Pb s 19% and O p 11%) | C1 (Pb p 62% and Br p 17%) | 0.0627, 0.0000, 0.0360 | 0.0651 | 0.0000 | 0.0374 | allowed |
| 3.959 | V1 (Br p 37%, O p 31% and Pb s 22%) | C4 (Pb p 64% and Br p 15%) | 0.1122, 0.1279, 0.1541 | 0.1166 | 0.1330 | 0.1602 | allowed |
| 4.011 | V2 (Br p 49%, O p 23% and Pb s 20%) | C3 (Pb p 61% and Br p 15%) | 0.0006, 0.0495, 0.0832 | 0.0007 | 0.0521 | 0.0876 | allowed |
| 4.042 | V3 (Br p 48%, O p 24% and Pb s 19%) | C2 (Pb p 61% and Br p 16%) | 0.0000, 0.0287, 0.0739 | 0.0000 | 0.0305 | 0.0784 | allowed |
| 4.047 | V5 (Br p 77% and Pb s 14%) | C1 (Pb p 62% and Br p 17%) | 0.0000, 0.0027, 0.0198 | 0.0000 | 0.0028 | 0.0210 | weak |
| 4.049 | V2 (Br p 49%, O p 23% and Pb s 20%) | C4 (Pb p 64% and Br p 15%) | 0.0939, 0.0684, 0.1045 | 0.0998 | 0.0727 | 0.1110 | allowed |

The lowest transition, at (0.5, 0, 0.5), goes from Br p 39%, O p 29% and Pb s 21% to Pb p 59% and Br p 15%. It is allowed, with f = 0.083 along z.

#### The spectrum

These are rows of VASP's imaginary part, every 0.1 eV and then every 0.5, on the 2×2×2 mesh, from just under the gap, before any shift.

```
  frequency dependent IMAGINARY DIELECTRIC FUNCTION (independent particle, no local field effects) density-density
     E(ev)      X         Y         Z
    3.400000    0.000008    0.000008    0.000020
    3.500000    0.001185    0.001162    0.003044
    3.600000    0.031400    0.027700    0.080958
    3.700000    0.200242    0.152820    0.489459
    3.800000    0.432113    0.289276    1.011413
    3.900000    0.623991    0.413861    1.353106
    4.000000    1.215259    0.775742    1.822620
    4.100000    1.791608    1.048772    2.338978
    4.200000    1.931482    1.184944    2.605957
    4.300000    1.918298    1.581076    2.495854
    4.400000    2.205528    2.286829    2.761104
    4.500000    2.802701    2.916295    3.303473
    4.600000    3.328732    3.526535    3.374636
    4.700000    3.836769    4.623871    3.680937
    4.800000    4.272443    5.228130    4.423506
    4.900000    4.500699    5.670986    4.751763
    5.000000    4.791755    5.494333    5.041591
    5.100000    5.685886    5.709783    5.546120
    5.200000    6.182111    6.004540    5.655109
    5.300000    6.226084    5.754670    5.332065
    5.400000    5.720932    5.380780    5.016477
    5.500000    5.293758    5.157567    4.792358
    5.600000    5.276839    4.984629    4.436160
    5.700000    5.288795    4.514400    4.049239
    5.800000    5.003798    4.202474    3.807564
    5.900000    4.649449    3.829975    3.456985
    6.000000    4.348347    3.627375    3.192019
    6.100000    4.138636    3.397864    3.108041
    6.200000    3.887066    3.183642    3.042764
    6.300000    3.575109    3.022440    3.010431
    6.400000    3.244282    3.009656    2.974339
    6.500000    2.957437    2.791318    2.945635
    6.600000    2.750035    2.594342    2.730414
    6.700000    2.701991    2.661028    2.633559
    6.800000    2.621173    2.726768    2.673928
    6.900000    2.602273    2.713710    2.579364
    7.000000    2.561690    2.513572    2.483237
    7.100000    2.471722    2.398408    2.457163
    7.200000    2.381467    2.355879    2.574266
    7.300000    2.316089    2.375053    2.678320
    7.400000    2.374011    2.562288    2.759849
    7.500000    2.422820    2.581811    2.729766
    7.600000    2.576257    2.583052    2.789584
    7.700000    2.750988    2.625712    2.812313
    7.800000    2.908362    2.654669    2.954147
    7.900000    2.888936    2.572656    3.081443
    8.000000    2.845387    2.615282    3.124797
    8.100000    3.038365    2.862861    3.127823
    8.200000    3.247853    3.050530    3.208571
    8.300000    3.320821    3.191793    3.365308
    8.400000    3.382009    3.212216    3.384590
    8.500000    3.420183    3.197092    3.294501
    8.600000    3.466928    3.168882    3.314678
    8.700000    3.446345    3.160287    3.445483
    8.800000    3.420600    3.259174    3.419203
    8.900000    3.402510    3.299089    3.337515
    9.000000    3.448818    3.336823    3.295654
    9.100000    3.418805    3.280875    3.314076
    9.200000    3.291160    3.209082    3.276369
    9.300000    3.209205    3.116848    3.151891
    9.400000    3.070854    3.072582    3.011157
    9.500000    2.908794    3.145392    3.030862
    9.600000    2.853977    3.185491    3.171709
    9.700000    2.861466    3.107965    3.233455
    9.800000    2.759747    3.012777    3.169446
    9.900000    2.672373    2.949019    3.038768
   10.000000    2.703028    2.843245    3.021345
   10.100000    2.648401    2.774529    2.939204
   10.200000    2.652954    2.714256    2.795115
   10.300000    2.648732    2.697558    2.736252
   10.400000    2.555491    2.634783    2.693554
   10.500000    2.518997    2.594738    2.687053
   10.600000    2.477442    2.612408    2.685798
   10.700000    2.448228    2.582057    2.595106
   10.800000    2.512969    2.626254    2.546843
   10.900000    2.432608    2.599203    2.525005
   11.000000    2.427914    2.552824    2.546093
   11.100000    2.416314    2.517137    2.503906
   11.200000    2.378680    2.523809    2.437096
   11.300000    2.318936    2.549210    2.345066
   11.400000    2.240751    2.514811    2.206792
   11.500000    2.183855    2.473883    2.187198
   11.600000    2.143140    2.411834    2.120468
   11.700000    2.159860    2.340171    2.041977
   11.800000    2.061561    2.228576    1.986712
   11.900000    1.894834    2.068004    1.962058
   12.000000    1.810977    1.931520    1.923087
   12.100000    1.789784    1.820560    1.907675
   12.200000    1.710083    1.760265    1.832725
   12.300000    1.598928    1.705659    1.753133
   12.400000    1.555543    1.665218    1.664896
   12.500000    1.560693    1.659774    1.590675
   12.600000    1.556808    1.642055    1.570294
   12.700000    1.510252    1.591236    1.523139
   12.800000    1.473207    1.532299    1.497522
   12.900000    1.457715    1.500529    1.484338
   13.000000    1.460912    1.453970    1.472355
   13.100000    1.440947    1.415794    1.414176
   13.200000    1.384731    1.374568    1.364183
   13.300000    1.354224    1.371185    1.353077
   13.400000    1.345704    1.362849    1.309328
   13.500000    1.317308    1.340090    1.284898
   13.600000    1.299571    1.295912    1.258682
   14.000000    1.170488    1.178220    1.156241
   14.500000    1.002596    1.038331    0.989107
   15.000000    0.928937    0.923766    0.920615
   15.500000    0.808184    0.842002    0.824222
   16.000000    0.760796    0.786764    0.748298
   16.500000    0.701232    0.716068    0.698496
   17.000000    0.652076    0.654924    0.630345
   17.500000    0.576795    0.562291    0.564482
   18.000000    0.542080    0.569830    0.522314
   18.500000    0.513924    0.516088    0.508691
   19.000000    0.675695    0.685265    0.618905
   19.500000    0.731724    0.728219    0.771147
   20.000000    0.927665    0.955343    0.975535
   20.500000    1.092307    1.099674    1.118471
   21.000000    1.020906    0.985350    1.042645
   21.500000    1.026571    0.977043    1.028301
   22.000000    1.098245    1.076116    1.080208
   22.500000    1.038879    1.078564    1.043089
   23.000000    0.793274    0.857453    0.804595
   23.500000    0.644251    0.668727    0.637172
```

Every transition under 30 eV was moved up by the 0.564 eV that brings the gap to HSE06's, with its dipole kept, and ε₁ was found again. That takes the mean static permittivity from 3.79 to 3.59, with principal values from 3.51 to 3.65.

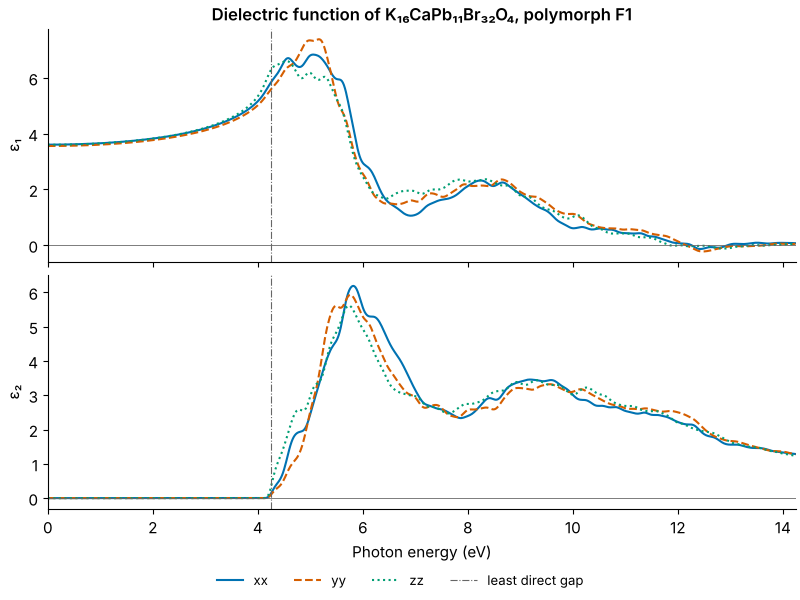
Ordering F1-1 (P1). The real (top) and imaginary (bottom) diagonal parts of the dielectric tensor from independent transitions in r²SCAN+rVV10, moved up by 0.56 eV to HSE06's gap, smoothed by 0.05 eV.

The table gives the tensor that results, in the axes above, each value as a mean over 0.02 eV. The complex index is n + ik = √ε, the absorption coefficient is α = 4πk/λ, and the reflectance face on is |(√ε − 1)/(√ε + 1)|². In the table n, k and α are those of the mean of the tensor's diagonal, and R is the mean over its three principal polarisations.

| Energy (eV) | ε₁ xx | ε₁ yy | ε₁ zz | ε₁ xy | ε₁ xz | ε₁ yz | ε₂ xx | ε₂ yy | ε₂ zz | ε₂ xy | ε₂ xz | ε₂ yz | n | k | α (1/µm) | R (%) |
| --- | --- | --- | --- | --- | --- | --- | --- | --- | --- | --- | --- | --- | --- | --- | --- | --- |
| 0.0 | 3.61 | 3.56 | 3.60 | 0.01 | -0.01 | 0.06 | 0.00 | 0.00 | 0.00 | 0.00 | 0.00 | 0.00 | 1.894 | 0.000 | 0.00 | 9.5 |
| 0.5 | 3.62 | 3.57 | 3.61 | 0.01 | -0.01 | 0.06 | 0.00 | 0.00 | 0.00 | 0.00 | 0.00 | 0.00 | 1.897 | 0.000 | 0.00 | 9.6 |
| 1.0 | 3.66 | 3.61 | 3.65 | 0.01 | -0.01 | 0.06 | 0.00 | 0.00 | 0.00 | 0.00 | 0.00 | 0.00 | 1.907 | 0.000 | 0.00 | 9.7 |
| 1.5 | 3.72 | 3.67 | 3.72 | 0.01 | -0.02 | 0.07 | 0.00 | 0.00 | 0.00 | 0.00 | 0.00 | 0.00 | 1.925 | 0.000 | 0.00 | 10.0 |
| 2.0 | 3.82 | 3.77 | 3.82 | 0.01 | -0.02 | 0.08 | 0.00 | 0.00 | 0.00 | 0.00 | 0.00 | 0.00 | 1.951 | 0.000 | 0.00 | 10.4 |
| 2.5 | 3.97 | 3.91 | 3.98 | 0.00 | -0.02 | 0.09 | 0.00 | 0.00 | 0.00 | 0.00 | 0.00 | 0.00 | 1.988 | 0.000 | 0.00 | 10.9 |
| 3.0 | 4.19 | 4.12 | 4.21 | 0.00 | -0.03 | 0.11 | 0.00 | 0.00 | 0.00 | 0.00 | 0.00 | 0.00 | 2.043 | 0.000 | 0.00 | 11.7 |
| 3.3 | 4.37 | 4.29 | 4.41 | 0.00 | -0.04 | 0.13 | 0.00 | 0.00 | 0.00 | 0.00 | 0.00 | 0.00 | 2.088 | 0.000 | 0.00 | 12.4 |
| 3.4 | 4.45 | 4.36 | 4.49 | -0.01 | -0.04 | 0.14 | 0.00 | 0.00 | 0.00 | 0.00 | 0.00 | 0.00 | 2.106 | 0.000 | 0.00 | 12.7 |
| 3.5 | 4.53 | 4.44 | 4.58 | -0.01 | -0.04 | 0.15 | 0.00 | 0.00 | 0.00 | 0.00 | 0.00 | 0.00 | 2.125 | 0.000 | 0.00 | 13.0 |
| 3.6 | 4.62 | 4.53 | 4.68 | -0.01 | -0.05 | 0.16 | 0.00 | 0.00 | 0.00 | 0.00 | 0.00 | 0.00 | 2.147 | 0.000 | 0.00 | 13.3 |
| 3.7 | 4.73 | 4.62 | 4.80 | -0.02 | -0.06 | 0.18 | 0.00 | 0.00 | 0.00 | 0.00 | 0.00 | 0.00 | 2.172 | 0.000 | 0.00 | 13.6 |
| 3.8 | 4.85 | 4.73 | 4.94 | -0.03 | -0.07 | 0.20 | 0.00 | 0.00 | 0.00 | 0.00 | 0.00 | 0.00 | 2.200 | 0.000 | 0.00 | 14.1 |
| 3.9 | 4.99 | 4.86 | 5.11 | -0.04 | -0.09 | 0.23 | 0.00 | 0.00 | 0.00 | 0.00 | 0.00 | 0.00 | 2.233 | 0.000 | 0.00 | 14.5 |
| 4.0 | 5.16 | 5.01 | 5.33 | -0.06 | -0.12 | 0.27 | 0.00 | 0.00 | 0.00 | 0.00 | 0.00 | 0.00 | 2.273 | 0.000 | 0.00 | 15.1 |
| 4.1 | 5.38 | 5.21 | 5.64 | -0.10 | -0.18 | 0.35 | 0.00 | 0.00 | 0.00 | 0.00 | 0.00 | 0.00 | 2.326 | 0.000 | 0.00 | 15.9 |
| 4.2 | 5.69 | 5.47 | 6.11 | -0.18 | -0.31 | 0.50 | 0.00 | 0.00 | 0.00 | 0.00 | 0.00 | 0.00 | 2.399 | 0.000 | 0.00 | 16.9 |
| 4.3 | 5.98 | 5.70 | 6.44 | -0.18 | -0.27 | 0.51 | 0.29 | 0.21 | 0.70 | -0.23 | -0.39 | 0.37 | 2.459 | 0.082 | 3.58 | 17.9 |
| 4.4 | 6.21 | 5.91 | 6.48 | -0.05 | 0.04 | 0.30 | 0.48 | 0.32 | 1.11 | -0.29 | -0.45 | 0.50 | 2.493 | 0.127 | 5.68 | 18.5 |
| 4.5 | 6.62 | 6.26 | 6.60 | -0.06 | 0.09 | 0.22 | 0.79 | 0.53 | 1.50 | -0.31 | -0.29 | 0.50 | 2.555 | 0.183 | 8.37 | 19.5 |
| 4.6 | 6.76 | 6.43 | 6.61 | 0.05 | 0.13 | 0.12 | 1.46 | 0.90 | 2.03 | -0.54 | -0.42 | 0.58 | 2.584 | 0.283 | 13.20 | 20.2 |
| 4.7 | 6.48 | 6.54 | 6.34 | 0.47 | 0.40 | -0.09 | 1.86 | 1.08 | 2.49 | -0.54 | -0.33 | 0.59 | 2.565 | 0.353 | 16.81 | 20.4 |
| 4.8 | 6.35 | 6.88 | 5.96 | 0.66 | 0.47 | -0.26 | 1.94 | 1.30 | 2.62 | -0.18 | -0.08 | 0.45 | 2.558 | 0.382 | 18.58 | 20.3 |
| 4.9 | 6.55 | 7.27 | 6.06 | 0.56 | 0.34 | -0.29 | 1.97 | 1.81 | 2.49 | 0.07 | 0.10 | 0.23 | 2.606 | 0.401 | 19.91 | 20.8 |
| 5.0 | 6.85 | 7.37 | 6.25 | 0.47 | 0.21 | -0.21 | 2.45 | 2.57 | 3.00 | 0.11 | 0.13 | 0.11 | 2.660 | 0.503 | 25.48 | 22.0 |
| 5.1 | 6.83 | 7.31 | 5.93 | 0.53 | 0.08 | -0.12 | 2.98 | 3.07 | 3.35 | 0.21 | 0.05 | -0.05 | 2.653 | 0.590 | 30.49 | 22.5 |
| 5.2 | 6.75 | 7.45 | 5.95 | 0.49 | 0.20 | 0.19 | 3.52 | 3.89 | 3.39 | 0.43 | -0.15 | -0.04 | 2.677 | 0.672 | 35.40 | 23.3 |
| 5.3 | 6.50 | 6.90 | 6.10 | 0.29 | 0.45 | 0.33 | 4.00 | 4.90 | 3.98 | 0.67 | 0.00 | 0.23 | 2.673 | 0.803 | 43.11 | 24.3 |
| 5.4 | 6.16 | 6.15 | 5.65 | -0.19 | 0.43 | 0.23 | 4.39 | 5.44 | 4.59 | 0.71 | 0.28 | 0.52 | 2.614 | 0.920 | 50.34 | 24.8 |
| 5.5 | 5.91 | 5.21 | 5.24 | -0.50 | 0.20 | -0.02 | 4.56 | 5.66 | 4.83 | 0.28 | 0.44 | 0.57 | 2.536 | 0.989 | 55.13 | 24.8 |
| 5.6 | 5.99 | 4.82 | 4.92 | -0.32 | 0.06 | -0.10 | 5.06 | 5.47 | 5.22 | -0.17 | 0.37 | 0.51 | 2.516 | 1.044 | 59.23 | 25.2 |
| 5.7 | 5.35 | 4.42 | 4.19 | 0.09 | -0.03 | -0.18 | 5.96 | 5.89 | 5.66 | -0.19 | 0.41 | 0.60 | 2.462 | 1.185 | 68.47 | 26.5 |
| 5.8 | 4.37 | 3.53 | 3.34 | 0.14 | -0.18 | -0.44 | 6.22 | 5.94 | 5.56 | 0.02 | 0.32 | 0.59 | 2.317 | 1.274 | 74.89 | 26.7 |
| 5.9 | 3.40 | 2.90 | 2.79 | 0.11 | -0.27 | -0.61 | 6.09 | 5.63 | 5.21 | 0.00 | 0.23 | 0.33 | 2.172 | 1.299 | 77.70 | 26.2 |
| 6.0 | 2.90 | 2.55 | 2.47 | 0.25 | -0.30 | -0.52 | 5.50 | 5.25 | 4.91 | 0.01 | 0.02 | 0.14 | 2.060 | 1.268 | 77.08 | 25.0 |
| 6.1 | 2.81 | 2.27 | 2.12 | 0.29 | -0.13 | -0.52 | 5.28 | 5.15 | 4.69 | 0.18 | -0.05 | 0.09 | 1.998 | 1.262 | 78.01 | 24.6 |
| 6.2 | 2.56 | 1.79 | 1.85 | 0.29 | -0.13 | -0.47 | 5.30 | 4.80 | 4.29 | 0.30 | -0.02 | -0.04 | 1.909 | 1.257 | 78.97 | 24.1 |
| 6.3 | 2.08 | 1.64 | 1.77 | 0.14 | -0.10 | -0.39 | 5.20 | 4.40 | 3.96 | 0.47 | -0.11 | -0.10 | 1.832 | 1.234 | 78.82 | 23.2 |
| 6.4 | 1.71 | 1.48 | 1.66 | -0.04 | 0.02 | -0.30 | 4.88 | 4.06 | 3.69 | 0.44 | -0.11 | -0.15 | 1.751 | 1.202 | 77.99 | 22.2 |
| 6.5 | 1.51 | 1.51 | 1.69 | -0.12 | 0.07 | -0.18 | 4.53 | 3.75 | 3.33 | 0.36 | -0.05 | -0.13 | 1.694 | 1.142 | 75.21 | 20.7 |
| 6.6 | 1.40 | 1.47 | 1.84 | -0.15 | 0.09 | -0.18 | 4.27 | 3.55 | 3.16 | 0.30 | -0.04 | -0.04 | 1.666 | 1.099 | 73.49 | 19.8 |
| 6.7 | 1.26 | 1.47 | 1.91 | -0.16 | 0.20 | -0.20 | 4.06 | 3.31 | 3.07 | 0.23 | 0.02 | -0.07 | 1.637 | 1.064 | 72.26 | 19.1 |
| 6.8 | 1.11 | 1.52 | 1.96 | -0.11 | 0.16 | -0.15 | 3.78 | 3.12 | 3.04 | 0.22 | 0.22 | -0.02 | 1.608 | 1.029 | 70.92 | 18.3 |
| 6.9 | 1.05 | 1.63 | 1.96 | -0.10 | 0.03 | -0.22 | 3.45 | 3.01 | 2.99 | 0.29 | 0.24 | 0.02 | 1.588 | 0.990 | 69.27 | 17.5 |
| 7.0 | 1.08 | 1.56 | 1.94 | -0.21 | -0.03 | -0.28 | 3.15 | 2.97 | 2.99 | 0.31 | 0.25 | -0.05 | 1.569 | 0.966 | 68.56 | 16.9 |
| 7.1 | 1.18 | 1.58 | 1.82 | -0.27 | -0.13 | -0.25 | 2.87 | 2.70 | 2.87 | 0.25 | 0.24 | -0.13 | 1.537 | 0.914 | 65.79 | 15.7 |
| 7.2 | 1.39 | 1.81 | 1.89 | -0.29 | -0.16 | -0.19 | 2.71 | 2.61 | 2.67 | 0.23 | 0.16 | -0.14 | 1.558 | 0.856 | 62.45 | 14.6 |
| 7.3 | 1.49 | 1.87 | 2.01 | -0.36 | -0.16 | -0.18 | 2.68 | 2.70 | 2.65 | 0.18 | 0.16 | -0.13 | 1.583 | 0.846 | 62.58 | 14.6 |
| 7.4 | 1.58 | 1.83 | 1.99 | -0.41 | -0.23 | -0.18 | 2.61 | 2.73 | 2.65 | 0.06 | 0.15 | -0.14 | 1.582 | 0.841 | 63.10 | 14.5 |
| 7.5 | 1.63 | 1.72 | 2.02 | -0.32 | -0.28 | -0.19 | 2.59 | 2.64 | 2.54 | -0.08 | 0.08 | -0.17 | 1.571 | 0.825 | 62.70 | 14.1 |
| 7.6 | 1.65 | 1.77 | 2.12 | -0.19 | -0.29 | -0.17 | 2.53 | 2.45 | 2.46 | -0.03 | -0.01 | -0.25 | 1.571 | 0.789 | 60.79 | 13.2 |
| 7.7 | 1.71 | 1.90 | 2.29 | -0.23 | -0.24 | -0.05 | 2.44 | 2.39 | 2.49 | 0.04 | -0.09 | -0.28 | 1.597 | 0.764 | 59.59 | 12.9 |
| 7.8 | 1.82 | 2.02 | 2.35 | -0.28 | -0.16 | 0.01 | 2.35 | 2.34 | 2.60 | 0.03 | -0.13 | -0.22 | 1.620 | 0.751 | 59.35 | 12.8 |
| 7.9 | 2.00 | 2.20 | 2.35 | -0.31 | -0.14 | 0.02 | 2.33 | 2.43 | 2.72 | -0.04 | -0.10 | -0.20 | 1.658 | 0.752 | 60.20 | 13.1 |
| 8.0 | 2.12 | 2.16 | 2.27 | -0.28 | -0.11 | 0.06 | 2.39 | 2.60 | 2.75 | -0.09 | -0.16 | -0.13 | 1.668 | 0.774 | 62.73 | 13.6 |
| 8.1 | 2.24 | 2.11 | 2.31 | -0.29 | -0.01 | -0.01 | 2.47 | 2.58 | 2.74 | -0.12 | -0.14 | -0.11 | 1.679 | 0.773 | 63.45 | 13.6 |
| 8.2 | 2.32 | 2.14 | 2.31 | -0.21 | 0.00 | 0.01 | 2.63 | 2.60 | 2.80 | -0.21 | -0.03 | -0.17 | 1.696 | 0.788 | 65.53 | 14.0 |
| 8.3 | 2.32 | 2.15 | 2.37 | -0.13 | -0.08 | 0.05 | 2.81 | 2.63 | 2.85 | -0.15 | -0.02 | -0.17 | 1.712 | 0.807 | 67.89 | 14.5 |
| 8.4 | 2.18 | 2.10 | 2.35 | -0.15 | -0.08 | 0.09 | 2.94 | 2.64 | 3.01 | -0.14 | -0.07 | -0.14 | 1.707 | 0.839 | 71.45 | 15.0 |
| 8.5 | 2.10 | 2.19 | 2.25 | -0.13 | -0.04 | 0.08 | 2.86 | 2.56 | 3.11 | -0.16 | -0.05 | -0.12 | 1.697 | 0.837 | 72.13 | 14.9 |
| 8.6 | 2.23 | 2.37 | 2.15 | -0.10 | -0.08 | 0.13 | 2.88 | 2.71 | 3.12 | -0.16 | -0.05 | -0.12 | 1.721 | 0.844 | 73.55 | 15.2 |
| 8.7 | 2.26 | 2.34 | 2.14 | -0.07 | -0.04 | 0.14 | 3.13 | 2.94 | 3.13 | -0.14 | -0.08 | -0.06 | 1.739 | 0.881 | 77.72 | 16.0 |
| 8.8 | 2.09 | 2.25 | 2.13 | -0.08 | -0.03 | 0.13 | 3.28 | 3.10 | 3.27 | -0.13 | -0.03 | -0.05 | 1.737 | 0.927 | 82.64 | 16.8 |
| 8.9 | 1.96 | 2.06 | 1.95 | -0.08 | -0.09 | 0.17 | 3.35 | 3.22 | 3.40 | -0.12 | -0.04 | -0.01 | 1.713 | 0.970 | 87.53 | 17.5 |
| 9.0 | 1.83 | 1.91 | 1.76 | -0.08 | -0.06 | 0.14 | 3.39 | 3.21 | 3.35 | -0.16 | -0.09 | 0.08 | 1.676 | 0.989 | 90.24 | 17.6 |
| 9.1 | 1.71 | 1.81 | 1.73 | -0.01 | -0.03 | 0.05 | 3.44 | 3.20 | 3.28 | -0.13 | -0.04 | 0.07 | 1.657 | 0.998 | 92.05 | 17.7 |
| 9.2 | 1.55 | 1.74 | 1.73 | -0.04 | -0.08 | 0.07 | 3.46 | 3.15 | 3.36 | -0.07 | -0.04 | 0.03 | 1.642 | 1.012 | 94.39 | 18.0 |
| 9.3 | 1.43 | 1.75 | 1.55 | -0.10 | -0.10 | 0.05 | 3.44 | 3.19 | 3.46 | -0.07 | -0.07 | 0.09 | 1.627 | 1.034 | 97.48 | 18.4 |
| 9.4 | 1.31 | 1.64 | 1.37 | -0.15 | -0.08 | -0.03 | 3.41 | 3.28 | 3.40 | -0.13 | -0.14 | 0.06 | 1.597 | 1.053 | 100.30 | 18.7 |
| 9.5 | 1.25 | 1.53 | 1.29 | -0.11 | -0.01 | 0.00 | 3.42 | 3.31 | 3.31 | -0.22 | -0.12 | -0.02 | 1.576 | 1.062 | 102.22 | 18.8 |
| 9.6 | 1.09 | 1.36 | 1.26 | -0.03 | -0.04 | 0.05 | 3.45 | 3.33 | 3.29 | -0.24 | -0.10 | 0.00 | 1.552 | 1.082 | 105.28 | 19.2 |
| 9.7 | 0.88 | 1.23 | 1.15 | 0.03 | 0.01 | 0.04 | 3.38 | 3.25 | 3.32 | -0.22 | -0.13 | 0.01 | 1.512 | 1.096 | 107.71 | 19.5 |
| 9.8 | 0.79 | 1.15 | 1.01 | 0.06 | 0.00 | 0.09 | 3.25 | 3.18 | 3.24 | -0.19 | -0.08 | 0.00 | 1.475 | 1.093 | 108.53 | 19.4 |
| 9.9 | 0.68 | 1.11 | 0.94 | 0.08 | -0.01 | 0.12 | 3.18 | 3.09 | 3.10 | -0.17 | -0.12 | 0.10 | 1.443 | 1.083 | 108.62 | 19.2 |
| 10.0 | 0.59 | 1.14 | 1.01 | 0.09 | 0.04 | 0.00 | 3.01 | 3.09 | 2.98 | -0.14 | -0.12 | 0.16 | 1.427 | 1.060 | 107.46 | 18.7 |
| 10.1 | 0.63 | 1.07 | 1.10 | 0.12 | 0.07 | -0.05 | 2.87 | 3.17 | 3.08 | -0.13 | -0.08 | 0.06 | 1.434 | 1.061 | 108.57 | 18.7 |
| 10.2 | 0.67 | 0.89 | 0.98 | 0.13 | 0.05 | 0.00 | 2.86 | 3.17 | 3.21 | -0.06 | -0.03 | 0.04 | 1.422 | 1.084 | 112.10 | 19.3 |
| 10.3 | 0.58 | 0.77 | 0.79 | 0.09 | 0.01 | -0.01 | 2.84 | 3.07 | 3.23 | -0.04 | -0.03 | 0.08 | 1.385 | 1.100 | 114.81 | 19.7 |
| 10.4 | 0.56 | 0.71 | 0.63 | 0.09 | -0.01 | -0.04 | 2.71 | 2.98 | 3.11 | -0.04 | -0.03 | 0.02 | 1.349 | 1.089 | 114.80 | 19.5 |
| 10.5 | 0.62 | 0.64 | 0.60 | 0.08 | -0.01 | 0.03 | 2.68 | 2.91 | 3.02 | -0.01 | -0.06 | 0.01 | 1.334 | 1.076 | 114.50 | 19.2 |
| 10.6 | 0.57 | 0.62 | 0.52 | 0.06 | -0.01 | 0.04 | 2.69 | 2.82 | 3.01 | 0.01 | -0.06 | 0.06 | 1.316 | 1.079 | 115.93 | 19.4 |
| 10.7 | 0.56 | 0.60 | 0.41 | 0.03 | -0.03 | 0.05 | 2.63 | 2.75 | 2.88 | 0.01 | -0.09 | 0.08 | 1.290 | 1.067 | 115.69 | 19.1 |
| 10.8 | 0.54 | 0.61 | 0.42 | 0.03 | 0.01 | 0.03 | 2.67 | 2.71 | 2.77 | 0.01 | -0.12 | 0.13 | 1.282 | 1.059 | 115.90 | 19.0 |
| 10.9 | 0.44 | 0.57 | 0.42 | 0.01 | 0.03 | -0.03 | 2.61 | 2.68 | 2.72 | 0.05 | -0.13 | 0.14 | 1.263 | 1.057 | 116.81 | 19.0 |
| 11.0 | 0.44 | 0.55 | 0.43 | -0.07 | 0.09 | -0.06 | 2.53 | 2.61 | 2.68 | 0.03 | -0.12 | 0.12 | 1.250 | 1.044 | 116.36 | 18.7 |
| 11.1 | 0.42 | 0.59 | 0.41 | -0.09 | 0.12 | -0.08 | 2.51 | 2.60 | 2.69 | -0.05 | -0.06 | 0.10 | 1.248 | 1.042 | 117.25 | 18.7 |
| 11.2 | 0.42 | 0.54 | 0.31 | -0.06 | 0.08 | -0.07 | 2.46 | 2.60 | 2.67 | -0.09 | -0.03 | 0.09 | 1.231 | 1.045 | 118.67 | 18.9 |
| 11.3 | 0.45 | 0.55 | 0.28 | -0.03 | 0.08 | -0.09 | 2.48 | 2.59 | 2.56 | -0.11 | -0.05 | 0.09 | 1.226 | 1.038 | 118.84 | 18.7 |
| 11.4 | 0.34 | 0.48 | 0.29 | 0.00 | 0.09 | -0.09 | 2.50 | 2.63 | 2.54 | -0.12 | -0.04 | 0.07 | 1.215 | 1.052 | 121.59 | 19.2 |
| 11.5 | 0.32 | 0.41 | 0.27 | 0.03 | 0.11 | -0.08 | 2.41 | 2.58 | 2.53 | -0.13 | -0.03 | 0.09 | 1.196 | 1.048 | 122.12 | 19.2 |
| 11.6 | 0.29 | 0.37 | 0.19 | 0.04 | 0.11 | -0.12 | 2.44 | 2.54 | 2.55 | -0.12 | 0.02 | 0.11 | 1.185 | 1.059 | 124.45 | 19.6 |
| 11.7 | 0.22 | 0.35 | 0.10 | 0.09 | 0.08 | -0.18 | 2.40 | 2.52 | 2.47 | -0.15 | 0.06 | 0.07 | 1.161 | 1.060 | 125.70 | 19.9 |
| 11.8 | 0.16 | 0.32 | 0.04 | 0.18 | 0.03 | -0.17 | 2.37 | 2.53 | 2.42 | -0.08 | 0.04 | 0.02 | 1.144 | 1.066 | 127.54 | 20.3 |
| 11.9 | 0.09 | 0.23 | -0.04 | 0.15 | 0.05 | -0.19 | 2.29 | 2.54 | 2.29 | 0.04 | 0.02 | 0.01 | 1.111 | 1.068 | 128.84 | 20.8 |
| 12.0 | 0.07 | 0.14 | 0.00 | 0.08 | 0.05 | -0.20 | 2.22 | 2.50 | 2.19 | 0.05 | 0.06 | -0.09 | 1.090 | 1.057 | 128.51 | 20.7 |
| 12.1 | 0.06 | 0.05 | -0.01 | 0.03 | 0.00 | -0.11 | 2.16 | 2.46 | 2.17 | 0.06 | 0.06 | -0.14 | 1.072 | 1.057 | 129.60 | 20.8 |
| 12.2 | 0.05 | -0.04 | -0.04 | 0.00 | -0.02 | -0.02 | 2.14 | 2.38 | 2.09 | 0.02 | 0.02 | -0.10 | 1.047 | 1.052 | 130.04 | 20.9 |
| 12.3 | -0.04 | -0.13 | -0.03 | 0.00 | -0.01 | -0.02 | 2.15 | 2.31 | 2.02 | -0.01 | 0.01 | -0.02 | 1.023 | 1.056 | 131.64 | 21.4 |
| 12.4 | -0.15 | -0.22 | -0.02 | 0.02 | -0.02 | -0.06 | 2.00 | 2.17 | 1.97 | -0.01 | 0.02 | -0.03 | 0.981 | 1.044 | 131.19 | 21.7 |
| 12.5 | -0.12 | -0.23 | -0.02 | 0.00 | -0.04 | -0.05 | 1.85 | 2.01 | 1.95 | 0.00 | -0.01 | -0.04 | 0.954 | 1.016 | 128.73 | 21.4 |
| 12.6 | -0.06 | -0.20 | -0.03 | -0.01 | -0.02 | -0.04 | 1.80 | 1.89 | 1.92 | -0.04 | -0.04 | -0.03 | 0.942 | 0.992 | 126.68 | 20.8 |
| 12.7 | -0.08 | -0.15 | -0.08 | 0.03 | 0.02 | -0.04 | 1.77 | 1.80 | 1.89 | -0.05 | -0.04 | 0.00 | 0.927 | 0.982 | 126.42 | 20.7 |
| 12.8 | -0.10 | -0.11 | -0.12 | 0.04 | 0.03 | -0.08 | 1.67 | 1.74 | 1.80 | -0.02 | -0.02 | 0.00 | 0.903 | 0.961 | 124.69 | 20.6 |
| 12.9 | -0.03 | -0.07 | -0.12 | 0.02 | 0.01 | -0.10 | 1.57 | 1.69 | 1.72 | -0.02 | 0.00 | -0.03 | 0.891 | 0.932 | 121.87 | 19.8 |
| 13.0 | 0.04 | -0.03 | -0.11 | 0.03 | -0.01 | -0.10 | 1.55 | 1.66 | 1.63 | -0.04 | -0.02 | -0.05 | 0.890 | 0.908 | 119.58 | 19.1 |
| 13.1 | 0.06 | -0.02 | -0.05 | 0.05 | 0.02 | -0.09 | 1.57 | 1.66 | 1.59 | -0.02 | -0.04 | -0.09 | 0.894 | 0.897 | 119.14 | 18.7 |
| 13.2 | 0.04 | -0.04 | -0.05 | 0.05 | 0.03 | -0.04 | 1.54 | 1.62 | 1.56 | -0.02 | -0.02 | -0.10 | 0.882 | 0.892 | 119.30 | 18.7 |
| 13.3 | 0.05 | -0.04 | -0.02 | 0.05 | 0.02 | -0.02 | 1.49 | 1.57 | 1.51 | 0.00 | 0.00 | -0.08 | 0.871 | 0.875 | 117.95 | 18.3 |
| 13.4 | 0.07 | -0.03 | 0.00 | 0.03 | 0.02 | -0.02 | 1.46 | 1.52 | 1.49 | 0.00 | -0.02 | -0.07 | 0.868 | 0.859 | 116.65 | 17.9 |
| 13.5 | 0.09 | -0.02 | 0.01 | 0.03 | 0.03 | -0.01 | 1.46 | 1.49 | 1.48 | -0.02 | -0.01 | -0.06 | 0.867 | 0.852 | 116.55 | 17.7 |
| 13.6 | 0.08 | -0.01 | -0.02 | 0.05 | 0.02 | -0.01 | 1.46 | 1.44 | 1.45 | 0.00 | -0.01 | -0.04 | 0.856 | 0.846 | 116.62 | 17.7 |
| 13.7 | 0.06 | 0.01 | -0.01 | 0.03 | 0.03 | -0.03 | 1.42 | 1.40 | 1.39 | 0.02 | -0.01 | -0.03 | 0.843 | 0.833 | 115.61 | 17.6 |
| 13.8 | 0.07 | 0.04 | 0.02 | 0.02 | 0.03 | -0.03 | 1.37 | 1.37 | 1.36 | 0.01 | 0.01 | -0.04 | 0.839 | 0.814 | 113.89 | 17.1 |
| 13.9 | 0.09 | 0.06 | 0.01 | 0.00 | 0.02 | -0.04 | 1.35 | 1.37 | 1.34 | 0.00 | 0.01 | -0.04 | 0.839 | 0.807 | 113.72 | 16.8 |
| 14.0 | 0.08 | 0.05 | 0.02 | 0.00 | 0.01 | -0.03 | 1.33 | 1.36 | 1.29 | -0.03 | 0.02 | -0.06 | 0.831 | 0.799 | 113.38 | 16.7 |
| 14.1 | 0.08 | 0.03 | 0.04 | 0.03 | -0.01 | -0.03 | 1.31 | 1.33 | 1.28 | -0.03 | 0.01 | -0.05 | 0.824 | 0.792 | 113.18 | 16.7 |
| 14.2 | 0.08 | 0.04 | 0.04 | 0.03 | -0.01 | -0.03 | 1.29 | 1.28 | 1.24 | -0.03 | 0.00 | -0.07 | 0.813 | 0.780 | 112.32 | 16.6 |
| 14.5 | 0.10 | 0.09 | 0.04 | 0.05 | -0.02 | 0.02 | 1.19 | 1.17 | 1.20 | -0.01 | -0.02 | -0.07 | 0.795 | 0.746 | 109.56 | 15.8 |
| 15.0 | 0.12 | 0.12 | 0.12 | 0.03 | 0.00 | -0.02 | 1.02 | 1.05 | 1.00 | 0.00 | -0.02 | -0.06 | 0.759 | 0.674 | 102.46 | 14.5 |
| 15.5 | 0.18 | 0.13 | 0.18 | 0.03 | 0.02 | 0.02 | 0.96 | 0.97 | 0.93 | 0.02 | -0.04 | -0.04 | 0.751 | 0.634 | 99.55 | 13.4 |
| 16.0 | 0.23 | 0.24 | 0.25 | 0.01 | 0.03 | -0.01 | 0.83 | 0.85 | 0.83 | 0.02 | -0.01 | -0.03 | 0.744 | 0.561 | 90.91 | 11.3 |
| 16.5 | 0.34 | 0.32 | 0.31 | 0.02 | 0.02 | 0.01 | 0.76 | 0.79 | 0.76 | 0.00 | 0.00 | -0.03 | 0.761 | 0.506 | 84.63 | 9.4 |
| 17.0 | 0.38 | 0.36 | 0.36 | 0.02 | 0.02 | 0.02 | 0.70 | 0.72 | 0.71 | 0.02 | 0.00 | -0.05 | 0.765 | 0.465 | 80.17 | 8.2 |
| 17.5 | 0.43 | 0.41 | 0.43 | 0.00 | 0.03 | 0.03 | 0.65 | 0.66 | 0.63 | 0.01 | 0.01 | -0.04 | 0.774 | 0.420 | 74.45 | 6.8 |
| 18.0 | 0.49 | 0.47 | 0.48 | -0.02 | 0.01 | 0.03 | 0.60 | 0.58 | 0.58 | 0.01 | 0.01 | 0.00 | 0.787 | 0.371 | 67.63 | 5.5 |
| 18.5 | 0.60 | 0.60 | 0.61 | 0.01 | 0.02 | 0.00 | 0.54 | 0.56 | 0.52 | 0.01 | 0.01 | 0.00 | 0.840 | 0.322 | 60.36 | 3.7 |
| 19.0 | 0.72 | 0.70 | 0.71 | 0.00 | 0.02 | -0.01 | 0.51 | 0.51 | 0.51 | 0.01 | 0.02 | 0.01 | 0.891 | 0.286 | 55.15 | 2.6 |
| 19.5 | 0.90 | 0.86 | 0.88 | 0.00 | 0.01 | 0.00 | 0.63 | 0.66 | 0.59 | 0.01 | 0.01 | -0.05 | 0.990 | 0.317 | 62.70 | 2.5 |
| 20.0 | 0.93 | 0.91 | 1.01 | 0.02 | 0.04 | 0.03 | 0.70 | 0.70 | 0.72 | -0.02 | -0.01 | -0.06 | 1.033 | 0.342 | 69.32 | 2.8 |
| 20.5 | 0.86 | 0.90 | 0.90 | 0.02 | 0.03 | 0.04 | 0.93 | 0.93 | 0.96 | 0.00 | 0.04 | 0.01 | 1.044 | 0.451 | 93.61 | 4.7 |
| 21.0 | 0.79 | 0.79 | 0.78 | 0.00 | 0.01 | 0.02 | 1.05 | 1.06 | 1.10 | 0.01 | 0.05 | 0.02 | 1.029 | 0.521 | 110.81 | 6.2 |
| 21.5 | 0.60 | 0.57 | 0.60 | 0.03 | -0.05 | 0.03 | 1.03 | 1.00 | 1.05 | 0.03 | -0.02 | 0.03 | 0.942 | 0.546 | 118.94 | 7.4 |
| 22.0 | 0.56 | 0.52 | 0.56 | -0.03 | -0.05 | 0.02 | 1.03 | 1.01 | 1.02 | 0.06 | 0.00 | 0.04 | 0.922 | 0.554 | 123.42 | 7.8 |
| 22.5 | 0.44 | 0.51 | 0.42 | 0.01 | 0.00 | 0.00 | 1.09 | 1.06 | 1.08 | 0.06 | -0.04 | 0.04 | 0.902 | 0.598 | 136.41 | 9.2 |
| 23.0 | 0.22 | 0.31 | 0.28 | -0.04 | 0.00 | -0.04 | 1.06 | 1.08 | 1.03 | 0.02 | 0.00 | 0.00 | 0.824 | 0.643 | 149.92 | 11.9 |
| 23.5 | 0.10 | 0.07 | 0.09 | -0.03 | 0.02 | 0.00 | 0.82 | 0.91 | 0.84 | -0.03 | 0.00 | 0.02 | 0.686 | 0.621 | 148.01 | 15.0 |
| 24.0 | 0.10 | 0.05 | 0.10 | -0.01 | 0.02 | 0.00 | 0.66 | 0.69 | 0.65 | -0.04 | 0.00 | 0.00 | 0.614 | 0.542 | 131.93 | 15.3 |

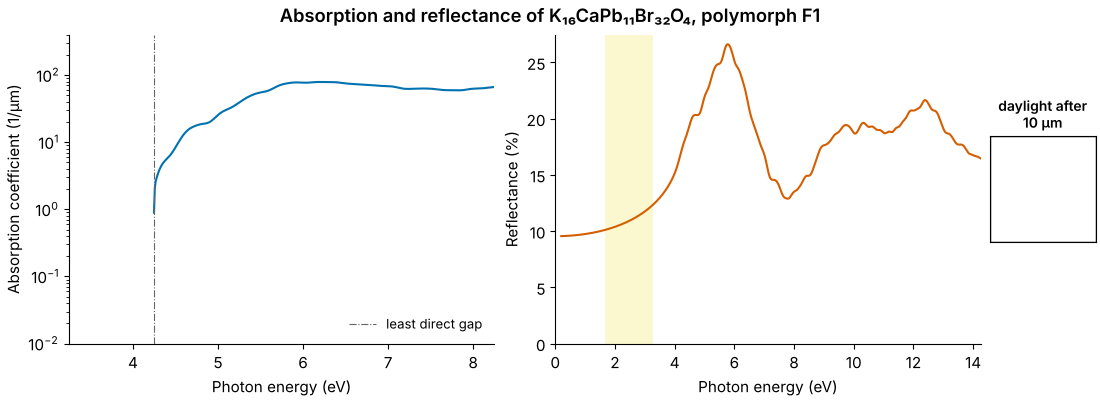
Ordering F1-1 (P1). The absorption coefficient of the mean permittivity (left), and the reflectance face on as a mean over polarisations, smoothed by 0.05 eV (middle), moved up by 0.56 eV to HSE06's gap. Yellow marks the visible range. The square is the colour of daylight after 10 µm of the crystal, with no loss to reflection.

Daylight that has passed 10 µm of the crystal has the CIELAB coordinates L* 100, a* 0, b* 0, which is colourless. With no shift it has L* 100, a* 0, b* 0, which is colourless. Daylight and the eye are the CIE's standards, D65 and the observer of 1931. Excitons, which are left out, absorb below the gap, and so could colour it.

These are the most prominent peaks of the mean ε₂ between bands below 14 eV, after smoothing by 0.1 eV. The shares are those of the transitions within 0.25 eV of each, by the shells on which they start and end.

| Energy (eV) | ε₂ | Largest shares |
| --- | --- | --- |
| 5.78 | 5.75 | Br p → Pb p 48% and Br p → Br p 15% |
| 9.38 | 3.36 | Br p → K d 28%, Br p → K s 15% and Br p → Br p 10% |

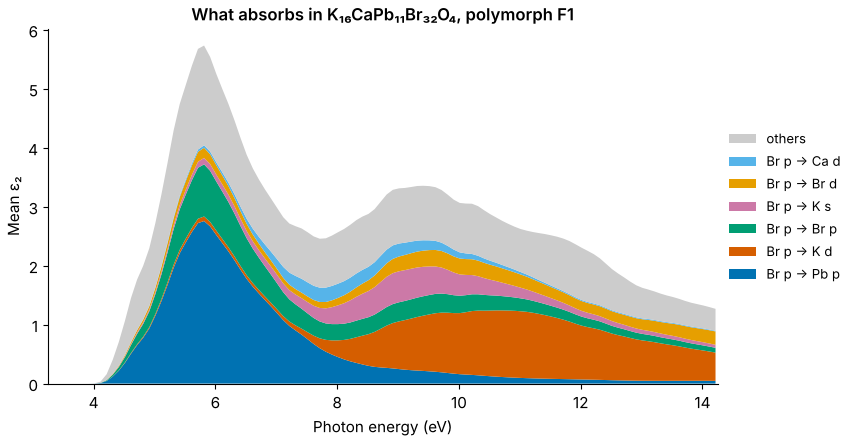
Ordering F1-1 (P1). The mean ε₂, moved up by 0.56 eV to HSE06's gap, smoothed by 0.1 eV and split by the shells on which its transitions start and end. The shares are those at the coarser mesh's points, by the states' weights in the atoms' spheres.

#### Energy loss and films

A fast electron loses energy in proportion to −Im(1/ε), which peaks at a plasmon, where ε₁ passes through zero. A peak at which ε₁ stays far from zero comes from transitions between bands, and the main plasmon can lie above the range shown. Local fields, which are left out, move such peaks, and transitions above 30 eV count here only by their static part. The curve is highest near the end of its range, and isn't reliable there, since local fields can damp such a rise strongly and the calculated bands are running out.

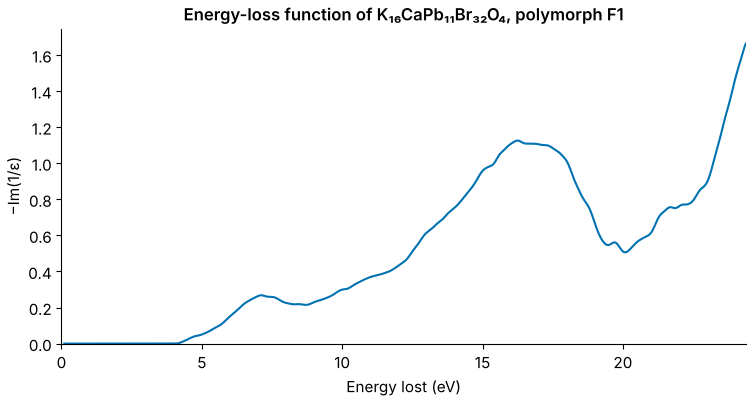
Ordering F1-1 (P1). The loss function of the mean permittivity, as fast electrons would see it at small angles, moved up by 0.56 eV to HSE06's gap, smoothed by 0.1 eV.

| Peak (eV) | −Im(1/ε) | ε₁ there | ε₂ there |
| --- | --- | --- | --- |
| 16.24 | 1.13 | 0.27 | 0.79 |

A free-standing film of thickness d passes the share |(1 − r²) e^(iδ) / (1 − r² e^(2iδ))|² of the light, with r = (√ε − 1)/(√ε + 1) and δ = 2π √ε d/λ. The table gives it in %, for the mean permittivity.

| Wavelength (nm) | 50 nm | 200 nm | 1000 nm |
| --- | --- | --- | --- |
| 193 | 1.9 | 0.0 | 0.0 |
| 248 | 19.3 | 0.4 | 0.0 |
| 355 | 61.7 | 62.2 | 99.2 |
| 405 | 62.1 | 99.6 | 91.3 |
| 486 | 66.1 | 68.7 | 83.7 |
| 589 | 71.9 | 72.1 | 70.5 |
| 656 | 75.3 | 86.6 | 97.4 |
| 1064 | 87.9 | 77.6 | 69.4 |
| 1550 | 93.7 | 67.9 | 68.3 |
| 2500 | 97.4 | 76.2 | 68.1 |

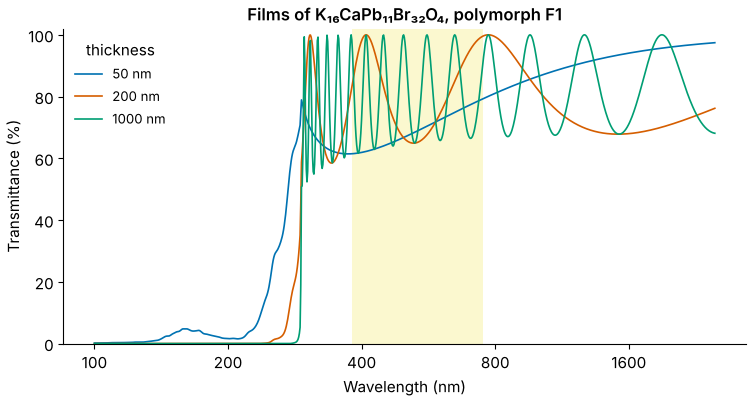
Ordering F1-1 (P1). The transmittance of free-standing films of fine grains, with their interference fringes, moved up by 0.56 eV to HSE06's gap. Yellow marks the visible range.

#### Refractive index

Under the gap the principal indices are the roots of the tensor's eigenvalues, and the birefringence is the greatest less the least. The lattice's part, which lowers the index in the infrared, is left out.

| Wavelength (nm) | Least | Middle | Greatest | Mean | Birefringence |
| --- | --- | --- | --- | --- | --- |
| 355 | 2.083 | 2.125 | 2.163 | 2.124 | 0.080 |
| 405 | 2.019 | 2.054 | 2.080 | 2.051 | 0.061 |
| 486 | 1.966 | 1.997 | 2.016 | 1.993 | 0.049 |
| 589 | 1.933 | 1.962 | 1.977 | 1.957 | 0.043 |
| 656 | 1.921 | 1.949 | 1.962 | 1.944 | 0.041 |
| 1064 | 1.891 | 1.917 | 1.928 | 1.912 | 0.037 |
| 1550 | 1.882 | 1.907 | 1.918 | 1.902 | 0.036 |
| 2500 | 1.878 | 1.902 | 1.913 | 1.897 | 0.035 |
| 5000 | 1.875 | 1.900 | 1.910 | 1.895 | 0.035 |

The Abbe number is (n₅₈₉ − 1)/(n₄₈₆ − n₆₅₆) = 0.9574/0.04900 = 20. Infrared phonons and excitons, which are missing, would both lower it.

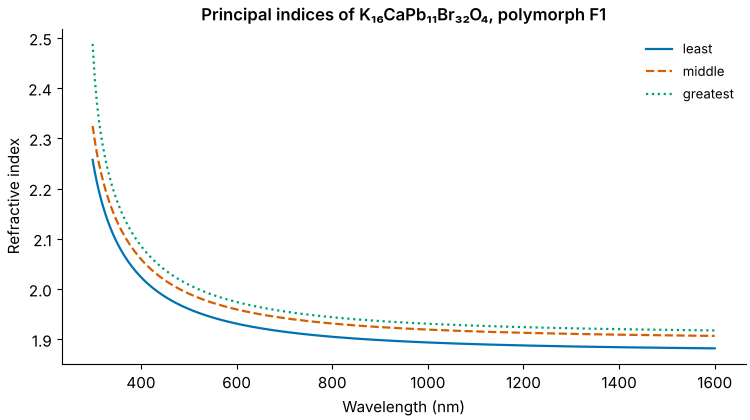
Ordering F1-1 (P1). The three principal refractive indices where the crystal doesn't absorb by direct transitions, moved up by 0.56 eV to HSE06's gap. The lattice's part is left out.

Up to 3.19 eV the mean permittivity fits Sellmeier's form n² = 1.9880 + 1.6008 λ²/(λ² − 0.04570), with λ in µm, and misses by 4.0e-04 as a root mean square. From it come the group index, n − λ dn/dλ, and the dispersion of the group velocity, λ³/(2πc²) d²n/dλ². The lattice's part, which turns the dispersion negative in the infrared, is left out.

| Wavelength (nm) | Index | Group index | Dispersion (fs²/mm) |
| --- | --- | --- | --- |
| 405 | 2.051 | 2.469 | 1301 |
| 486 | 1.993 | 2.232 | 790 |
| 589 | 1.957 | 2.100 | 527 |
| 656 | 1.944 | 2.053 | 435 |
| 1064 | 1.912 | 1.949 | 218 |
| 1550 | 1.903 | 1.919 | 140 |
| 2500 | 1.898 | 1.904 | 84 |

#### Excitons

The gap is indirect, so this is the exciton between the two band edges, and not the one that light makes directly. The band structure's run gave the edges' curvatures along x, y and z, as inverse masses in units of the free electron's: 0.315, 0.220, 0.499 for holes and 0.210, 0.546, 0.462 for electrons. Their means are 0.345 and 0.406, so the reduced mass is μ = 1/(0.345 + 0.406) = 1.332. With the electronic permittivity ε = 3.59, the hydrogen model binds an exciton by 13.606 eV × μ/ε² = 1408 meV, at a radius of 0.529 Å × ε/μ = 1.4 Å. That radius is under 8 Å, the least at which the model is trusted here, so the number only says that the exciton is tightly bound.

#### Error bars

Each value was found again from the coarser mesh's spectrum, and with the gap raised by its own error bar. Its error bar is the root of the sum of the two changes' squares. That covers the sampling of the Brillouin zone alone. The last column has each value with r²SCAN+rVV10's own gap, and so shows how much it hangs on the functional. Neither covers excitons, local fields or the lattice's motion.

|  | Finer mesh | Coarser mesh | Gap raised by its error bar | ± | With no shift |
| --- | --- | --- | --- | --- | --- |
| Mean electronic permittivity after the shift | 3.588 | 3.578 | 3.581 | 0.012 | 3.791 |
| Least principal permittivity | 3.514 | 3.496 | 3.507 | 0.019 | 3.706 |
| Greatest principal permittivity | 3.645 | 3.648 | 3.638 | 0.008 | 3.857 |
| Mean index at 589 nm | 1.9574 | 1.9541 | 1.9550 | 0.0041 | 2.0320 |
| Birefringence at 589 nm without local fields | 0.0435 | 0.0504 | 0.0432 | 0.0069 | 0.0528 |
| Abbe number | 19.5 | 19.7 | 19.7 | 0.2 | 14.8 |
| Energy at which absorption first reaches 1 per µm (eV) | 4.248 | 4.251 | 4.268 | 0.020 | 3.689 |
| Absorption 0.5 eV above the least direct gap (1/µm) | 17.80 | 17.90 | 17.88 | 0.13 | 15.60 |
| Absorption 1 eV above the least direct gap (1/µm) | 38.90 | 35.59 | 39.06 | 3.31 | 34.55 |
| Reflectance at 589 nm (%) | 10.48 | 10.43 | 10.44 | 0.06 | 11.58 |

The error bar of HSE06's gaps is the 0.0210 eV between its two meshes, and covers the mesh alone.

### Ordering F1-40 (P1)

#### Set-up

The cell has 64 atoms, and these vectors in Å, which fix the axes x, y and z and all fractional coordinates: a₁ = (11.6373, 0.0012, 0.0001); a₂ = (-5.1807, 10.6635, -0.0037); a₃ = (-3.6587, -4.3918, 16.3222). The ground state is that of r²SCAN+rVV10 in VASP, at 600 eV on a 2×2×1 mesh, with 578 valence electrons.

```
       N       E                     dE             d eps       ncg     rms          rms(c)
DAV:   1    -0.129698606457E+04   -0.12970E+04   -0.97613E+00  3405   0.128E+01    0.338E+00
DAV:   2    -0.129678590726E+04    0.20016E+00   -0.15987E+00  4350   0.742E+00    0.235E+00
DAV:   3    -0.129679556583E+04   -0.96586E-02   -0.34187E-01  4800   0.174E+00    0.156E+00
DAV:   4    -0.129679428129E+04    0.12845E-02   -0.39067E-02  4230   0.130E+00    0.761E-01
DAV:   5    -0.129679148220E+04    0.27991E-02   -0.32694E-02  4770   0.703E-01    0.335E-01
DAV:   6    -0.129679171055E+04   -0.22835E-03   -0.18742E-02  5070   0.458E-01    0.257E-01
DAV:   7    -0.129679115518E+04    0.55536E-03   -0.29672E-03  4590   0.276E-01    0.131E-01
DAV:   8    -0.129679124901E+04   -0.93823E-04   -0.26051E-03  4350   0.101E-01    0.855E-02
DAV:   9    -0.129679112551E+04    0.12350E-03   -0.18174E-04  3870   0.777E-02    0.349E-02
DAV:  10    -0.129679113006E+04   -0.45582E-05   -0.45721E-04  4080   0.546E-02    0.282E-02
DAV:  11    -0.129679112291E+04    0.71500E-05   -0.50963E-05  2580   0.312E-02
   1 F= -.12967911E+04 E0= -.12967911E+04  d E =-.160391E-52
```

Its density was then held while many empty bands were found on other meshes. ε₂ is the sum of the squared dipoles of all the vertical transitions at each energy, broadened by Gaussians of 0.1 eV, since tetrahedra need too much memory in so large a cell. This treats electrons and holes as independent, so it has no excitons, no local fields and no transitions that need a phonon. These are the optical run's main settings.

```
ENCUT = 600
NBANDS = 836
ISMEAR = 0
SIGMA = 0.1
METAGGA = R2SCAN
LUSE_VDW = True
BPARAM = 11.95
CPARAM = 0.0093
ICHARG = 11
LOPTICS = True
OMEGAMAX = 120
NEDOS = 12001
CSHIFT = 1e-06
```

#### Convergence

On the 1×1×1 mesh VASP's real part begins with the static tensor:

```
  frequency dependent      REAL DIELECTRIC FUNCTION (independent particle, no local field effects) density-density
     E(ev)        X           Y           Z
    0.000000    3.938227    3.819501    3.878185
```

On the 2×2×2 mesh VASP's real part begins with the static tensor:

```
  frequency dependent      REAL DIELECTRIC FUNCTION (independent particle, no local field effects) density-density
     E(ev)        X           Y           Z
    0.000000    3.903777    3.803535    3.880414
```

| Mesh | Distinct points | Bands | Complete to (eV) | Least direct gap (eV) | ε₁(0) along x | Along y | Along z | Mean |
| --- | --- | --- | --- | --- | --- | --- | --- | --- |
| 1×1×1 | 1 | 840 | 23.31 | 3.616 | 3.938 | 3.819 | 3.878 | 3.878 |
| 2×2×2 | 8 | 840 | 23.19 | 3.499 | 3.903 | 3.803 | 3.880 | 3.862 |

A run is complete up to its top band's lowest level, measured from the valence top. VASP rounds the number of bands up to suit its processors, so two meshes can have unlike numbers. The finer mesh is the one used from here on. As a check, the static limit was also summed directly from the dipoles at the mesh's points, as ε = 1 + (8π e²/V) Σ w r²/ΔE, where r² is the squared dipole as a mean over x, y and z, with e² = 14.400 eV Å, V = 2025.42 Å³ and w each point's weight with its spins. That gives 3.862, against 3.863 from VASP. Up to 21 eV, where both runs are complete, this sum is 3.749 on the coarser mesh and 3.733 on the finer. The table shows how this sum and the oscillator strengths build up with the transitions' energy.

| Up to (eV) | ε₁(0) so far | Electrons' worth of strength |
| --- | --- | --- |
| 4 | 1.073 | 1.58 |
| 5 | 1.567 | 16.73 |
| 6 | 2.109 | 40.35 |
| 7 | 2.403 | 58.38 |
| 8 | 2.622 | 76.56 |
| 9 | 2.869 | 102.81 |
| 10 | 3.087 | 131.60 |
| 11 | 3.252 | 158.26 |
| 12 | 3.378 | 182.56 |
| 14 | 3.526 | 218.91 |
| 16 | 3.608 | 245.69 |
| 18 | 3.656 | 265.76 |
| 20 | 3.701 | 289.85 |
| 22 | 3.765 | 331.48 |
| 24 | 3.810 | 366.23 |
| 26 | 3.828 | 382.63 |
| 28 | 3.838 | 393.19 |
| 30 | 3.845 | 400.81 |
| all | 3.862 | 431.83 |

A complete set of bands would give about the cell's 578 electrons, so 146 are missing, all in transitions above 23.19 eV. One electron's strength at the energy ΔE adds (4π e² ħ²/mV)/ΔE² = 0.68 eV²/ΔE² to the static permittivity. So the permittivity here is too low, by at most 146 × 0.68/23.19² = 0.19, and by less as far as those transitions lie higher.

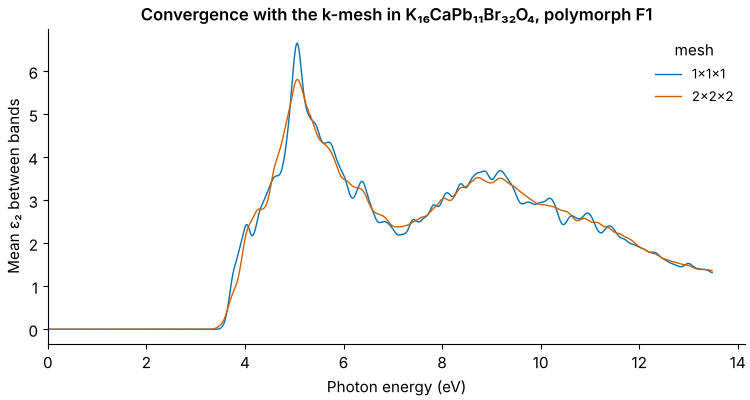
Ordering F1-40 (P1). The mean ε₂ of transitions between bands on each k-mesh, as calculated, with no shift and no further smoothing.

#### The gap

The band edges were sought on the finer mesh and in a further run at the held density, at Γ and at the band edges' own points. These are VASP's levels in eV round the gap, where the edges and the least direct gap lie.

```
 k-point     1 :       0.5000    0.5000    0.0000
  band No.  band energies     occupation
    288       0.1448      2.00000
    289       0.3420      2.00000
    290       3.8411      0.00000
    291       4.0132      0.00000
 k-point     2 :       0.5000    0.0000    0.0000
  band No.  band energies     occupation
    288       0.1483      2.00000
    289       0.2843      2.00000
    290       3.7856      0.00000
    291       4.0790      0.00000
```

So r²SCAN+rVV10 has the valence top at (0.5, 0.5, 0) and the conduction bottom at (0.5, 0, 0), and its gap is 3.7856 − 0.3420 = 3.444 eV. The least direct gap is 3.499 eV, at (0.5, 0.5, 0).

A semilocal functional tends to make gaps too narrow, so the levels were calculated again in the hybrid HSE06. A gap needs fewer k-points than a spectrum does. It was run at 500 eV on a 2×2×1 mesh, with the band edges' own points added at no weight where the mesh lacks them. r²SCAN was run first with the same settings and no rVV10, to give the starting orbitals and a gap to compare with.

```
 k-point     4 :       0.5000    0.5000    0.0000
  band No.  band energies     occupation
    288       0.1598      2.00000
    289       0.3533      2.00000
    290       3.8903      0.00000
    291       4.0575      0.00000
 k-point     2 :       0.5000    0.0000    0.0000
  band No.  band energies     occupation
    288       0.1615      2.00000
    289       0.2958      2.00000
    290       3.8376      0.00000
    291       4.1273      0.00000
```

Its gap is 3.8376 − 0.3533 = 3.484 eV, and its least direct gap among these few points 3.537 eV. The hybrid then took these settings and cycles.

```
ENCUT = 500
NBANDS = 336
GGA = PE
LHFCALC = True
HFSCREEN = 0.20787
PRECFOCK = Fast
```

```
       N       E                     dE             d eps       ncg     rms          rms(c)
DAV:   1    -0.310279561893E+03   -0.31028E+03   -0.30350E+01  5472   0.368E+01    0.569E+00
DAV:   2    -0.310065568336E+03    0.21399E+00   -0.14134E+00  6272   0.544E+00    0.447E+00
DAV:   3    -0.309811126178E+03    0.25444E+00   -0.38114E-01  6208   0.366E+00    0.311E+00
DAV:   4    -0.309721187329E+03    0.89939E-01   -0.14559E-01  5712   0.229E+00    0.219E+00
DAV:   5    -0.309689933959E+03    0.31253E-01   -0.47454E-02  4656   0.133E+00    0.156E+00
DAV:   6    -0.309679506853E+03    0.10427E-01   -0.23639E-02  4832   0.759E-01    0.111E+00
DAV:   7    -0.309675533880E+03    0.39730E-02   -0.62028E-03  3312   0.491E-01    0.808E-01
DAV:   8    -0.309673865003E+03    0.16689E-02   -0.29090E-03  3456   0.318E-01    0.589E-01
DAV:   9    -0.309673153052E+03    0.71195E-03   -0.11085E-03  2576   0.232E-01    0.432E-01
DAV:  10    -0.309672836187E+03    0.31686E-03   -0.78244E-04  2384   0.165E-01
   1 F= -.30967284E+03 E0= -.30967284E+03  d E =-.363967E-41
```

These are its levels at every point that was run.

```
 k-point     1 :       0.0000    0.0000    0.0000
  band No.  band energies     occupation
    288      -0.1553      2.00000
    289      -0.0923      2.00000
    290       4.0728      0.00000
    291       4.1686      0.00000
 k-point     2 :       0.5000    0.0000    0.0000
  band No.  band energies     occupation
    288      -0.2235      2.00000
    289      -0.0807      2.00000
    290       3.9805      0.00000
    291       4.2808      0.00000
 k-point     3 :       0.0000    0.5000    0.0000
  band No.  band energies     occupation
    288      -0.1891      2.00000
    289      -0.0714      2.00000
    290       4.0655      0.00000
    291       4.1545      0.00000
 k-point     4 :       0.5000    0.5000    0.0000
  band No.  band energies     occupation
    288      -0.2334      2.00000
    289      -0.0120      2.00000
    290       4.0296      0.00000
    291       4.1930      0.00000
 k-point     5 :      -0.3333    0.3333    0.0000
  band No.  band energies     occupation
    288      -0.2170      2.00000
    289      -0.0404      2.00000
    290       4.0318      0.00000
    291       4.1775      0.00000
 k-point     6 :       0.3333    0.0000    0.0000
  band No.  band energies     occupation
    288      -0.2025      2.00000
    289      -0.0873      2.00000
    290       4.0042      0.00000
    291       4.2654      0.00000
```

The valence top lies at (0.5, 0.5, 0) and the conduction bottom at (0.5, 0, 0), so the gap is 3.9805 − (-0.0120) = 3.993 eV. Among these points the least direct gap is 4.042 eV, at (0.5, 0.5, 0). At the same settings the hybrid thus changes the gap by +0.508 eV. Those settings, with no rVV10, a lower cutoff and fewer points, take the gap from r²SCAN+rVV10's 3.444 to 3.484 eV, which no error bar here covers. Against the gap of the spectrum's own bands, HSE06's lies 3.9925 − 3.4436 = 0.5489 eV higher. Moving all their empty levels up by that puts their least direct gap at 3.499 + 0.549 = 4.05 eV.

For an error bar both were run again on a 1×1×1 mesh. First r²SCAN, then HSE06:

```
 k-point     2 :      -0.3333    0.3333    0.0000
  band No.  band energies     occupation
    288       0.1729      2.00000
    289       0.3265      2.00000
    290       3.8928      0.00000
    291       4.0435      0.00000
 k-point     3 :       0.3333    0.0000    0.0000
  band No.  band energies     occupation
    288       0.1775      2.00000
    289       0.2912      2.00000
    290       3.8609      0.00000
    291       4.1138      0.00000
```

```
 k-point     2 :      -0.3333    0.3333    0.0000
  band No.  band energies     occupation
    288      -0.2152      2.00000
    289      -0.0394      2.00000
    290       4.0341      0.00000
    291       4.1827      0.00000
 k-point     3 :       0.3333    0.0000    0.0000
  band No.  band energies     occupation
    288      -0.2018      2.00000
    289      -0.0869      2.00000
    290       4.0045      0.00000
    291       4.2672      0.00000
```

Here the gaps are 3.8609 − 0.3265 = 3.534 eV and 4.0045 − (-0.0394) = 4.044 eV, so the hybrid's change is +0.509 eV. HSE06's gaps on the two meshes differ by |3.9925 − 4.0439| = 0.0514 eV.

Heavy atoms' orbitals make up part of the band edges, so r²SCAN was also run with spinors and spin–orbit coupling, self-consistently on a 2×1×1 mesh with the band edges' own points added. These are the edges without the coupling, and then with it, where each level holds one electron.

```
 k-point     3 :      -0.3333    0.3333    0.0000
  band No.  band energies     occupation
    288       0.1713      2.00000
    289       0.3252      2.00000
    290       3.8918      0.00000
    291       4.0418      0.00000
 k-point     2 :       0.5000    0.0000    0.0000
  band No.  band energies     occupation
    288       0.1616      2.00000
    289       0.2961      2.00000
    290       3.8376      0.00000
    291       4.1274      0.00000
```

```
 k-point     3 :      -0.3333    0.3333    0.0000
  band No.  band energies     occupation
    575       0.1865      1.00000
    576       0.1981      1.00000
    577       0.2970      1.00000
    578       0.3137      1.00000
    579       3.3726      0.00000
    580       3.3965      0.00000
    581       3.4926      0.00000
    582       3.5160      0.00000
```

The gap goes from 3.8376 − 0.3252 = 3.512 eV to 3.3726 − 0.3137 = 3.059 eV, a change of -0.454 eV. Added to HSE06's gap, that gives 3.54 eV. The spectrum below leaves the coupling out.

#### Which transitions are allowed

A transition's oscillator strength along an axis is f = ΔE |r|² / (ħ²/2m), with r the dipole between its two states, read from VASP's file WAVEDER. It is added up over degenerate levels, for one spin. ħ²/2m is 3.810 eV Å². Here and below, physical constants are CODATA's. V1 is the highest filled band and C1 the lowest empty one. Here a transition counts as allowed if f reaches 0.05 along some axis, as forbidden if it stays under 0.001, and as weak in between. These are the lowest at the points of the further run, among those from at most the 11 highest filled bands to at most the 7 lowest empty ones, with r²SCAN+rVV10's own energies.

At (0.5, 0.5, 0):

| ΔE (eV) | From | To | r² along x, y, z (Å²) | f along x | f along y | f along z | Kind |
| --- | --- | --- | --- | --- | --- | --- | --- |
| 3.499 | V1 (Br p 39%, O p 31% and Pb s 21%) | C1 (Pb p 63% and Br p 17%) | 0.0025, 0.0797, 0.3166 | 0.0023 | 0.0732 | 0.2907 | allowed |
| 3.671 | V1 (Br p 39%, O p 31% and Pb s 21%) | C2 (Pb p 65% and Br p 13%) | 0.0496, 0.0320, 0.0013 | 0.0478 | 0.0309 | 0.0012 | weak |
| 3.696 | V2 (Br p 55%, O p 22% and Pb s 17%) | C1 (Pb p 63% and Br p 17%) | 0.0001, 0.0010, 0.0030 | 0.0001 | 0.0009 | 0.0029 | weak |
| 3.704 | V1 (Br p 39%, O p 31% and Pb s 21%) | C3 (Pb p 67% and Br p 15%) | 0.0576, 0.0002, 0.1440 | 0.0560 | 0.0002 | 0.1400 | allowed |
| 3.746 | V1 (Br p 39%, O p 31% and Pb s 21%) | C4 (Pb p 65% and Br p 17%) | 0.0398, 0.0429, 0.0348 | 0.0391 | 0.0422 | 0.0342 | weak |
| 3.760 | V3 (Br p 41%, O p 31% and Pb s 18%) | C1 (Pb p 63% and Br p 17%) | 0.0031, 0.0060, 0.0000 | 0.0030 | 0.0059 | 0.0000 | weak |
| 3.777 | V4 (Br p 65%, O p 16% and Pb s 15%) | C1 (Pb p 63% and Br p 17%) | 0.2106, 0.0142, 0.0343 | 0.2088 | 0.0140 | 0.0340 | allowed |
| 3.793 | V5 (Br p 67% and Pb s 20%) | C1 (Pb p 63% and Br p 17%) | 0.0642, 0.0024, 0.1027 | 0.0640 | 0.0024 | 0.1022 | allowed |
| 3.813 | V1 (Br p 39%, O p 31% and Pb s 21%) | C5 (Pb p 63% and Br p 15%) | 0.0008, 0.0006, 0.0157 | 0.0008 | 0.0006 | 0.0158 | weak |
| 3.868 | V2 (Br p 55%, O p 22% and Pb s 17%) | C2 (Pb p 65% and Br p 13%) | 0.0285, 0.0344, 0.0754 | 0.0289 | 0.0349 | 0.0766 | allowed |
| 3.901 | V2 (Br p 55%, O p 22% and Pb s 17%) | C3 (Pb p 67% and Br p 15%) | 0.0001, 0.0051, 0.0763 | 0.0001 | 0.0052 | 0.0781 | allowed |
| 3.927 | V6 (Br p 74% and Pb s 12%) | C1 (Pb p 63% and Br p 17%) | 0.0148, 0.0047, 0.0004 | 0.0152 | 0.0048 | 0.0004 | weak |

At (-0.333, 0.333, 0):

| ΔE (eV) | From | To | r² along x, y, z (Å²) | f along x | f along y | f along z | Kind |
| --- | --- | --- | --- | --- | --- | --- | --- |
| 3.529 | V1 (Br p 38%, O p 31% and Pb s 21%) | C1 (Pb p 63% and Br p 17%) | 0.0177, 0.0887, 0.2637 | 0.0163 | 0.0821 | 0.2443 | allowed |
| 3.683 | V1 (Br p 38%, O p 31% and Pb s 21%) | C2 (Pb p 66% and Br p 13%) | 0.0436, 0.0524, 0.0388 | 0.0422 | 0.0507 | 0.0375 | allowed |
| 3.685 | V2 (Br p 37%, O p 33% and Pb s 20%) | C1 (Pb p 63% and Br p 17%) | 0.0027, 0.0118, 0.0037 | 0.0027 | 0.0115 | 0.0036 | weak |
| 3.716 | V3 (Br p 60%, O p 18% and Pb s 16%) | C1 (Pb p 63% and Br p 17%) | 0.0142, 0.0050, 0.0012 | 0.0139 | 0.0049 | 0.0012 | weak |
| 3.741 | V1 (Br p 38%, O p 31% and Pb s 21%) | C3 (Pb p 65% and Br p 17%) | 0.0514, 0.0116, 0.1047 | 0.0505 | 0.0114 | 0.1028 | allowed |
| 3.774 | V4 (Br p 67%, O p 15% and Pb s 13%) | C1 (Pb p 63% and Br p 17%) | 0.1159, 0.0236, 0.0095 | 0.1148 | 0.0234 | 0.0094 | allowed |
| 3.796 | V1 (Br p 38%, O p 31% and Pb s 21%) | C4 (Pb p 66% and Br p 16%) | 0.0253, 0.0497, 0.0408 | 0.0252 | 0.0495 | 0.0407 | weak |
| 3.804 | V5 (Br p 66% and Pb s 21%) | C1 (Pb p 63% and Br p 17%) | 0.0717, 0.0149, 0.1560 | 0.0716 | 0.0149 | 0.1558 | allowed |
| 3.839 | V2 (Br p 37%, O p 33% and Pb s 20%) | C2 (Pb p 66% and Br p 13%) | 0.0101, 0.0762, 0.0592 | 0.0102 | 0.0768 | 0.0596 | allowed |
| 3.860 | V1 (Br p 38%, O p 31% and Pb s 21%) | C5 (Pb p 63% and Br p 16%) | 0.0022, 0.0122, 0.0238 | 0.0023 | 0.0123 | 0.0241 | weak |
| 3.871 | V3 (Br p 60%, O p 18% and Pb s 16%) | C2 (Pb p 66% and Br p 13%) | 0.0517, 0.0541, 0.0430 | 0.0525 | 0.0550 | 0.0437 | allowed |
| 3.897 | V2 (Br p 37%, O p 33% and Pb s 20%) | C3 (Pb p 65% and Br p 17%) | 0.0368, 0.0005, 0.0101 | 0.0376 | 0.0005 | 0.0104 | weak |

At (0.333, 0, 0):

| ΔE (eV) | From | To | r² along x, y, z (Å²) | f along x | f along y | f along z | Kind |
| --- | --- | --- | --- | --- | --- | --- | --- |
| 3.531 | V1 (Br p 37%, O p 33% and Pb s 21%) | C1 (Pb p 61% and Br p 17%) | 0.0007, 0.0006, 0.0014 | 0.0006 | 0.0005 | 0.0013 | weak |
| 3.646 | V2 (Br p 36%, O p 33% and Pb s 21%) | C1 (Pb p 61% and Br p 17%) | 0.0056, 0.0001, 0.0015 | 0.0054 | 0.0001 | 0.0015 | weak |
| 3.692 | V3 (Br p 61%, O p 17% and Pb s 16%) | C1 (Pb p 61% and Br p 17%) | 0.0029, 0.0062, 0.0177 | 0.0029 | 0.0060 | 0.0171 | weak |
| 3.725 | V4 (Br p 65%, O p 17% and Pb s 13%) | C1 (Pb p 61% and Br p 17%) | 0.0466, 0.0178, 0.0284 | 0.0455 | 0.0174 | 0.0278 | weak |
| 3.785 | V1 (Br p 37%, O p 33% and Pb s 21%) | C2 (Pb p 62% and Br p 18%) | 0.0549, 0.0382, 0.0683 | 0.0546 | 0.0380 | 0.0678 | allowed |
| 3.799 | V5 (Br p 71% and Pb s 18%) | C1 (Pb p 61% and Br p 17%) | 0.0083, 0.0606, 0.2584 | 0.0083 | 0.0604 | 0.2576 | allowed |
| 3.825 | V1 (Br p 37%, O p 33% and Pb s 21%) | C3 (Pb p 65% and Br p 16%) | 0.1074, 0.0467, 0.0678 | 0.1078 | 0.0469 | 0.0681 | allowed |
| 3.853 | V6 (Br p 62%, Pb s 19% and O p 13%) | C1 (Pb p 61% and Br p 17%) | 0.0104, 0.0136, 0.0793 | 0.0106 | 0.0138 | 0.0802 | allowed |
| 3.879 | V1 (Br p 37%, O p 33% and Pb s 21%) | C4 (Pb p 64% and Br p 15%) | 0.0043, 0.0413, 0.0949 | 0.0044 | 0.0421 | 0.0966 | allowed |
| 3.900 | V2 (Br p 36%, O p 33% and Pb s 21%) | C2 (Pb p 62% and Br p 18%) | 0.0020, 0.0085, 0.0581 | 0.0021 | 0.0087 | 0.0594 | allowed |
| 3.940 | V2 (Br p 36%, O p 33% and Pb s 21%) | C3 (Pb p 65% and Br p 16%) | 0.0588, 0.0046, 0.0549 | 0.0608 | 0.0047 | 0.0568 | allowed |
| 3.946 | V3 (Br p 61%, O p 17% and Pb s 16%) | C2 (Pb p 62% and Br p 18%) | 0.0545, 0.0034, 0.0479 | 0.0565 | 0.0035 | 0.0496 | allowed |

At Γ:

| ΔE (eV) | From | To | r² along x, y, z (Å²) | f along x | f along y | f along z | Kind |
| --- | --- | --- | --- | --- | --- | --- | --- |
| 3.616 | V1 (Br p 38%, O p 32% and Pb s 21%) | C1 (Pb p 61% and Br p 17%) | 0.0268, 0.0253, 0.0033 | 0.0255 | 0.0240 | 0.0032 | weak |
| 3.677 | V2 (Br p 38%, O p 31% and Pb s 21%) | C1 (Pb p 61% and Br p 17%) | 0.0505, 0.0132, 0.0209 | 0.0488 | 0.0128 | 0.0202 | weak |
| 3.709 | V1 (Br p 38%, O p 32% and Pb s 21%) | C2 (Pb p 66% and Br p 17%) | 0.0905, 0.0899, 0.0000 | 0.0881 | 0.0875 | 0.0000 | allowed |
| 3.749 | V3 (Br p 58%, O p 19% and Pb s 17%) | C1 (Pb p 61% and Br p 17%) | 0.0008, 0.0050, 0.0018 | 0.0008 | 0.0049 | 0.0018 | weak |
| 3.761 | V1 (Br p 38%, O p 32% and Pb s 21%) | C3 (Pb p 67% and Br p 14%) | 0.0109, 0.3474, 0.0877 | 0.0108 | 0.3430 | 0.0866 | allowed |
| 3.770 | V2 (Br p 38%, O p 31% and Pb s 21%) | C2 (Pb p 66% and Br p 17%) | 0.0053, 0.0364, 0.0247 | 0.0053 | 0.0360 | 0.0245 | weak |
| 3.787 | V4 (Br p 65%, Pb s 16% and O p 14%) | C1 (Pb p 61% and Br p 17%) | 0.0006, 0.0156, 0.1903 | 0.0006 | 0.0155 | 0.1891 | allowed |
| 3.822 | V2 (Br p 38%, O p 31% and Pb s 21%) | C3 (Pb p 67% and Br p 14%) | 0.0817, 0.0601, 0.0636 | 0.0820 | 0.0603 | 0.0638 | allowed |
| 3.842 | V3 (Br p 58%, O p 19% and Pb s 17%) | C2 (Pb p 66% and Br p 17%) | 0.0630, 0.0001, 0.0037 | 0.0636 | 0.0001 | 0.0038 | allowed |
| 3.874 | V1 (Br p 38%, O p 32% and Pb s 21%) | C4 (Pb p 65% and Br p 16%) | 0.0135, 0.0212, 0.0044 | 0.0137 | 0.0216 | 0.0044 | weak |
| 3.876 | V5 (Br p 64%, Pb s 18% and O p 13%) | C1 (Pb p 61% and Br p 17%) | 0.0017, 0.1150, 0.2456 | 0.0017 | 0.1170 | 0.2499 | allowed |
| 3.880 | V4 (Br p 65%, Pb s 16% and O p 14%) | C2 (Pb p 66% and Br p 17%) | 0.0657, 0.0192, 0.0129 | 0.0669 | 0.0196 | 0.0132 | allowed |

The lowest transition, at (0.5, 0.5, 0), goes from Br p 39%, O p 31% and Pb s 21% to Pb p 63% and Br p 17%. It is allowed, with f = 0.291 along z.

#### The spectrum

These are rows of VASP's imaginary part, every 0.1 eV and then every 0.5, on the 2×2×2 mesh, from just under the gap, before any shift.

```
  frequency dependent IMAGINARY DIELECTRIC FUNCTION (independent particle, no local field effects) density-density
     E(ev)      X         Y         Z
    3.200000    0.000000    0.000004    0.000017
    3.300000    0.000027    0.000612    0.002431
    3.400000    0.001196    0.012669    0.050931
    3.500000    0.028244    0.056193    0.206063
    3.600000    0.215765    0.221054    0.443841
    3.700000    0.554858    0.602907    0.833902
    3.800000    0.833050    0.723953    1.358909
    3.900000    1.133141    1.059169    2.039254
    4.000000    1.832254    1.668876    2.803234
    4.100000    2.526270    1.825611    3.049475
    4.200000    2.958786    2.023490    3.012031
    4.300000    3.106477    2.220562    3.036810
    4.400000    3.020674    2.573490    2.922825
    4.500000    3.208649    3.131653    3.232520
    4.600000    3.710794    3.744282    3.848315
    4.700000    4.276239    4.057812    4.086240
    4.800000    4.691839    4.713185    4.452149
    4.900000    4.972616    4.922464    5.461278
    5.000000    5.596455    5.325582    6.052434
    5.100000    5.878565    5.440707    5.970493
    5.200000    5.467770    5.154576    5.546730
    5.300000    5.040066    4.958101    5.104999
    5.400000    4.737505    4.727494    4.750788
    5.500000    4.511108    4.657235    4.172910
    5.600000    4.614011    4.491577    3.848654
    5.700000    4.604339    4.322175    3.685158
    5.800000    4.522369    4.021059    3.433966
    5.900000    4.292741    3.584068    3.159389
    6.000000    4.259640    3.277543    2.939686
    6.100000    4.190460    3.125581    2.943313
    6.200000    3.832015    3.091461    3.016447
    6.300000    3.669279    3.114793    3.104318
    6.400000    3.534728    3.089619    3.005638
    6.500000    3.282131    2.990101    2.635354
    6.600000    2.974395    2.853382    2.456427
    6.700000    2.742355    2.863609    2.450384
    6.800000    2.529377    2.864821    2.513299
    6.900000    2.384647    2.746674    2.445038
    7.000000    2.248801    2.581315    2.374189
    7.100000    2.286530    2.455617    2.391379
    7.200000    2.277654    2.380343    2.495629
    7.300000    2.319055    2.356204    2.590231
    7.400000    2.429140    2.368124    2.671160
    7.500000    2.529031    2.449347    2.674425
    7.600000    2.615521    2.547050    2.671931
    7.700000    2.659299    2.608458    2.698566
    7.800000    2.782553    2.747981    2.814267
    7.900000    2.934462    2.852739    2.876227
    8.000000    3.094493    3.029175    2.980474
    8.100000    3.155758    3.033798    2.882220
    8.200000    3.157929    3.065782    2.820278
    8.300000    3.336600    3.207968    3.019508
    8.400000    3.478749    3.259407    3.159860
    8.500000    3.476944    3.240890    3.266822
    8.600000    3.536282    3.413211    3.360423
    8.700000    3.624892    3.542479    3.397323
    8.800000    3.564974    3.530424    3.389538
    8.900000    3.490742    3.535942    3.264807
    9.000000    3.485681    3.442565    3.279632
    9.100000    3.489077    3.471143    3.452030
    9.200000    3.526671    3.523732    3.473539
    9.300000    3.403163    3.466085    3.445510
    9.400000    3.266669    3.316182    3.514453
    9.500000    3.228256    3.124402    3.519784
    9.600000    3.214746    3.017332    3.304301
    9.700000    3.157752    2.945930    3.207261
    9.800000    3.038759    2.901936    3.120263
    9.900000    2.952957    2.906997    2.971768
   10.000000    2.925968    2.871485    2.910294
   10.100000    2.928510    2.867204    2.877914
   10.200000    2.872669    2.885373    2.846282
   10.300000    2.761975    2.861426    2.870220
   10.400000    2.661152    2.819232    2.846149
   10.500000    2.618101    2.819535    2.808940
   10.600000    2.535407    2.759403    2.717256
   10.700000    2.436725    2.604597    2.595139
   10.800000    2.450147    2.522433    2.645730
   10.900000    2.480597    2.579520    2.661322
   11.000000    2.491413    2.531313    2.516702
   11.100000    2.541213    2.432183    2.479186
   11.200000    2.477760    2.409465    2.489834
   11.300000    2.290402    2.448473    2.422603
   11.400000    2.246033    2.461332    2.339877
   11.500000    2.169201    2.368249    2.241103
   11.600000    2.113872    2.349915    2.201565
   11.700000    2.116703    2.243879    2.104158
   11.800000    2.138168    2.105333    2.055707
   11.900000    2.026095    2.009568    2.021414
   12.000000    1.852244    1.957723    1.945855
   12.100000    1.758657    1.945985    1.884751
   12.200000    1.673908    1.832365    1.868530
   12.300000    1.632492    1.799315    1.857736
   12.400000    1.593193    1.774940    1.752152
   12.500000    1.556555    1.743821    1.621113
   12.600000    1.525790    1.723354    1.554166
   12.700000    1.499577    1.670686    1.530702
   12.800000    1.462606    1.641845    1.502009
   12.900000    1.415673    1.621776    1.478801
   13.000000    1.402591    1.609319    1.451450
   13.100000    1.374202    1.529215    1.399493
   13.200000    1.350512    1.467982    1.370617
   13.300000    1.329100    1.486819    1.356636
   13.400000    1.350548    1.463608    1.328889
   13.500000    1.352515    1.428487    1.294032
   14.000000    1.213197    1.229649    1.202539
   14.500000    1.022165    1.048988    1.037225
   15.000000    0.937231    0.990846    0.956122
   15.500000    0.830288    0.865490    0.871857
   16.000000    0.740636    0.793009    0.748009
   16.500000    0.669556    0.717637    0.696382
   17.000000    0.620028    0.649279    0.615791
   17.500000    0.546988    0.576074    0.572956
   18.000000    0.517984    0.535202    0.516205
   18.500000    0.503595    0.539818    0.571568
   19.000000    0.589634    0.680945    0.653939
   19.500000    0.727640    0.807569    0.757927
   20.000000    0.998608    0.997164    0.994049
   20.500000    1.097269    0.995026    1.038006
   21.000000    1.074873    0.990062    1.031073
   21.500000    1.118294    1.025765    1.069523
   22.000000    1.076819    1.043866    1.080112
   22.500000    0.971318    0.997179    0.989992
   23.000000    0.796555    0.822607    0.823174
```

Every transition under 30 eV was moved up by the 0.549 eV that brings the gap to HSE06's, with its dipole kept, and ε₁ was found again. That takes the mean static permittivity from 3.86 to 3.66, with principal values from 3.55 to 3.72.

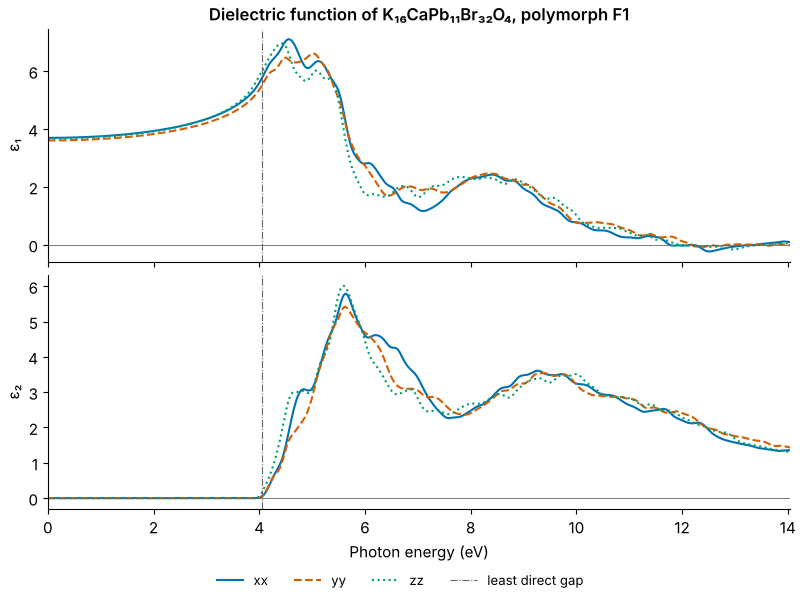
Ordering F1-40 (P1). The real (top) and imaginary (bottom) diagonal parts of the dielectric tensor from independent transitions in r²SCAN+rVV10, moved up by 0.55 eV to HSE06's gap, smoothed by 0.05 eV.

The table gives the tensor that results, in the axes above, each value as a mean over 0.02 eV. The complex index is n + ik = √ε, the absorption coefficient is α = 4πk/λ, and the reflectance face on is |(√ε − 1)/(√ε + 1)|². In the table n, k and α are those of the mean of the tensor's diagonal, and R is the mean over its three principal polarisations.

| Energy (eV) | ε₁ xx | ε₁ yy | ε₁ zz | ε₁ xy | ε₁ xz | ε₁ yz | ε₂ xx | ε₂ yy | ε₂ zz | ε₂ xy | ε₂ xz | ε₂ yz | n | k | α (1/µm) | R (%) |
| --- | --- | --- | --- | --- | --- | --- | --- | --- | --- | --- | --- | --- | --- | --- | --- | --- |
| 0.0 | 3.69 | 3.60 | 3.67 | -0.02 | 0.02 | 0.08 | 0.00 | 0.00 | 0.00 | 0.00 | 0.00 | 0.00 | 1.912 | 0.000 | 0.00 | 9.8 |
| 0.5 | 3.71 | 3.62 | 3.68 | -0.02 | 0.02 | 0.08 | 0.00 | 0.00 | 0.00 | 0.00 | 0.00 | 0.00 | 1.916 | 0.000 | 0.00 | 9.9 |
| 1.0 | 3.75 | 3.66 | 3.73 | -0.02 | 0.02 | 0.08 | 0.00 | 0.00 | 0.00 | 0.00 | 0.00 | 0.00 | 1.926 | 0.000 | 0.00 | 10.0 |
| 1.5 | 3.82 | 3.72 | 3.80 | -0.03 | 0.02 | 0.09 | 0.00 | 0.00 | 0.00 | 0.00 | 0.00 | 0.00 | 1.944 | 0.000 | 0.00 | 10.3 |
| 2.0 | 3.93 | 3.83 | 3.91 | -0.03 | 0.03 | 0.10 | 0.00 | 0.00 | 0.00 | 0.00 | 0.00 | 0.00 | 1.972 | 0.000 | 0.00 | 10.7 |
| 2.5 | 4.10 | 3.98 | 4.08 | -0.03 | 0.03 | 0.12 | 0.00 | 0.00 | 0.00 | 0.00 | 0.00 | 0.00 | 2.013 | 0.000 | 0.00 | 11.3 |
| 3.0 | 4.34 | 4.21 | 4.34 | -0.04 | 0.04 | 0.14 | 0.00 | 0.00 | 0.00 | 0.00 | 0.00 | 0.00 | 2.073 | 0.000 | 0.00 | 12.2 |
| 3.1 | 4.41 | 4.27 | 4.41 | -0.04 | 0.04 | 0.15 | 0.00 | 0.00 | 0.00 | 0.00 | 0.00 | 0.00 | 2.089 | 0.000 | 0.00 | 12.4 |
| 3.2 | 4.48 | 4.33 | 4.49 | -0.04 | 0.05 | 0.16 | 0.00 | 0.00 | 0.00 | 0.00 | 0.00 | 0.00 | 2.105 | 0.000 | 0.00 | 12.7 |
| 3.3 | 4.56 | 4.40 | 4.57 | -0.04 | 0.05 | 0.17 | 0.00 | 0.00 | 0.00 | 0.00 | 0.00 | 0.00 | 2.124 | 0.000 | 0.00 | 12.9 |
| 3.4 | 4.64 | 4.48 | 4.67 | -0.05 | 0.05 | 0.18 | 0.00 | 0.00 | 0.00 | 0.00 | 0.00 | 0.00 | 2.144 | 0.000 | 0.00 | 13.2 |
| 3.5 | 4.74 | 4.57 | 4.78 | -0.05 | 0.06 | 0.20 | 0.00 | 0.00 | 0.00 | 0.00 | 0.00 | 0.00 | 2.168 | 0.000 | 0.00 | 13.6 |
| 3.6 | 4.85 | 4.68 | 4.91 | -0.05 | 0.06 | 0.22 | 0.00 | 0.00 | 0.00 | 0.00 | 0.00 | 0.00 | 2.194 | 0.000 | 0.00 | 14.0 |
| 3.7 | 4.98 | 4.80 | 5.06 | -0.06 | 0.07 | 0.25 | 0.00 | 0.00 | 0.00 | 0.00 | 0.00 | 0.00 | 2.224 | 0.000 | 0.00 | 14.4 |
| 3.8 | 5.14 | 4.94 | 5.25 | -0.06 | 0.07 | 0.28 | 0.00 | 0.00 | 0.00 | 0.00 | 0.00 | 0.00 | 2.260 | 0.000 | 0.00 | 14.9 |
| 3.9 | 5.33 | 5.12 | 5.50 | -0.07 | 0.07 | 0.34 | 0.00 | 0.00 | 0.00 | 0.00 | 0.00 | 0.00 | 2.305 | 0.000 | 0.00 | 15.6 |
| 4.0 | 5.58 | 5.35 | 5.83 | -0.08 | 0.06 | 0.42 | 0.00 | 0.00 | 0.00 | 0.00 | 0.00 | 0.00 | 2.363 | 0.000 | 0.00 | 16.4 |
| 4.1 | 5.94 | 5.66 | 6.15 | -0.09 | 0.02 | 0.49 | 0.09 | 0.11 | 0.32 | -0.01 | -0.06 | 0.16 | 2.433 | 0.036 | 1.49 | 17.4 |
| 4.2 | 6.29 | 5.98 | 6.51 | -0.06 | 0.13 | 0.50 | 0.39 | 0.42 | 0.63 | -0.02 | -0.20 | 0.32 | 2.504 | 0.096 | 4.07 | 18.5 |
| 4.3 | 6.48 | 6.02 | 6.79 | -0.06 | 0.35 | 0.43 | 0.72 | 0.71 | 1.08 | 0.04 | -0.17 | 0.41 | 2.541 | 0.164 | 7.16 | 19.1 |
| 4.4 | 6.71 | 6.30 | 6.98 | -0.11 | 0.52 | 0.40 | 0.95 | 0.80 | 1.69 | 0.14 | 0.05 | 0.54 | 2.591 | 0.221 | 9.87 | 19.9 |
| 4.5 | 7.08 | 6.53 | 6.92 | -0.40 | 0.40 | 0.25 | 1.45 | 1.42 | 2.43 | 0.20 | 0.36 | 0.66 | 2.638 | 0.335 | 15.27 | 21.0 |
| 4.6 | 7.12 | 6.30 | 6.34 | -0.65 | 0.11 | 0.10 | 2.18 | 1.75 | 3.03 | -0.23 | 0.29 | 0.72 | 2.605 | 0.446 | 20.78 | 21.1 |
| 4.7 | 6.81 | 6.30 | 5.92 | -0.33 | 0.29 | -0.17 | 2.80 | 1.93 | 2.96 | -0.60 | 0.16 | 0.74 | 2.568 | 0.500 | 23.80 | 21.0 |
| 4.8 | 6.35 | 6.32 | 5.75 | 0.01 | 0.22 | -0.40 | 3.11 | 2.13 | 3.08 | -0.55 | 0.40 | 0.50 | 2.538 | 0.546 | 26.58 | 21.0 |
| 4.9 | 6.06 | 6.47 | 5.62 | 0.10 | 0.18 | -0.42 | 3.05 | 2.38 | 2.96 | -0.45 | 0.28 | 0.19 | 2.521 | 0.554 | 27.53 | 20.7 |
| 5.0 | 6.19 | 6.63 | 5.90 | 0.28 | 0.28 | -0.15 | 3.05 | 2.82 | 3.00 | -0.34 | 0.44 | -0.08 | 2.563 | 0.577 | 29.23 | 21.3 |
| 5.1 | 6.38 | 6.56 | 6.08 | 0.15 | 0.12 | 0.17 | 3.45 | 3.49 | 3.58 | -0.08 | 0.65 | 0.10 | 2.606 | 0.673 | 34.77 | 22.5 |
| 5.2 | 6.29 | 6.22 | 5.77 | -0.05 | -0.13 | 0.12 | 4.02 | 3.90 | 4.03 | -0.30 | 0.63 | 0.24 | 2.586 | 0.770 | 40.56 | 23.1 |
| 5.3 | 5.96 | 6.08 | 5.71 | 0.24 | -0.25 | 0.18 | 4.52 | 4.39 | 4.19 | -0.45 | 0.53 | 0.31 | 2.575 | 0.847 | 45.51 | 23.8 |
| 5.4 | 5.62 | 5.48 | 5.78 | 0.40 | -0.32 | 0.17 | 4.78 | 4.86 | 4.95 | -0.32 | 0.43 | 0.50 | 2.556 | 0.952 | 52.09 | 24.6 |
| 5.5 | 5.39 | 5.12 | 5.03 | 0.54 | -0.36 | -0.04 | 5.29 | 5.06 | 5.82 | -0.13 | 0.34 | 0.66 | 2.516 | 1.072 | 59.75 | 25.6 |
| 5.6 | 4.59 | 4.44 | 3.90 | 0.43 | -0.33 | -0.26 | 5.83 | 5.48 | 6.08 | 0.14 | 0.27 | 0.60 | 2.401 | 1.208 | 68.55 | 26.4 |
| 5.7 | 3.60 | 3.67 | 2.98 | 0.25 | -0.37 | -0.35 | 5.72 | 5.31 | 5.79 | 0.18 | 0.28 | 0.45 | 2.234 | 1.254 | 72.47 | 25.8 |
| 5.8 | 3.10 | 3.26 | 2.42 | 0.12 | -0.42 | -0.35 | 5.21 | 5.07 | 5.29 | 0.11 | 0.16 | 0.43 | 2.108 | 1.231 | 72.38 | 24.7 |
| 5.9 | 2.88 | 2.93 | 2.06 | 0.13 | -0.32 | -0.49 | 4.91 | 4.83 | 4.96 | -0.03 | 0.08 | 0.35 | 2.022 | 1.211 | 72.41 | 23.9 |
| 6.0 | 2.78 | 2.75 | 1.71 | 0.31 | -0.29 | -0.43 | 4.56 | 4.68 | 4.45 | -0.09 | 0.20 | 0.17 | 1.947 | 1.173 | 71.32 | 22.9 |
| 6.1 | 2.85 | 2.45 | 1.72 | 0.45 | -0.45 | -0.37 | 4.55 | 4.58 | 3.96 | 0.13 | 0.19 | 0.21 | 1.910 | 1.143 | 70.65 | 22.1 |
| 6.2 | 2.63 | 2.19 | 1.76 | 0.32 | -0.50 | -0.43 | 4.63 | 4.39 | 3.78 | 0.33 | 0.04 | 0.19 | 1.870 | 1.142 | 71.73 | 21.8 |
| 6.3 | 2.36 | 1.90 | 1.67 | 0.19 | -0.46 | -0.45 | 4.58 | 4.19 | 3.56 | 0.37 | -0.08 | 0.13 | 1.808 | 1.137 | 72.62 | 21.3 |
| 6.4 | 2.08 | 1.67 | 1.65 | 0.08 | -0.33 | -0.46 | 4.41 | 3.80 | 3.29 | 0.41 | -0.16 | 0.08 | 1.738 | 1.103 | 71.57 | 20.3 |
| 6.5 | 2.02 | 1.70 | 1.75 | -0.07 | -0.24 | -0.48 | 4.23 | 3.40 | 3.03 | 0.37 | -0.05 | 0.01 | 1.705 | 1.042 | 68.65 | 18.9 |
| 6.6 | 1.81 | 1.84 | 1.95 | -0.11 | -0.34 | -0.49 | 4.29 | 3.19 | 2.92 | 0.25 | 0.02 | -0.07 | 1.703 | 1.017 | 68.03 | 18.4 |
| 6.7 | 1.48 | 1.97 | 2.04 | -0.09 | -0.46 | -0.47 | 4.00 | 3.10 | 2.99 | 0.22 | -0.09 | -0.17 | 1.682 | 0.999 | 67.86 | 18.1 |
| 6.8 | 1.44 | 2.03 | 2.02 | -0.12 | -0.46 | -0.39 | 3.74 | 3.10 | 3.05 | 0.23 | -0.27 | -0.31 | 1.673 | 0.985 | 67.89 | 17.6 |
| 6.9 | 1.38 | 2.01 | 1.82 | -0.17 | -0.29 | -0.20 | 3.60 | 3.10 | 3.10 | 0.19 | -0.44 | -0.35 | 1.648 | 0.990 | 69.26 | 17.5 |
| 7.0 | 1.22 | 1.92 | 1.61 | -0.17 | -0.06 | -0.11 | 3.43 | 3.07 | 2.83 | 0.16 | -0.38 | -0.25 | 1.592 | 0.976 | 69.23 | 17.0 |
| 7.1 | 1.15 | 1.87 | 1.73 | -0.23 | -0.02 | -0.08 | 3.11 | 2.91 | 2.52 | 0.16 | -0.24 | -0.23 | 1.555 | 0.915 | 65.84 | 15.7 |
| 7.2 | 1.21 | 1.96 | 1.93 | -0.29 | -0.01 | -0.01 | 2.84 | 2.85 | 2.44 | 0.02 | -0.23 | -0.18 | 1.565 | 0.865 | 63.13 | 14.8 |
| 7.3 | 1.30 | 1.93 | 2.05 | -0.16 | 0.04 | -0.02 | 2.63 | 2.87 | 2.48 | -0.09 | -0.11 | -0.08 | 1.573 | 0.846 | 62.59 | 14.4 |
| 7.4 | 1.43 | 1.83 | 2.02 | -0.06 | -0.07 | -0.09 | 2.46 | 2.81 | 2.49 | -0.01 | -0.06 | -0.07 | 1.565 | 0.827 | 62.06 | 13.9 |
| 7.5 | 1.58 | 1.79 | 2.07 | -0.11 | -0.10 | -0.07 | 2.30 | 2.66 | 2.39 | 0.04 | -0.11 | -0.12 | 1.559 | 0.786 | 59.72 | 13.0 |
| 7.6 | 1.82 | 1.84 | 2.21 | -0.12 | -0.10 | -0.03 | 2.26 | 2.52 | 2.37 | 0.04 | -0.14 | -0.06 | 1.588 | 0.750 | 57.77 | 12.5 |
| 7.7 | 1.94 | 1.94 | 2.32 | -0.16 | -0.05 | -0.10 | 2.29 | 2.41 | 2.45 | 0.03 | -0.16 | -0.02 | 1.616 | 0.737 | 57.49 | 12.5 |
| 7.8 | 2.09 | 2.06 | 2.34 | -0.18 | -0.03 | -0.14 | 2.29 | 2.38 | 2.55 | 0.00 | -0.12 | -0.07 | 1.643 | 0.732 | 57.90 | 12.6 |
| 7.9 | 2.22 | 2.17 | 2.34 | -0.17 | -0.04 | -0.13 | 2.39 | 2.35 | 2.62 | -0.04 | -0.10 | -0.12 | 1.668 | 0.735 | 58.86 | 12.9 |
| 8.0 | 2.29 | 2.31 | 2.28 | -0.17 | -0.03 | -0.10 | 2.47 | 2.40 | 2.68 | -0.08 | -0.07 | -0.14 | 1.688 | 0.746 | 60.49 | 13.2 |
| 8.1 | 2.32 | 2.38 | 2.26 | -0.09 | -0.09 | -0.08 | 2.59 | 2.50 | 2.67 | -0.12 | -0.05 | -0.14 | 1.702 | 0.760 | 62.39 | 13.6 |
| 8.2 | 2.33 | 2.41 | 2.29 | -0.09 | -0.12 | -0.09 | 2.63 | 2.58 | 2.67 | -0.03 | -0.09 | -0.17 | 1.712 | 0.766 | 63.70 | 13.8 |
| 8.3 | 2.40 | 2.47 | 2.34 | -0.15 | -0.12 | -0.02 | 2.72 | 2.68 | 2.76 | -0.09 | -0.14 | -0.24 | 1.737 | 0.783 | 65.83 | 14.3 |
| 8.4 | 2.43 | 2.45 | 2.29 | -0.10 | -0.09 | 0.07 | 2.86 | 2.81 | 2.85 | -0.12 | -0.17 | -0.21 | 1.747 | 0.812 | 69.12 | 14.8 |
| 8.5 | 2.40 | 2.45 | 2.25 | -0.10 | -0.04 | 0.10 | 3.02 | 2.93 | 2.94 | -0.12 | -0.19 | -0.14 | 1.755 | 0.845 | 72.78 | 15.5 |
| 8.6 | 2.27 | 2.32 | 2.10 | -0.06 | 0.01 | 0.11 | 3.14 | 3.05 | 2.95 | -0.18 | -0.15 | -0.13 | 1.732 | 0.879 | 76.62 | 15.9 |
| 8.7 | 2.20 | 2.27 | 2.12 | 0.02 | -0.01 | 0.16 | 3.14 | 3.04 | 2.82 | -0.16 | -0.11 | -0.09 | 1.719 | 0.872 | 76.91 | 15.7 |
| 8.8 | 2.24 | 2.27 | 2.28 | 0.06 | -0.02 | 0.16 | 3.23 | 3.14 | 2.90 | -0.10 | -0.08 | 0.02 | 1.745 | 0.885 | 78.96 | 16.1 |
| 8.9 | 2.13 | 2.15 | 2.24 | 0.05 | -0.08 | 0.05 | 3.44 | 3.24 | 3.11 | -0.03 | -0.09 | 0.06 | 1.746 | 0.935 | 84.36 | 17.0 |
| 9.0 | 1.93 | 2.06 | 2.15 | 0.00 | -0.09 | 0.03 | 3.48 | 3.24 | 3.20 | 0.03 | -0.15 | 0.00 | 1.723 | 0.960 | 87.53 | 17.3 |
| 9.1 | 1.84 | 2.09 | 2.03 | -0.10 | -0.04 | 0.04 | 3.50 | 3.31 | 3.34 | 0.02 | -0.18 | 0.00 | 1.719 | 0.984 | 90.73 | 17.8 |
| 9.2 | 1.73 | 1.96 | 1.89 | -0.12 | -0.02 | 0.05 | 3.58 | 3.50 | 3.36 | -0.06 | -0.17 | 0.01 | 1.704 | 1.022 | 95.26 | 18.4 |
| 9.3 | 1.50 | 1.74 | 1.74 | -0.10 | -0.01 | 0.03 | 3.62 | 3.53 | 3.42 | -0.09 | -0.19 | 0.02 | 1.667 | 1.057 | 99.66 | 19.0 |
| 9.4 | 1.36 | 1.60 | 1.58 | -0.14 | 0.04 | 0.03 | 3.51 | 3.55 | 3.33 | -0.10 | -0.18 | 0.03 | 1.626 | 1.064 | 101.41 | 19.0 |
| 9.5 | 1.30 | 1.42 | 1.60 | -0.14 | 0.04 | -0.02 | 3.49 | 3.49 | 3.25 | -0.22 | -0.16 | 0.02 | 1.604 | 1.063 | 102.33 | 18.9 |
| 9.6 | 1.22 | 1.38 | 1.63 | -0.03 | 0.07 | -0.01 | 3.47 | 3.44 | 3.37 | -0.27 | -0.15 | -0.07 | 1.599 | 1.072 | 104.33 | 19.1 |
| 9.7 | 1.12 | 1.27 | 1.46 | 0.05 | 0.04 | 0.09 | 3.52 | 3.51 | 3.49 | -0.26 | -0.11 | -0.05 | 1.583 | 1.107 | 108.83 | 19.8 |
| 9.8 | 0.90 | 1.06 | 1.30 | 0.13 | 0.03 | 0.09 | 3.48 | 3.51 | 3.46 | -0.24 | -0.19 | 0.00 | 1.539 | 1.132 | 112.44 | 20.3 |
| 9.9 | 0.79 | 0.86 | 1.21 | 0.19 | 0.11 | 0.13 | 3.33 | 3.39 | 3.46 | -0.13 | -0.18 | -0.01 | 1.497 | 1.134 | 113.80 | 20.4 |
| 10.0 | 0.78 | 0.75 | 1.03 | 0.15 | 0.14 | 0.17 | 3.23 | 3.21 | 3.54 | -0.07 | -0.16 | 0.11 | 1.464 | 1.136 | 115.18 | 20.5 |
| 10.1 | 0.74 | 0.75 | 0.77 | 0.14 | 0.19 | 0.08 | 3.23 | 3.05 | 3.42 | -0.02 | -0.09 | 0.20 | 1.427 | 1.132 | 115.91 | 20.4 |
| 10.2 | 0.63 | 0.76 | 0.70 | 0.07 | 0.16 | -0.03 | 3.20 | 2.99 | 3.25 | 0.00 | -0.01 | 0.19 | 1.400 | 1.124 | 116.22 | 20.3 |
| 10.3 | 0.52 | 0.77 | 0.64 | 0.05 | 0.10 | -0.09 | 3.10 | 2.91 | 3.17 | -0.01 | 0.03 | 0.11 | 1.373 | 1.114 | 116.34 | 20.1 |
| 10.4 | 0.49 | 0.79 | 0.56 | -0.02 | 0.03 | -0.06 | 2.98 | 2.91 | 3.04 | -0.02 | 0.01 | 0.04 | 1.352 | 1.102 | 116.17 | 19.9 |
| 10.5 | 0.50 | 0.74 | 0.59 | 0.00 | 0.01 | -0.01 | 2.93 | 2.89 | 2.92 | -0.14 | -0.04 | 0.02 | 1.339 | 1.088 | 115.78 | 19.5 |
| 10.6 | 0.47 | 0.73 | 0.59 | 0.10 | 0.03 | 0.05 | 2.92 | 2.87 | 2.90 | -0.14 | -0.06 | 0.07 | 1.333 | 1.086 | 116.71 | 19.5 |
| 10.7 | 0.38 | 0.70 | 0.58 | 0.18 | 0.02 | 0.01 | 2.91 | 2.87 | 2.85 | -0.08 | -0.08 | 0.15 | 1.320 | 1.090 | 118.22 | 19.7 |
| 10.8 | 0.29 | 0.63 | 0.58 | 0.15 | 0.08 | -0.07 | 2.82 | 2.88 | 2.86 | 0.04 | -0.14 | 0.14 | 1.303 | 1.095 | 119.83 | 19.9 |
| 10.9 | 0.25 | 0.56 | 0.50 | 0.04 | 0.18 | -0.08 | 2.71 | 2.83 | 2.87 | 0.04 | -0.08 | 0.08 | 1.279 | 1.096 | 121.06 | 20.1 |
| 11.0 | 0.26 | 0.51 | 0.42 | 0.04 | 0.16 | -0.03 | 2.63 | 2.82 | 2.83 | -0.03 | 0.03 | 0.08 | 1.262 | 1.092 | 121.79 | 20.1 |
| 11.1 | 0.23 | 0.41 | 0.33 | 0.06 | 0.07 | -0.06 | 2.58 | 2.80 | 2.78 | -0.03 | 0.05 | 0.15 | 1.238 | 1.098 | 123.54 | 20.3 |
| 11.2 | 0.22 | 0.30 | 0.29 | 0.08 | 0.04 | -0.15 | 2.48 | 2.69 | 2.64 | -0.02 | 0.00 | 0.13 | 1.202 | 1.083 | 122.92 | 20.2 |
| 11.3 | 0.30 | 0.33 | 0.37 | 0.05 | 0.07 | -0.16 | 2.43 | 2.54 | 2.61 | 0.00 | -0.01 | 0.08 | 1.200 | 1.053 | 120.57 | 19.3 |
| 11.4 | 0.31 | 0.39 | 0.30 | 0.05 | 0.08 | -0.18 | 2.48 | 2.56 | 2.68 | -0.02 | 0.02 | 0.08 | 1.209 | 1.063 | 122.86 | 19.6 |
| 11.5 | 0.27 | 0.30 | 0.16 | 0.08 | 0.03 | -0.21 | 2.48 | 2.57 | 2.59 | -0.02 | 0.05 | 0.00 | 1.184 | 1.076 | 125.44 | 20.2 |
| 11.6 | 0.23 | 0.24 | 0.18 | 0.08 | -0.01 | -0.16 | 2.52 | 2.47 | 2.47 | 0.01 | 0.02 | -0.05 | 1.166 | 1.067 | 125.43 | 20.1 |
| 11.7 | 0.08 | 0.27 | 0.17 | 0.05 | -0.01 | -0.15 | 2.53 | 2.41 | 2.50 | 0.02 | -0.03 | -0.06 | 1.154 | 1.076 | 127.64 | 20.5 |
| 11.8 | -0.05 | 0.29 | 0.08 | 0.03 | 0.06 | -0.11 | 2.37 | 2.42 | 2.45 | -0.01 | -0.04 | -0.09 | 1.123 | 1.074 | 128.47 | 20.7 |
| 11.9 | -0.01 | 0.23 | 0.02 | 0.08 | 0.07 | -0.06 | 2.26 | 2.47 | 2.39 | -0.04 | 0.03 | -0.09 | 1.108 | 1.072 | 129.30 | 20.9 |
| 12.0 | -0.04 | 0.11 | -0.02 | 0.13 | 0.02 | -0.04 | 2.21 | 2.40 | 2.28 | 0.03 | 0.07 | -0.05 | 1.075 | 1.068 | 129.88 | 21.1 |
| 12.1 | -0.02 | 0.08 | -0.01 | 0.06 | -0.06 | -0.06 | 2.13 | 2.36 | 2.22 | 0.10 | 0.04 | -0.04 | 1.062 | 1.054 | 129.31 | 20.9 |
| 12.2 | 0.00 | -0.02 | -0.06 | -0.03 | -0.07 | -0.04 | 2.11 | 2.31 | 2.16 | 0.09 | -0.02 | -0.06 | 1.040 | 1.053 | 130.26 | 21.1 |
| 12.3 | -0.04 | -0.08 | -0.04 | -0.06 | -0.06 | -0.02 | 2.14 | 2.17 | 2.07 | -0.01 | -0.08 | -0.04 | 1.019 | 1.045 | 130.33 | 21.2 |
| 12.4 | -0.18 | -0.08 | -0.05 | 0.01 | 0.01 | -0.03 | 2.10 | 2.05 | 2.04 | -0.07 | -0.11 | -0.01 | 0.992 | 1.041 | 130.85 | 21.5 |
| 12.5 | -0.25 | -0.04 | -0.08 | 0.05 | 0.04 | -0.03 | 1.93 | 1.97 | 1.98 | -0.04 | -0.09 | -0.03 | 0.960 | 1.021 | 129.40 | 21.4 |
| 12.6 | -0.21 | -0.01 | -0.07 | 0.06 | 0.05 | -0.01 | 1.79 | 1.96 | 1.91 | -0.04 | -0.08 | 0.00 | 0.946 | 0.997 | 127.28 | 20.9 |
| 12.7 | -0.17 | -0.06 | -0.05 | 0.09 | 0.09 | -0.03 | 1.71 | 1.89 | 1.87 | -0.03 | -0.07 | 0.03 | 0.931 | 0.981 | 126.28 | 20.6 |
| 12.8 | -0.12 | -0.01 | -0.07 | 0.10 | 0.10 | -0.06 | 1.65 | 1.80 | 1.87 | 0.01 | -0.02 | 0.04 | 0.923 | 0.960 | 124.49 | 20.1 |
| 12.9 | -0.09 | 0.01 | -0.15 | 0.09 | 0.06 | -0.11 | 1.61 | 1.80 | 1.81 | 0.03 | 0.00 | 0.02 | 0.912 | 0.954 | 124.73 | 20.2 |
| 13.0 | -0.06 | 0.01 | -0.17 | 0.07 | 0.04 | -0.13 | 1.57 | 1.75 | 1.68 | 0.05 | -0.02 | -0.03 | 0.893 | 0.933 | 122.98 | 20.0 |
| 13.1 | -0.04 | 0.02 | -0.12 | 0.06 | 0.07 | -0.10 | 1.54 | 1.74 | 1.58 | 0.05 | -0.03 | -0.07 | 0.887 | 0.913 | 121.24 | 19.4 |
| 13.2 | -0.02 | 0.00 | -0.06 | 0.05 | 0.08 | -0.06 | 1.51 | 1.70 | 1.54 | 0.06 | 0.01 | -0.09 | 0.882 | 0.898 | 120.09 | 19.0 |
| 13.3 | -0.02 | 0.01 | -0.04 | 0.05 | 0.05 | -0.01 | 1.49 | 1.66 | 1.52 | 0.05 | 0.03 | -0.06 | 0.877 | 0.886 | 119.44 | 18.6 |
| 13.4 | -0.01 | 0.01 | -0.02 | 0.06 | 0.03 | -0.03 | 1.43 | 1.63 | 1.49 | 0.07 | 0.03 | -0.02 | 0.870 | 0.872 | 118.44 | 18.3 |
| 13.5 | 0.03 | 0.01 | -0.01 | 0.03 | 0.01 | -0.06 | 1.41 | 1.62 | 1.46 | 0.09 | 0.01 | -0.03 | 0.868 | 0.862 | 118.00 | 18.0 |
| 13.6 | 0.04 | -0.04 | -0.01 | 0.01 | 0.01 | -0.04 | 1.39 | 1.57 | 1.43 | 0.09 | -0.01 | -0.05 | 0.855 | 0.856 | 118.02 | 18.1 |
| 13.7 | 0.06 | -0.02 | 0.01 | -0.01 | 0.03 | -0.03 | 1.36 | 1.48 | 1.38 | 0.09 | -0.01 | -0.03 | 0.844 | 0.834 | 115.78 | 17.6 |
| 13.8 | 0.08 | 0.04 | 0.04 | -0.04 | 0.02 | -0.05 | 1.34 | 1.47 | 1.37 | 0.09 | 0.00 | -0.02 | 0.850 | 0.819 | 114.60 | 16.9 |
| 13.9 | 0.12 | 0.01 | 0.04 | -0.08 | 0.03 | -0.06 | 1.34 | 1.49 | 1.34 | 0.07 | -0.02 | -0.05 | 0.850 | 0.817 | 115.10 | 16.9 |
| 14.0 | 0.10 | -0.01 | 0.05 | -0.09 | 0.04 | -0.04 | 1.36 | 1.44 | 1.31 | 0.01 | 0.00 | -0.05 | 0.842 | 0.814 | 115.57 | 17.0 |
| 14.5 | 0.06 | 0.03 | 0.09 | 0.00 | 0.03 | 0.00 | 1.23 | 1.24 | 1.22 | 0.00 | 0.02 | -0.07 | 0.804 | 0.764 | 112.32 | 16.2 |
| 15.0 | 0.06 | 0.07 | 0.10 | -0.02 | -0.02 | -0.01 | 1.05 | 1.07 | 1.05 | -0.03 | -0.02 | -0.04 | 0.753 | 0.702 | 106.73 | 15.5 |
| 15.5 | 0.14 | 0.15 | 0.15 | 0.03 | 0.01 | -0.01 | 0.95 | 1.00 | 0.98 | 0.00 | -0.01 | -0.05 | 0.752 | 0.647 | 101.57 | 13.8 |
| 16.0 | 0.22 | 0.20 | 0.20 | 0.01 | 0.03 | 0.01 | 0.84 | 0.86 | 0.89 | 0.00 | -0.02 | -0.04 | 0.741 | 0.583 | 94.50 | 12.1 |
| 16.5 | 0.26 | 0.27 | 0.29 | 0.02 | 0.03 | -0.01 | 0.75 | 0.79 | 0.74 | 0.01 | 0.02 | -0.04 | 0.736 | 0.519 | 86.72 | 10.3 |
| 17.0 | 0.35 | 0.31 | 0.33 | 0.03 | 0.03 | 0.01 | 0.67 | 0.73 | 0.70 | 0.00 | 0.03 | -0.04 | 0.743 | 0.471 | 81.15 | 8.9 |
| 17.5 | 0.41 | 0.36 | 0.41 | 0.01 | 0.00 | 0.03 | 0.63 | 0.67 | 0.63 | 0.00 | 0.00 | -0.02 | 0.756 | 0.423 | 75.09 | 7.3 |
| 18.0 | 0.49 | 0.48 | 0.49 | 0.00 | 0.01 | 0.01 | 0.55 | 0.57 | 0.58 | 0.01 | -0.01 | -0.01 | 0.785 | 0.362 | 65.96 | 5.3 |
| 18.5 | 0.59 | 0.59 | 0.59 | 0.02 | 0.03 | 0.00 | 0.52 | 0.53 | 0.53 | 0.00 | -0.01 | -0.03 | 0.831 | 0.317 | 59.50 | 3.8 |
| 19.0 | 0.73 | 0.75 | 0.78 | 0.01 | 0.04 | 0.00 | 0.50 | 0.53 | 0.55 | 0.02 | 0.02 | -0.03 | 0.913 | 0.289 | 55.63 | 2.4 |
| 19.5 | 0.86 | 0.84 | 0.84 | -0.02 | 0.01 | 0.02 | 0.59 | 0.68 | 0.65 | -0.01 | 0.04 | -0.06 | 0.977 | 0.327 | 64.72 | 2.7 |
| 20.0 | 0.98 | 0.90 | 0.89 | 0.05 | 0.03 | 0.05 | 0.72 | 0.78 | 0.76 | 0.01 | 0.03 | -0.03 | 1.029 | 0.366 | 74.15 | 3.2 |
| 20.5 | 0.96 | 0.84 | 0.90 | -0.01 | -0.02 | 0.09 | 0.97 | 0.98 | 0.98 | 0.03 | 0.03 | 0.03 | 1.055 | 0.463 | 96.19 | 5.0 |
| 21.0 | 0.76 | 0.66 | 0.73 | -0.05 | -0.02 | 0.03 | 1.08 | 0.99 | 1.03 | 0.02 | 0.05 | 0.04 | 0.994 | 0.520 | 110.71 | 6.4 |
| 21.5 | 0.63 | 0.59 | 0.63 | 0.01 | -0.03 | -0.05 | 1.06 | 0.98 | 1.01 | -0.02 | -0.01 | 0.02 | 0.951 | 0.534 | 116.43 | 7.1 |
| 22.0 | 0.49 | 0.52 | 0.49 | 0.02 | 0.03 | 0.00 | 1.13 | 1.03 | 1.08 | 0.00 | -0.03 | -0.01 | 0.918 | 0.588 | 131.06 | 8.8 |
| 22.5 | 0.34 | 0.40 | 0.38 | 0.03 | 0.05 | 0.01 | 1.07 | 1.05 | 1.08 | 0.04 | -0.01 | 0.03 | 0.867 | 0.616 | 140.56 | 10.3 |
| 23.0 | 0.15 | 0.23 | 0.20 | -0.03 | 0.06 | 0.00 | 0.99 | 1.00 | 1.01 | 0.01 | 0.03 | 0.01 | 0.778 | 0.643 | 149.79 | 13.0 |
| 23.5 | 0.09 | 0.09 | 0.12 | 0.00 | -0.03 | -0.01 | 0.81 | 0.85 | 0.83 | 0.01 | 0.04 | 0.04 | 0.683 | 0.607 | 144.55 | 14.7 |

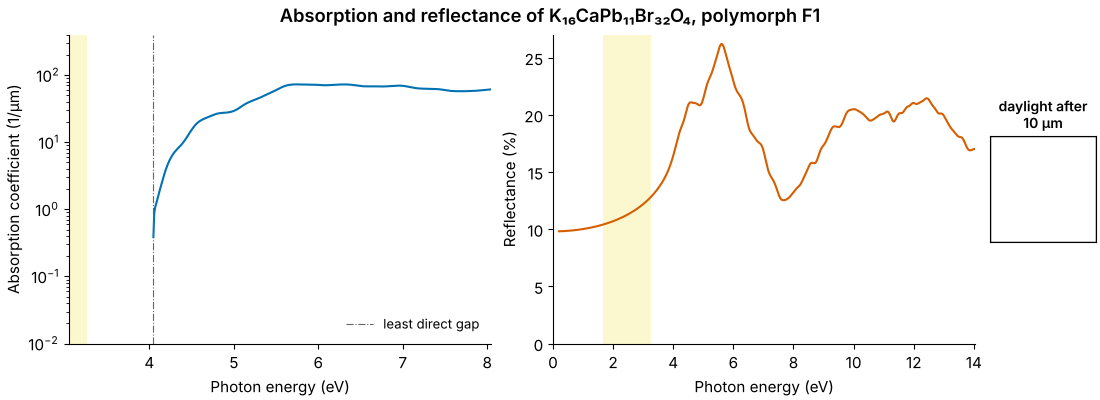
Ordering F1-40 (P1). The absorption coefficient of the mean permittivity (left), and the reflectance face on as a mean over polarisations, smoothed by 0.05 eV (middle), moved up by 0.55 eV to HSE06's gap. Yellow marks the visible range. The square is the colour of daylight after 10 µm of the crystal, with no loss to reflection.

Daylight that has passed 10 µm of the crystal has the CIELAB coordinates L* 100, a* 0, b* 0, which is colourless. With no shift it has L* 100, a* 0, b* 0, which is colourless. Daylight and the eye are the CIE's standards, D65 and the observer of 1931. Excitons, which are left out, absorb below the gap, and so could colour it.

These are the most prominent peaks of the mean ε₂ between bands below 14 eV, after smoothing by 0.1 eV. The shares are those of the transitions within 0.25 eV of each, by the shells on which they start and end.

| Energy (eV) | ε₂ | Largest shares |
| --- | --- | --- |
| 5.62 | 5.57 | Br p → Pb p 50% and Br p → Br p 14% |
| 9.30 | 3.48 | Br p → K d 27%, Br p → K s 16% and Br p → Br p 10% |

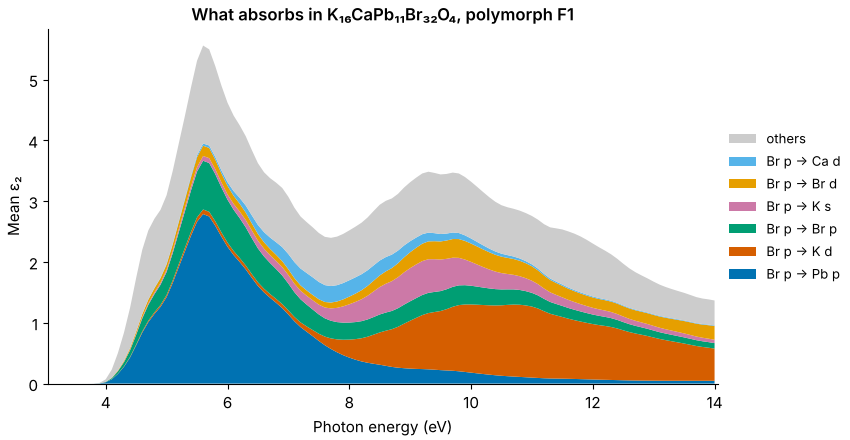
Ordering F1-40 (P1). The mean ε₂, moved up by 0.55 eV to HSE06's gap, smoothed by 0.1 eV and split by the shells on which its transitions start and end. The shares are those at the coarser mesh's points, by the states' weights in the atoms' spheres.

#### Energy loss and films

A fast electron loses energy in proportion to −Im(1/ε), which peaks at a plasmon, where ε₁ passes through zero. A peak at which ε₁ stays far from zero comes from transitions between bands, and the main plasmon can lie above the range shown. Local fields, which are left out, move such peaks, and transitions above 30 eV count here only by their static part. The curve is highest near the end of its range, and isn't reliable there, since local fields can damp such a rise strongly and the calculated bands are running out.

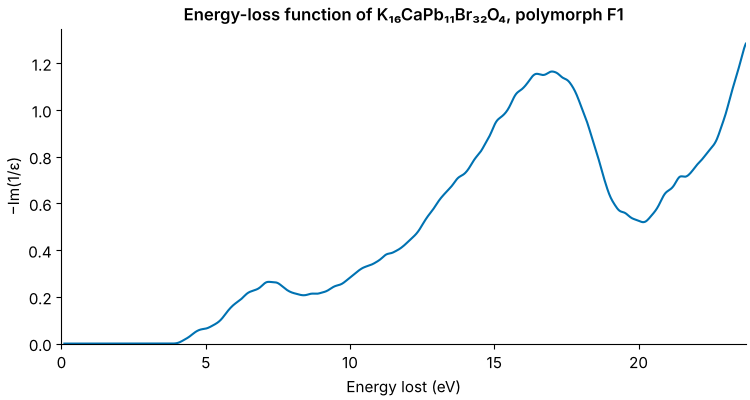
Ordering F1-40 (P1). The loss function of the mean permittivity, as fast electrons would see it at small angles, moved up by 0.55 eV to HSE06's gap, smoothed by 0.1 eV.

| Peak (eV) | −Im(1/ε) | ε₁ there | ε₂ there |
| --- | --- | --- | --- |
| 17.00 | 1.16 | 0.33 | 0.70 |

A free-standing film of thickness d passes the share |(1 − r²) e^(iδ) / (1 − r² e^(2iδ))|² of the light, with r = (√ε − 1)/(√ε + 1) and δ = 2π √ε d/λ. The table gives it in %, for the mean permittivity.

| Wavelength (nm) | 50 nm | 200 nm | 1000 nm |
| --- | --- | --- | --- |
| 193 | 2.6 | 0.0 | 0.0 |
| 248 | 16.4 | 0.2 | 0.0 |
| 355 | 60.9 | 58.8 | 79.8 |
| 405 | 61.0 | 98.0 | 72.0 |
| 486 | 65.0 | 69.3 | 72.0 |
| 589 | 70.8 | 70.2 | 75.8 |
| 656 | 74.3 | 84.7 | 100.0 |
| 1064 | 87.3 | 77.7 | 70.4 |
| 1550 | 93.4 | 67.1 | 67.2 |
| 2500 | 97.3 | 75.4 | 67.5 |

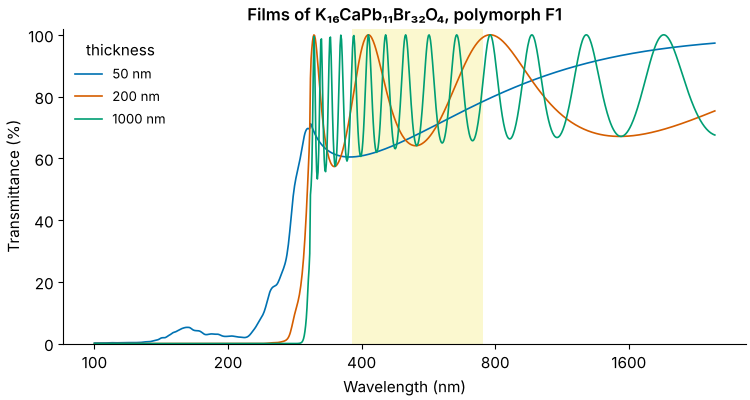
Ordering F1-40 (P1). The transmittance of free-standing films of fine grains, with their interference fringes, moved up by 0.55 eV to HSE06's gap. Yellow marks the visible range.

#### Refractive index

Under the gap the principal indices are the roots of the tensor's eigenvalues, and the birefringence is the greatest less the least. The lattice's part, which lowers the index in the infrared, is left out.

| Wavelength (nm) | Least | Middle | Greatest | Mean | Birefringence |
| --- | --- | --- | --- | --- | --- |
| 355 | 2.104 | 2.179 | 2.212 | 2.165 | 0.108 |
| 405 | 2.034 | 2.096 | 2.117 | 2.082 | 0.083 |
| 486 | 1.978 | 2.031 | 2.045 | 2.018 | 0.067 |
| 589 | 1.944 | 1.992 | 2.003 | 1.980 | 0.059 |
| 656 | 1.931 | 1.977 | 1.987 | 1.965 | 0.056 |
| 1064 | 1.900 | 1.943 | 1.950 | 1.931 | 0.050 |
| 1550 | 1.891 | 1.932 | 1.939 | 1.921 | 0.048 |
| 2500 | 1.886 | 1.927 | 1.933 | 1.915 | 0.047 |
| 5000 | 1.884 | 1.924 | 1.931 | 1.913 | 0.047 |

The Abbe number is (n₅₈₉ − 1)/(n₄₈₆ − n₆₅₆) = 0.9795/0.05301 = 18. Infrared phonons and excitons, which are missing, would both lower it.

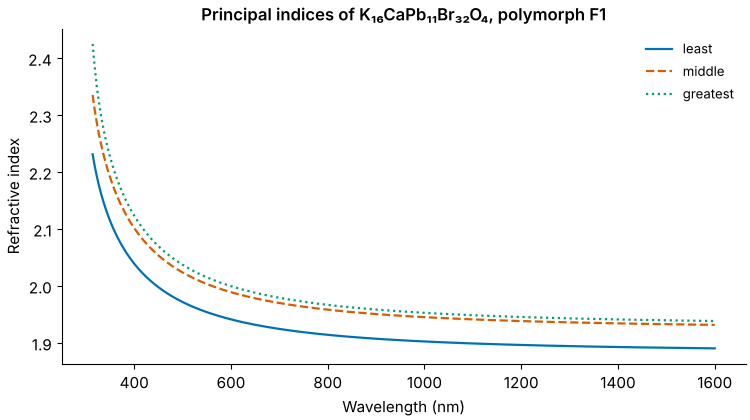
Ordering F1-40 (P1). The three principal refractive indices where the crystal doesn't absorb by direct transitions, moved up by 0.55 eV to HSE06's gap. The lattice's part is left out.

Up to 3.04 eV the mean permittivity fits Sellmeier's form n² = 2.0455 + 1.6111 λ²/(λ² − 0.04860), with λ in µm, and misses by 3.7e-04 as a root mean square. From it come the group index, n − λ dn/dλ, and the dispersion of the group velocity, λ³/(2πc²) d²n/dλ². The lattice's part, which turns the dispersion negative in the infrared, is left out.

| Wavelength (nm) | Index | Group index | Dispersion (fs²/mm) |
| --- | --- | --- | --- |
| 486 | 2.018 | 2.279 | 876 |
| 589 | 1.980 | 2.134 | 575 |
| 656 | 1.965 | 2.083 | 471 |
| 1064 | 1.931 | 1.970 | 233 |
| 1550 | 1.921 | 1.939 | 149 |
| 2500 | 1.916 | 1.922 | 89 |

#### Excitons

The gap is indirect, so this is the exciton between the two band edges, and not the one that light makes directly. The band structure's run gave the edges' curvatures along x, y and z, as inverse masses in units of the free electron's: 0.289, 0.478, 0.745 for holes and 0.320, 0.383, 0.509 for electrons. Their means are 0.504 and 0.404, so the reduced mass is μ = 1/(0.504 + 0.404) = 1.101. With the electronic permittivity ε = 3.66, the hydrogen model binds an exciton by 13.606 eV × μ/ε² = 1121 meV, at a radius of 0.529 Å × ε/μ = 1.8 Å. That radius is under 8 Å, the least at which the model is trusted here, so the number only says that the exciton is tightly bound.

#### Error bars

Each value was found again from the coarser mesh's spectrum, and with the gap raised by its own error bar. Its error bar is the root of the sum of the two changes' squares. That covers the sampling of the Brillouin zone alone. The last column has each value with r²SCAN+rVV10's own gap, and so shows how much it hangs on the functional. Neither covers excitons, local fields or the lattice's motion.

|  | Finer mesh | Coarser mesh | Gap raised by its error bar | ± | With no shift |
| --- | --- | --- | --- | --- | --- |
| Mean electronic permittivity after the shift | 3.656 | 3.670 | 3.639 | 0.022 | 3.862 |
| Least principal permittivity | 3.546 | 3.555 | 3.529 | 0.019 | 3.736 |
| Greatest principal permittivity | 3.724 | 3.734 | 3.705 | 0.021 | 3.941 |
| Mean index at 589 nm | 1.9795 | 1.9840 | 1.9732 | 0.0077 | 2.0563 |
| Birefringence at 589 nm without local fields | 0.0589 | 0.0578 | 0.0580 | 0.0014 | 0.0712 |
| Abbe number | 18.5 | 18.3 | 18.9 | 0.5 | 13.8 |
| Energy at which absorption first reaches 1 per µm (eV) | 4.063 | 4.115 | 4.113 | 0.073 | 3.528 |
| Absorption 0.5 eV above the least direct gap (1/µm) | 18.26 | 21.33 | 18.51 | 3.08 | 16.00 |
| Absorption 1 eV above the least direct gap (1/µm) | 31.44 | 33.36 | 31.74 | 1.94 | 27.85 |
| Reflectance at 589 nm (%) | 10.81 | 10.87 | 10.71 | 0.11 | 11.94 |

The error bar of HSE06's gaps is the 0.0514 eV between its two meshes, and covers the mesh alone.

### Means over the orderings

The weights are scaled to add to one: 0.771 and 0.229. The spread is the weighted standard deviation, and the error bar is the weighted mean of the orderings' own.

|  | F1-1 (P1) | F1-40 (P1) | Weighted mean | Spread |
| --- | --- | --- | --- | --- |
| Gap in r²SCAN+rVV10 (eV) | 3.65 | 3.44 | 3.60 | 0.09 |
| Least direct gap in r²SCAN+rVV10 (eV) | 3.68 | 3.50 | 3.64 | 0.08 |
| Gap in HSE06 (eV) | 4.21 | 3.99 | 4.16 ± 0.03 | 0.09 |
| Least direct gap after the shift (eV) | 4.25 | 4.05 | 4.20 ± 0.03 | 0.08 |
| Change of the gap by spin–orbit coupling (eV) | -0.53 | -0.45 | -0.51 | 0.03 |
| Gap in HSE06 with r²SCAN's spin–orbit change (eV) | 3.69 | 3.54 | 3.65 ± 0.03 | 0.06 |
| Mean electronic permittivity after the shift | 3.59 | 3.66 | 3.60 ± 0.01 | 0.03 |
| Most that the missing bands could add to it, by the sum rule | 0.17 | 0.19 | 0.17 | 0.01 |
| Least principal permittivity | 3.51 | 3.55 | 3.52 ± 0.02 | 0.01 |
| Greatest principal permittivity | 3.65 | 3.72 | 3.66 ± 0.01 | 0.03 |
| Mean permittivity with no shift | 3.79 | 3.86 | 3.81 | 0.03 |
| Mean index at 589 nm | 1.957 | 1.980 | 1.962 ± 0.005 | 0.009 |
| Birefringence at 589 nm without local fields | 0.043 | 0.059 | 0.047 ± 0.006 | 0.006 |
| Abbe number | 20 | 18 | 19 ± 1 | 0 |
| Energy at which absorption first reaches 1 per µm (eV) | 4.25 | 4.06 | 4.21 ± 0.03 | 0.08 |
| Absorption 0.5 eV above the least direct gap (1/µm) | 17.8 | 18.3 | 17.9 ± 0.8 | 0.2 |
| Absorption 1 eV above the least direct gap (1/µm) | 38.9 | 31.4 | 37.2 ± 3.0 | 3.1 |
| Exciton's radius in the hydrogen model (Å) | 1.4 | 1.8 | 1.5 | 0.1 |
| Reflectance at 589 nm (%) | 10.5 | 10.8 | 10.6 ± 0.1 | 0.1 |

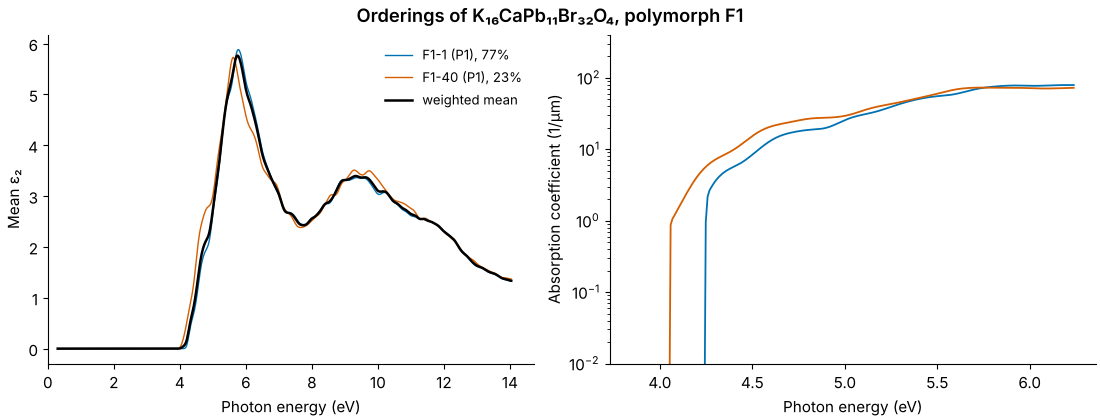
The mean ε₂ of each ordering, with the weight that it stands for at 300 K, and their weighted mean, smoothed by 0.05 eV (left), and each one's absorption near its edge (right). Any shift is each ordering's own.

### Limits

The shift rests on HSE06. Another hybrid can give another gap, which the error bars don't cover.

The exciton's radius is too small for the hydrogen model, so its binding is only a rough size.

Local fields differ between the axes, so they can change the birefringence by far more than its error bar here. A self-consistent response to a field includes them, and this spectrum doesn't.

Gaussians at a few k-points give the absorption just above the edge as separate bumps, and what they spill under the least direct gap is cut from ε₂ but kept in ε₁. So the onset and any thin film's efficiency are rough.

```

mean index at 589 nm: 1.970, not 1.957 (0.7% more)
local fields are still left out, and the other values, tables and pictures keep the first bands
wall time: 1964 s on 16 CPU cores (AMD EPYC)
```

Further known sources of error: the limited number of empty bands; a numerical error that none of the above covers.

## The gap against temperature of K16CaPb11Br32O4 in polymorph F1

Structure: F1-1 (P1), 64 atoms, which stands for 77% of the polymorph's weight at 300 K; these results are for that ordering alone

Atoms move even at 0 K, and that moves the band edges. The shift is found here by freezing the motion. In a supercell every phonon is given its root mean square amplitude at a temperature, with a random sign, and DFT gives the levels of that one arrangement. Each pattern of signs is calculated forward and reversed, which cancels every term that is odd in the displacements, and several patterns show how much is left of the cross terms between modes. The same signs serve at every temperature. Freezing the atoms is sound between levels that lie far more than a phonon's energy apart, and is rough for closer ones.

The levels are from VASP with r²SCAN+rVV10 at a cutoff of 500 eV. The density is summed at the one wave vector (¼, ¼, ¼) of the supercell, which can split degenerate levels a little, and the wave vectors of the band edges are added with no weight. The weighted point alone sets the Fermi level, so the occupations that VASP prints at the others mean nothing, and the edges are found by counting bands. Only differences from the same supercell at rest are used. A single edge's shift is measured from the cell's mean electrostatic potential, and only the gap's is free of that reference.

### The supercells and their phonons

A displaced supercell samples only the phonons whose waves fit it, so it should be wide in every direction. Among the multiples of the cell of its size, the roundest was taken. There is no smaller one to check it against.

| Supercell | Atoms | Rows, in the cell's vectors | Lengths (Å) | Volume (Å³) |
| --- | --- | --- | --- | --- |
| Main | 64 | 1 0 0; 0 1 0; 0 0 1 | 11.72, 12.01, 17.19 | 2055 |

The phonons come from PET-MAD, a potential learned from r²SCAN, which is the one meant here unless another is named, by displacements of 0.02 Å at DFT's lattice. Its atoms were first relaxed, and moved by at most 0.252 Å. The modes are then laid on DFT's own positions. All of that took 83 s of wall time on 16 virtual x86-64 CPUs (AMD EPYC), loading included. The main supercell has 189 modes besides the translations, all real. Their frequencies in THz are:

```
0.40 0.57 0.62 0.66 0.71 0.75 0.78 0.80 0.87 0.90 0.94 0.95 0.98 1.02 1.06 1.09
1.10 1.11 1.16 1.19 1.20 1.21 1.24 1.24 1.27 1.28 1.30 1.31 1.33 1.34 1.36 1.39
1.39 1.42 1.43 1.46 1.48 1.50 1.52 1.53 1.58 1.61 1.62 1.63 1.65 1.66 1.68 1.70
1.73 1.77 1.78 1.81 1.82 1.86 1.87 1.88 1.90 1.91 1.92 1.95 1.97 1.99 2.00 2.05
2.08 2.09 2.10 2.11 2.12 2.15 2.15 2.17 2.18 2.19 2.22 2.24 2.27 2.27 2.33 2.33
2.34 2.37 2.38 2.39 2.41 2.42 2.44 2.45 2.48 2.51 2.52 2.54 2.56 2.56 2.60 2.62
2.65 2.67 2.72 2.74 2.75 2.77 2.78 2.80 2.82 2.84 2.85 2.91 2.92 2.97 3.00 3.02
3.05 3.06 3.09 3.12 3.14 3.15 3.18 3.19 3.23 3.26 3.27 3.28 3.32 3.34 3.37 3.38
3.41 3.42 3.45 3.47 3.48 3.51 3.52 3.55 3.56 3.59 3.62 3.64 3.68 3.72 3.72 3.76
3.76 3.81 3.82 3.84 3.85 3.87 3.88 3.94 3.97 3.98 4.00 4.05 4.06 4.08 4.19 4.22
4.28 4.30 4.34 4.40 4.46 4.49 4.59 4.65 4.70 4.79 4.81 4.88 4.95 5.09 5.24 5.51
5.80 6.12 6.67 8.40 9.35 10.30 11.50 12.12 13.74 13.90 14.06 15.86 16.44
```

A mode of angular frequency ω has the mean square amplitude σ² = (ħ/2ω) coth(ħω/2kT), in coordinates weighted by the square root of the mass. Summed over the modes, that gives each element's root mean square displacement along one axis, in pm:

| T (K) | O | K | Ca | Br | Pb |
| --- | --- | --- | --- | --- | --- |
| 0 | 6.9 | 7.0 | 5.3 | 5.7 | 3.9 |
| 75 | 10.3 | 9.7 | 6.6 | 8.7 | 6.8 |
| 150 | 13.6 | 13.0 | 8.4 | 11.9 | 9.5 |
| 300 | 18.7 | 18.1 | 11.5 | 16.7 | 13.3 |
| 600 | 26.3 | 25.5 | 16.1 | 23.5 | 18.9 |

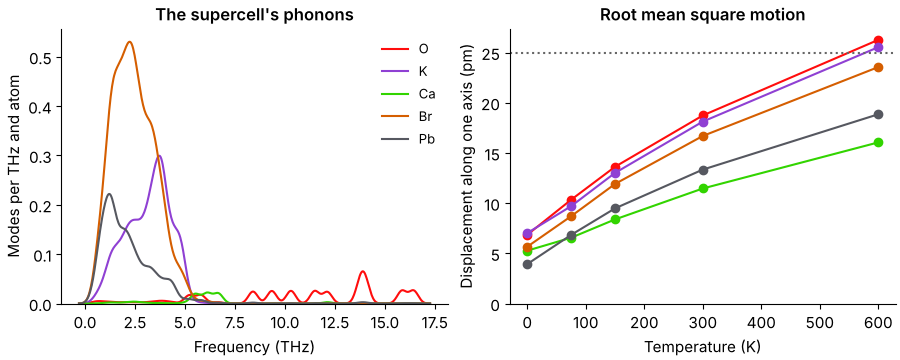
The phonons from which the supercell of 64 atoms is displaced, divided among the elements by their shares of each mode's kinetic energy (left), and each element's harmonic motion (right). Temperatures at which any element passes the dotted line aren't used.

Harmonic motion is taken as a guide only up to 25 pm, and the supercells are displaced as at 0, 150 and 300 K.

### The main supercell, of 64 atoms

At rest its 578 electrons fill 289 bands. VASP's settings, its cycles and its levels round the gap were:

```
ENCUT = 500
EDIFF = 1.92e-05
NBANDS = 347
ISMEAR = 0
SIGMA = 0.02
METAGGA = R2SCAN
LUSE_VDW = True
BPARAM = 11.95
CPARAM = 0.0093
ISYM = -1
```

```
       N       E                     dE             d eps       ncg     rms          rms(c)
DAV:   1    -0.129685734443E+04   -0.12969E+04   -0.10316E+01  2385   0.117E+01    0.255E+00
DAV:   2    -0.129688418133E+04   -0.26837E-01   -0.10566E+00  3525   0.418E+00    0.239E+00
DAV:   3    -0.129687445921E+04    0.97221E-02   -0.77170E-02  3375   0.972E-01    0.179E+00
DAV:   4    -0.129686514083E+04    0.93184E-02   -0.40993E-02  3465   0.869E-01    0.457E-01
DAV:   5    -0.129686492391E+04    0.21692E-03   -0.20614E-02  3570   0.466E-01    0.293E-01
DAV:   6    -0.129686537094E+04   -0.44703E-03   -0.10866E-02  3810   0.307E-01    0.248E-01
DAV:   7    -0.129686472431E+04    0.64664E-03   -0.12895E-03  3270   0.203E-01    0.131E-01
DAV:   8    -0.129686469148E+04    0.32828E-04   -0.18601E-03  3270   0.865E-02    0.373E-02
DAV:   9    -0.129686465335E+04    0.38132E-04   -0.15925E-04  2820   0.599E-02    0.152E-02
DAV:  10    -0.129686466930E+04   -0.15952E-04   -0.11890E-04  2595   0.279E-02    0.225E-02
DAV:  11    -0.129686466067E+04    0.86274E-05   -0.16309E-05  1530   0.227E-02    0.125E-02
DAV:  12    -0.129686465641E+04    0.42582E-05   -0.23586E-05  1695   0.188E-02
   1 F= -.12968647E+04 E0= -.12968647E+04  d E =-.112082E-92
```

```
 k-point     2 :      -0.3333    0.3333    0.0000
  band No.  band energies     occupation
    284      -0.1684      2.00000
    285      -0.1140      2.00000
    286      -0.0785      2.00000
    287       0.0340      2.00000
    288       0.0846      2.00000
    289       0.2266      2.00000
    290       3.9507      0.00000
    291       4.0217      0.00000
    292       4.1370      0.00000
    293       4.1655      0.00000
    294       4.2149      0.00000
    295       4.3244      0.00000
 k-point     3 :       0.3333    0.0000   -0.5000
  band No.  band energies     occupation
    284      -0.1351      2.00000
    285      -0.1093      2.00000
    286      -0.0601      2.00000
    287       0.0273      2.00000
    288       0.1223      2.00000
    289       0.2082      2.00000
    290       3.9154      0.00000
    291       4.0184      0.00000
    292       4.1445      0.00000
    293       4.1950      0.00000
    294       4.2717      0.00000
    295       4.3397      0.00000
```

In the supercell's zone the valence edge lies at (−0.333, 0.333, 0), and the conduction edge at (0.333, 0, −0.5). The gap at rest is 3.9154 − 0.2266 = 3.6888 eV, the energy is −1296.8647 eV, and the root mean square force 0.007 eV/Å.

Vibrations mix levels that are closer than a phonon's energy, which here reaches 68 meV. So each edge is followed as the mean of a group of levels, cut off at the widest spacing that starts within 68 meV of the edge and ends beyond 35 meV. That is one level for the valence edge, at 0.2266 eV, and one level for the conduction edge, at 3.9154 eV. Their separation at rest is 3.6888 eV, and its change is taken as the gap's shift.

#### Main supercell at 0 K

Pattern 1, forward: 12 cycles, energy −1296.2515 eV, root mean square force 0.202 eV/Å.

```
 k-point     2 :      -0.3333    0.3333    0.0000
  band No.  band energies     occupation
    284      -0.1221      2.00000
    285      -0.0745      2.00000
    286      -0.0472      2.00000
    287       0.0640      2.00000
    288       0.1279      2.00000
    289       0.2882      2.00000
    290       3.9313      0.00000
    291       4.0109      0.00000
    292       4.1527      0.00000
    293       4.1987      0.00000
    294       4.2554      0.00000
    295       4.3251      0.00000
 k-point     3 :       0.3333    0.0000   -0.5000
  band No.  band energies     occupation
    284      -0.1070      2.00000
    285      -0.0700      2.00000
    286      -0.0038      2.00000
    287       0.0835      2.00000
    288       0.1181      2.00000
    289       0.2846      2.00000
    290       3.8986      0.00000
    291       4.0038      0.00000
    292       4.1677      0.00000
    293       4.2013      0.00000
    294       4.2786      0.00000
    295       4.3481      0.00000
```

Pattern 1, reversed: 12 cycles, energy −1296.2495 eV, root mean square force 0.188 eV/Å.

```
 k-point     2 :      -0.3333    0.3333    0.0000
  band No.  band energies     occupation
    284      -0.1818      2.00000
    285      -0.1148      2.00000
    286      -0.0880      2.00000
    287       0.0575      2.00000
    288       0.1004      2.00000
    289       0.2393      2.00000
    290       3.8594      0.00000
    291       3.9545      0.00000
    292       4.0276      0.00000
    293       4.1086      0.00000
    294       4.1391      0.00000
    295       4.2211      0.00000
 k-point     3 :       0.3333    0.0000   -0.5000
  band No.  band energies     occupation
    284      -0.1543      2.00000
    285      -0.1159      2.00000
    286      -0.0712      2.00000
    287       0.0382      2.00000
    288       0.1279      2.00000
    289       0.2337      2.00000
    290       3.8239      0.00000
    291       3.9582      0.00000
    292       4.0590      0.00000
    293       4.1103      0.00000
    294       4.1907      0.00000
    295       4.2592      0.00000
```

Pattern 2, forward: 12 cycles, energy −1296.2610 eV, root mean square force 0.196 eV/Å.

```
 k-point     2 :      -0.3333    0.3333    0.0000
  band No.  band energies     occupation
    284      -0.1664      2.00000
    285      -0.1390      2.00000
    286      -0.0809      2.00000
    287      -0.0039      2.00000
    288       0.0364      2.00000
    289       0.1555      2.00000
    290       3.8952      0.00000
    291       3.9900      0.00000
    292       4.0596      0.00000
    293       4.1191      0.00000
    294       4.1794      0.00000
    295       4.2368      0.00000
 k-point     3 :       0.3333    0.0000   -0.5000
  band No.  band energies     occupation
    284      -0.1842      2.00000
    285      -0.1172      2.00000
    286      -0.0803      2.00000
    287      -0.0074      2.00000
    288       0.0757      2.00000
    289       0.1413      2.00000
    290       3.8620      0.00000
    291       3.9755      0.00000
    292       4.0795      0.00000
    293       4.1489      0.00000
    294       4.1991      0.00000
    295       4.2653      0.00000
```

Pattern 2, reversed: 12 cycles, energy −1296.2254 eV, root mean square force 0.212 eV/Å.

```
 k-point     2 :      -0.3333    0.3333    0.0000
  band No.  band energies     occupation
    284      -0.1336      2.00000
    285      -0.1026      2.00000
    286      -0.0169      2.00000
    287       0.1024      2.00000
    288       0.2309      2.00000
    289       0.3532      2.00000
    290       3.9138      0.00000
    291       3.9784      0.00000
    292       4.1265      0.00000
    293       4.2044      0.00000
    294       4.2320      0.00000
    295       4.3168      0.00000
 k-point     3 :       0.3333    0.0000   -0.5000
  band No.  band energies     occupation
    284      -0.0852      2.00000
    285      -0.0517      2.00000
    286      -0.0011      2.00000
    287       0.0786      2.00000
    288       0.2730      2.00000
    289       0.3259      2.00000
    290       3.9003      0.00000
    291       3.9602      0.00000
    292       4.1478      0.00000
    293       4.2042      0.00000
    294       4.3068      0.00000
    295       4.3543      0.00000
```

Pattern 3, forward: 12 cycles, energy −1296.2288 eV, root mean square force 0.210 eV/Å.

```
 k-point     2 :      -0.3333    0.3333    0.0000
  band No.  band energies     occupation
    284      -0.1574      2.00000
    285      -0.1154      2.00000
    286      -0.0376      2.00000
    287       0.0727      2.00000
    288       0.1318      2.00000
    289       0.3097      2.00000
    290       3.9748      0.00000
    291       4.0181      0.00000
    292       4.1843      0.00000
    293       4.2148      0.00000
    294       4.2453      0.00000
    295       4.3489      0.00000
 k-point     3 :       0.3333    0.0000   -0.5000
  band No.  band energies     occupation
    284      -0.1347      2.00000
    285      -0.0987      2.00000
    286      -0.0275      2.00000
    287       0.0928      2.00000
    288       0.1495      2.00000
    289       0.3050      2.00000
    290       3.9553      0.00000
    291       4.0317      0.00000
    292       4.1719      0.00000
    293       4.2238      0.00000
    294       4.2944      0.00000
    295       4.3569      0.00000
```

Pattern 3, reversed: 12 cycles, energy −1296.2520 eV, root mean square force 0.191 eV/Å.

```
 k-point     2 :      -0.3333    0.3333    0.0000
  band No.  band energies     occupation
    284      -0.1358      2.00000
    285      -0.1181      2.00000
    286      -0.0585      2.00000
    287       0.0214      2.00000
    288       0.0844      2.00000
    289       0.1894      2.00000
    290       3.8508      0.00000
    291       3.9389      0.00000
    292       4.0160      0.00000
    293       4.0661      0.00000
    294       4.1582      0.00000
    295       4.2291      0.00000
 k-point     3 :       0.3333    0.0000   -0.5000
  band No.  band energies     occupation
    284      -0.1247      2.00000
    285      -0.0954      2.00000
    286      -0.0299      2.00000
    287      -0.0033      2.00000
    288       0.1235      2.00000
    289       0.1512      2.00000
    290       3.8146      0.00000
    291       3.8997      0.00000
    292       4.0391      0.00000
    293       4.1394      0.00000
    294       4.2029      0.00000
    295       4.2429      0.00000
```

| Pattern | Separation, forward (eV) | Reversed (eV) | Their mean (eV) | Less that at rest (meV) | Valence edge's shift (meV) | Conduction edge's shift (meV) |
| --- | --- | --- | --- | --- | --- | --- |
| 1 | 3.6104 | 3.5846 | 3.5975 | −91.3 | +37.2 | −54.1 |
| 2 | 3.7065 | 3.5471 | 3.6268 | −62.0 | +27.8 | −34.3 |
| 3 | 3.6456 | 3.6252 | 3.6354 | −53.4 | +22.9 | −30.5 |

The mean shift of the gap is −68.9 meV, with a standard error of 11.5 meV over the 3 patterns.

#### Main supercell at 150 K

Pattern 1, forward: 12 cycles, energy −1295.4823 eV, root mean square force 0.241 eV/Å.

```
 k-point     2 :      -0.3333    0.3333    0.0000
  band No.  band energies     occupation
    284      -0.1061      2.00000
    285      -0.0589      2.00000
    286      -0.0341      2.00000
    287       0.1112      2.00000
    288       0.1707      2.00000
    289       0.2964      2.00000
    290       3.8846      0.00000
    291       3.9902      0.00000
    292       4.1077      0.00000
    293       4.1876      0.00000
    294       4.2170      0.00000
    295       4.3106      0.00000
 k-point     3 :       0.3333    0.0000   -0.5000
  band No.  band energies     occupation
    284      -0.0781      2.00000
    285      -0.0413      2.00000
    286       0.0200      2.00000
    287       0.1200      2.00000
    288       0.1516      2.00000
    289       0.2958      2.00000
    290       3.8632      0.00000
    291       3.9650      0.00000
    292       4.1161      0.00000
    293       4.1556      0.00000
    294       4.2509      0.00000
    295       4.3319      0.00000
```

Pattern 1, reversed: 12 cycles, energy −1295.4752 eV, root mean square force 0.236 eV/Å.

```
 k-point     2 :      -0.3333    0.3333    0.0000
  band No.  band energies     occupation
    284      -0.1730      2.00000
    285      -0.1033      2.00000
    286      -0.0573      2.00000
    287       0.0823      2.00000
    288       0.1030      2.00000
    289       0.2672      2.00000
    290       3.8247      0.00000
    291       3.8547      0.00000
    292       3.9696      0.00000
    293       4.0679      0.00000
    294       4.1194      0.00000
    295       4.1627      0.00000
 k-point     3 :       0.3333    0.0000   -0.5000
  band No.  band energies     occupation
    284      -0.1587      2.00000
    285      -0.0984      2.00000
    286      -0.0467      2.00000
    287       0.0456      2.00000
    288       0.1334      2.00000
    289       0.2713      2.00000
    290       3.7868      0.00000
    291       3.8521      0.00000
    292       4.0212      0.00000
    293       4.0970      0.00000
    294       4.1224      0.00000
    295       4.2024      0.00000
```

Pattern 2, forward: 12 cycles, energy −1295.5277 eV, root mean square force 0.231 eV/Å.

```
 k-point     2 :      -0.3333    0.3333    0.0000
  band No.  band energies     occupation
    284      -0.1459      2.00000
    285      -0.1077      2.00000
    286      -0.0664      2.00000
    287      -0.0103      2.00000
    288       0.0446      2.00000
    289       0.1617      2.00000
    290       3.7955      0.00000
    291       3.8727      0.00000
    292       3.9879      0.00000
    293       4.0460      0.00000
    294       4.0846      0.00000
    295       4.1567      0.00000
 k-point     3 :       0.3333    0.0000   -0.5000
  band No.  band energies     occupation
    284      -0.1652      2.00000
    285      -0.1090      2.00000
    286      -0.0628      2.00000
    287      -0.0257      2.00000
    288       0.0943      2.00000
    289       0.1495      2.00000
    290       3.7589      0.00000
    291       3.8510      0.00000
    292       4.0179      0.00000
    293       4.0591      0.00000
    294       4.1347      0.00000
    295       4.1676      0.00000
```

Pattern 2, reversed: 12 cycles, energy −1295.3967 eV, root mean square force 0.270 eV/Å.

```
 k-point     2 :      -0.3333    0.3333    0.0000
  band No.  band energies     occupation
    284      -0.0793      2.00000
    285      -0.0420      2.00000
    286       0.0515      2.00000
    287       0.1684      2.00000
    288       0.2925      2.00000
    289       0.4044      2.00000
    290       3.8472      0.00000
    291       3.9631      0.00000
    292       4.0823      0.00000
    293       4.1768      0.00000
    294       4.2474      0.00000
    295       4.2806      0.00000
 k-point     3 :       0.3333    0.0000   -0.5000
  band No.  band energies     occupation
    284      -0.0329      2.00000
    285       0.0156      2.00000
    286       0.0640      2.00000
    287       0.1353      2.00000
    288       0.3312      2.00000
    289       0.3727      2.00000
    290       3.8564      0.00000
    291       3.9007      0.00000
    292       4.1280      0.00000
    293       4.1742      0.00000
    294       4.3006      0.00000
    295       4.3423      0.00000
```

Pattern 3, forward: 12 cycles, energy −1295.3585 eV, root mean square force 0.259 eV/Å.

```
 k-point     2 :      -0.3333    0.3333    0.0000
  band No.  band energies     occupation
    284      -0.1256      2.00000
    285      -0.1003      2.00000
    286      -0.0009      2.00000
    287       0.0847      2.00000
    288       0.1789      2.00000
    289       0.3070      2.00000
    290       3.9082      0.00000
    291       4.0317      0.00000
    292       4.1643      0.00000
    293       4.1877      0.00000
    294       4.2491      0.00000
    295       4.3234      0.00000
 k-point     3 :       0.3333    0.0000   -0.5000
  band No.  band energies     occupation
    284      -0.1135      2.00000
    285      -0.0825      2.00000
    286       0.0142      2.00000
    287       0.1301      2.00000
    288       0.1654      2.00000
    289       0.3063      2.00000
    290       3.8948      0.00000
    291       4.0325      0.00000
    292       4.1635      0.00000
    293       4.2074      0.00000
    294       4.2573      0.00000
    295       4.3484      0.00000
```

Pattern 3, reversed: 12 cycles, energy −1295.4025 eV, root mean square force 0.236 eV/Å.

```
 k-point     2 :      -0.3333    0.3333    0.0000
  band No.  band energies     occupation
    284      -0.1267      2.00000
    285      -0.1038      2.00000
    286      -0.0384      2.00000
    287       0.0364      2.00000
    288       0.0960      2.00000
    289       0.1869      2.00000
    290       3.7083      0.00000
    291       3.7769      0.00000
    292       3.9274      0.00000
    293       3.9998      0.00000
    294       4.1027      0.00000
    295       4.1516      0.00000
 k-point     3 :       0.3333    0.0000   -0.5000
  band No.  band energies     occupation
    284      -0.1209      2.00000
    285      -0.0774      2.00000
    286      -0.0437      2.00000
    287       0.0479      2.00000
    288       0.0962      2.00000
    289       0.1566      2.00000
    290       3.6829      0.00000
    291       3.7630      0.00000
    292       3.9537      0.00000
    293       4.0302      0.00000
    294       4.1223      0.00000
    295       4.1672      0.00000
```

| Pattern | Separation, forward (eV) | Reversed (eV) | Their mean (eV) | Less that at rest (meV) | Valence edge's shift (meV) | Conduction edge's shift (meV) |
| --- | --- | --- | --- | --- | --- | --- |
| 1 | 3.5668 | 3.5196 | 3.5432 | −145.6 | +55.2 | −90.4 |
| 2 | 3.5972 | 3.4520 | 3.5246 | −164.2 | +56.5 | −107.8 |
| 3 | 3.5878 | 3.4960 | 3.5419 | −146.9 | +20.4 | −126.5 |

The mean shift of the gap is −152.2 meV, with a standard error of 6.0 meV over the 3 patterns.

#### Main supercell at 300 K

Pattern 1, forward: 12 cycles, energy −1294.2327 eV, root mean square force 0.336 eV/Å.

```
 k-point     2 :      -0.3333    0.3333    0.0000
  band No.  band energies     occupation
    284      -0.0868      2.00000
    285      -0.0334      2.00000
    286       0.0135      2.00000
    287       0.1811      2.00000
    288       0.2366      2.00000
    289       0.3376      2.00000
    290       3.8187      0.00000
    291       3.9566      0.00000
    292       4.0571      0.00000
    293       4.1434      0.00000
    294       4.1687      0.00000
    295       4.2680      0.00000
 k-point     3 :       0.3333    0.0000   -0.5000
  band No.  band energies     occupation
    284      -0.0494      2.00000
    285      -0.0068      2.00000
    286       0.0684      2.00000
    287       0.1792      2.00000
    288       0.2133      2.00000
    289       0.3429      2.00000
    290       3.8042      0.00000
    291       3.9254      0.00000
    292       4.0475      0.00000
    293       4.0970      0.00000
    294       4.2186      0.00000
    295       4.2882      0.00000
```

Pattern 1, reversed: 12 cycles, energy −1294.2271 eV, root mean square force 0.321 eV/Å.

```
 k-point     2 :      -0.3333    0.3333    0.0000
  band No.  band energies     occupation
    284      -0.1535      2.00000
    285      -0.0841      2.00000
    286      -0.0285      2.00000
    287       0.0874      2.00000
    288       0.1373      2.00000
    289       0.2961      2.00000
    290       3.7255      0.00000
    291       3.7721      0.00000
    292       3.9032      0.00000
    293       4.0020      0.00000
    294       4.0671      0.00000
    295       4.0967      0.00000
 k-point     3 :       0.3333    0.0000   -0.5000
  band No.  band energies     occupation
    284      -0.1528      2.00000
    285      -0.0715      2.00000
    286      -0.0181      2.00000
    287       0.0516      2.00000
    288       0.1540      2.00000
    289       0.3068      2.00000
    290       3.7213      0.00000
    291       3.7353      0.00000
    292       3.9551      0.00000
    293       4.0354      0.00000
    294       4.0601      0.00000
    295       4.1449      0.00000
```

Pattern 2, forward: 12 cycles, energy −1294.3823 eV, root mean square force 0.297 eV/Å.

```
 k-point     2 :      -0.3333    0.3333    0.0000
  band No.  band energies     occupation
    284      -0.1080      2.00000
    285      -0.0661      2.00000
    286      -0.0444      2.00000
    287       0.0070      2.00000
    288       0.0785      2.00000
    289       0.1772      2.00000
    290       3.6753      0.00000
    291       3.7577      0.00000
    292       3.8584      0.00000
    293       3.9464      0.00000
    294       4.0177      0.00000
    295       4.1055      0.00000
 k-point     3 :       0.3333    0.0000   -0.5000
  band No.  band energies     occupation
    284      -0.1171      2.00000
    285      -0.0854      2.00000
    286      -0.0467      2.00000
    287      -0.0009      2.00000
    288       0.1204      2.00000
    289       0.1684      2.00000
    290       3.6530      0.00000
    291       3.7073      0.00000
    292       3.8910      0.00000
    293       3.9953      0.00000
    294       4.0464      0.00000
    295       4.1328      0.00000
```

Pattern 2, reversed: 12 cycles, energy −1294.0772 eV, root mean square force 0.360 eV/Å.

```
 k-point     2 :      -0.3333    0.3333    0.0000
  band No.  band energies     occupation
    284       0.0314      2.00000
    285       0.0488      2.00000
    286       0.1356      2.00000
    287       0.2472      2.00000
    288       0.3746      2.00000
    289       0.4739      2.00000
    290       3.7531      0.00000
    291       3.9353      0.00000
    292       4.0370      0.00000
    293       4.1257      0.00000
    294       4.2301      0.00000
    295       4.2528      0.00000
 k-point     3 :       0.3333    0.0000   -0.5000
  band No.  band energies     occupation
    284       0.0524      2.00000
    285       0.0891      2.00000
    286       0.1452      2.00000
    287       0.2122      2.00000
    288       0.4090      2.00000
    289       0.4403      2.00000
    290       3.7574      0.00000
    291       3.8642      0.00000
    292       4.0931      0.00000
    293       4.1247      0.00000
    294       4.2721      0.00000
    295       4.3068      0.00000
```

Pattern 3, forward: 12 cycles, energy −1293.9039 eV, root mean square force 0.361 eV/Å.

```
 k-point     2 :      -0.3333    0.3333    0.0000
  band No.  band energies     occupation
    284      -0.0714      2.00000
    285      -0.0561      2.00000
    286       0.0554      2.00000
    287       0.1190      2.00000
    288       0.2521      2.00000
    289       0.3339      2.00000
    290       3.8372      0.00000
    291       4.0139      0.00000
    292       4.1153      0.00000
    293       4.1357      0.00000
    294       4.2410      0.00000
    295       4.2684      0.00000
 k-point     3 :       0.3333    0.0000   -0.5000
  band No.  band energies     occupation
    284      -0.0690      2.00000
    285      -0.0170      2.00000
    286       0.0769      2.00000
    287       0.1505      2.00000
    288       0.2315      2.00000
    289       0.3363      2.00000
    290       3.8318      0.00000
    291       3.9867      0.00000
    292       4.1239      0.00000
    293       4.1735      0.00000
    294       4.2249      0.00000
    295       4.2949      0.00000
```

Pattern 3, reversed: 12 cycles, energy −1293.9165 eV, root mean square force 0.337 eV/Å.

```
 k-point     2 :      -0.3333    0.3333    0.0000
  band No.  band energies     occupation
    284      -0.1029      2.00000
    285      -0.0650      2.00000
    286      -0.0140      2.00000
    287       0.0752      2.00000
    288       0.1473      2.00000
    289       0.1995      2.00000
    290       3.5213      0.00000
    291       3.6606      0.00000
    292       3.8274      0.00000
    293       3.9288      0.00000
    294       3.9927      0.00000
    295       4.0714      0.00000
 k-point     3 :       0.3333    0.0000   -0.5000
  band No.  band energies     occupation
    284      -0.1113      2.00000
    285      -0.0773      2.00000
    286      -0.0198      2.00000
    287       0.0936      2.00000
    288       0.1356      2.00000
    289       0.1753      2.00000
    290       3.5086      0.00000
    291       3.6596      0.00000
    292       3.8718      0.00000
    293       3.8935      0.00000
    294       4.0090      0.00000
    295       4.0693      0.00000
```

| Pattern | Separation, forward (eV) | Reversed (eV) | Their mean (eV) | Less that at rest (meV) | Valence edge's shift (meV) | Conduction edge's shift (meV) |
| --- | --- | --- | --- | --- | --- | --- |
| 1 | 3.4666 | 3.4252 | 3.4459 | −242.9 | +90.2 | −152.7 |
| 2 | 3.4758 | 3.2835 | 3.3796 | −309.2 | +99.0 | −210.2 |
| 3 | 3.4979 | 3.3091 | 3.4035 | −285.3 | +40.1 | −245.2 |

The mean shift of the gap is −279.1 meV, with a standard error of 19.4 meV over the 3 patterns.

### Wider groups of levels

Displacements also make the edge's levels repel those a little further out. That narrows the gap in the real crystal too, but a supercell holds only a few of those levels, and one that happens to lie close can push far too hard. In a flat band the outermost level is also just that of the site which the displacements favour most. The mean of a wider group, cut off at the widest spacing between 0.15 and 0.35 eV from the edge, has none of these effects among its own levels, real or not, though it keeps those with deeper ones, and may take in other bands that move differently. Its difference from the edge's own shift is counted as an error. In the main supercell the wide groups have 3 and 2 of the valence and conduction levels, whose means lie 3.8518 eV apart at rest.

| Supercell | T (K) | Pattern | Separation, forward (eV) | Reversed (eV) | Their mean less that at rest (meV) |
| --- | --- | --- | --- | --- | --- |
| Main | 0 | 1 | 3.7912 | 3.7586 | −76.9 |
| Main | 0 | 2 | 3.8561 | 3.7014 | −73.1 |
| Main | 0 | 3 | 3.8221 | 3.7588 | −61.4 |
| Main | 150 | 1 | 3.7213 | 3.6686 | −156.9 |
| Main | 150 | 2 | 3.7396 | 3.5901 | −187.0 |
| Main | 150 | 3 | 3.7734 | 3.6165 | −156.9 |
| Main | 300 | 1 | 3.6130 | 3.5547 | −268.0 |
| Main | 300 | 2 | 3.5926 | 3.4456 | −332.8 |
| Main | 300 | 3 | 3.6743 | 3.4434 | −293.0 |

### The amplitudes against DFT's forces

The displaced supercells also test the amplitudes. DFT's forces F do the work W = −F·u against the displacements u, which for harmonic motion is twice the energy E above rest. So 2E − W/2 is the quadratic part of DFT's energy, which should equal the potential's harmonic energy, and W/2 − E is the quartic part.

| T (K) | Pattern | Potential's harmonic energy (eV) | E, mean of the pair (eV) | W, mean of the pair (eV) | Quadratic part (eV) | Quartic part (eV) |
| --- | --- | --- | --- | --- | --- | --- |
| 0 | 1 | 0.620 | 0.614 | 1.243 | 0.607 | 0.007 |
| 0 | 2 | 0.620 | 0.621 | 1.251 | 0.617 | 0.004 |
| 0 | 3 | 0.620 | 0.624 | 1.253 | 0.622 | 0.002 |
| 150 | 1 | 1.375 | 1.386 | 2.857 | 1.343 | 0.043 |
| 150 | 2 | 1.375 | 1.402 | 2.861 | 1.374 | 0.028 |
| 150 | 3 | 1.375 | 1.484 | 3.150 | 1.394 | 0.091 |
| 300 | 1 | 2.527 | 2.635 | 5.601 | 2.469 | 0.166 |
| 300 | 2 | 2.527 | 2.635 | 5.482 | 2.529 | 0.106 |
| 300 | 3 | 2.527 | 2.954 | 6.799 | 2.509 | 0.445 |

The mean work over twice the potential's mean harmonic energy is r = 1.007 at 0 K, r = 1.075 at 150 K and r = 1.179 at 300 K. A ratio above 1, from either part, means that DFT's own amplitudes would be smaller. Their squares, and with them the shift, go as 1/√r at 0 K and nearer to 1/r when warm.

### Polar waves longer than the supercell

A periodic supercell holds no wave longer than itself, and so misses the long-range field of those longitudinal optical phonons, which binds a free electron and a free hole. That part is added by Fröhlich's model, to lowest order, over a sphere of wave vectors with the volume of the supercell's zone. Its radius is q = (6π²/2055)^(1/3) = 0.3066 Å⁻¹. A phonon of energy ħω and strength s moves an edge of mass m into the gap by s (e²k/π) [(n + 1) arctan(q/k) + (n/2) ln|(q − k)/(q + k)|], where k = √(2mω/ħ), n is its Bose occupation and e² = 14.400 eV Å. The second term, for absorption, works against the first, so this part need not grow on warming. Its singularity at q = k is rounded off over a tenth of k.

The phonons and strengths are the poles of the inverse of the direction-averaged permittivity, from this structure's Born charges, modes at Γ and electronic permittivity, ε∞ = 3.465. Those three are taken from the calculation of the permittivity and Born charges, by perturbation theory and finite displacements. The strengths add up to 0.1883, which is 1/ε∞ less the inverse of the static permittivity. The bands' curvatures are second differences of VASP's r²SCAN levels in the relaxed structure, at each edge and 0.05 Å⁻¹ to either side of it:

| Inverse mass (1/mₑ) | Along x | Along y | Along z |
| --- | --- | --- | --- |
| Holes | 0.315 | 0.220 | 0.499 |
| Electrons | 0.210 | 0.546 | 0.462 |

The masses are the inverses of these. The formula is averaged over 400 directions d, along each of which the inverse mass is the sum of d²/m over x, y and z.

| Phonon (meV) | Strength s | Hole at 0 K (meV) | Electron at 0 K (meV) | Hole at 150 K (meV) | Electron at 150 K (meV) | Hole at 300 K (meV) | Electron at 300 K (meV) |
| --- | --- | --- | --- | --- | --- | --- | --- |
| 1.68 | 0.0004 | 0.1 | 0.1 | 0.7 | 0.7 | 1.4 | 1.4 |
| 2.39 | 0.0002 | 0.1 | 0.0 | 0.3 | 0.3 | 0.5 | 0.5 |
| 2.45 | 0.0004 | 0.1 | 0.1 | 0.6 | 0.6 | 1.1 | 1.1 |
| 2.73 | 0.0005 | 0.2 | 0.1 | 0.8 | 0.7 | 1.4 | 1.3 |
| 2.85 | 0.0003 | 0.1 | 0.1 | 0.4 | 0.4 | 0.8 | 0.8 |
| 3.11 | 0.0002 | 0.1 | 0.1 | 0.3 | 0.3 | 0.6 | 0.6 |
| 3.44 | 0.0004 | 0.1 | 0.1 | 0.5 | 0.5 | 1.0 | 0.9 |
| 3.60 | 0.0004 | 0.1 | 0.1 | 0.5 | 0.4 | 0.8 | 0.8 |
| 3.74 | 0.0003 | 0.1 | 0.1 | 0.4 | 0.4 | 0.7 | 0.7 |
| 3.91 | 0.0001 | 0.0 | 0.0 | 0.1 | 0.1 | 0.2 | 0.2 |
| 3.98 | 0.0001 | 0.0 | 0.0 | 0.2 | 0.1 | 0.3 | 0.3 |
| 4.01 | 0.0003 | 0.1 | 0.1 | 0.4 | 0.3 | 0.7 | 0.6 |
| 4.21 | 0.0003 | 0.1 | 0.1 | 0.4 | 0.4 | 0.7 | 0.7 |
| 4.34 | 0.0005 | 0.2 | 0.2 | 0.5 | 0.5 | 1.0 | 0.9 |
| 4.53 | 0.0001 | 0.1 | 0.0 | 0.2 | 0.1 | 0.3 | 0.3 |
| 4.61 | 0.0006 | 0.2 | 0.2 | 0.6 | 0.6 | 1.1 | 1.1 |
| 4.85 | 0.0002 | 0.1 | 0.1 | 0.3 | 0.3 | 0.5 | 0.5 |
| 4.96 | 0.0002 | 0.1 | 0.1 | 0.3 | 0.2 | 0.5 | 0.4 |
| 5.01 | 0.0002 | 0.1 | 0.1 | 0.2 | 0.2 | 0.3 | 0.3 |
| 5.08 | 0.0001 | 0.0 | 0.0 | 0.1 | 0.1 | 0.2 | 0.2 |
| 5.22 | 0.0006 | 0.2 | 0.2 | 0.6 | 0.6 | 1.1 | 1.0 |
| 5.31 | 0.0002 | 0.1 | 0.1 | 0.2 | 0.2 | 0.4 | 0.3 |
| 5.48 | 0.0002 | 0.1 | 0.1 | 0.2 | 0.2 | 0.4 | 0.4 |
| 5.51 | 0.0001 | 0.0 | 0.0 | 0.1 | 0.1 | 0.2 | 0.2 |
| 5.60 | 0.0001 | 0.1 | 0.1 | 0.1 | 0.1 | 0.2 | 0.2 |
| 5.67 | 0.0002 | 0.1 | 0.1 | 0.2 | 0.2 | 0.3 | 0.3 |
| 5.97 | 0.0011 | 0.4 | 0.4 | 1.1 | 1.0 | 1.9 | 1.8 |
| 6.14 | 0.0002 | 0.1 | 0.1 | 0.2 | 0.1 | 0.3 | 0.3 |
| 6.19 | 0.0001 | 0.1 | 0.0 | 0.1 | 0.1 | 0.2 | 0.2 |
| 6.33 | 0.0002 | 0.1 | 0.1 | 0.2 | 0.2 | 0.4 | 0.4 |
| 6.39 | 0.0002 | 0.1 | 0.1 | 0.2 | 0.2 | 0.3 | 0.3 |
| 6.49 | 0.0002 | 0.1 | 0.1 | 0.2 | 0.2 | 0.3 | 0.3 |
| 6.71 | 0.0001 | 0.1 | 0.0 | 0.1 | 0.1 | 0.2 | 0.2 |
| 6.89 | 0.0006 | 0.3 | 0.3 | 0.6 | 0.6 | 1.0 | 1.0 |
| 6.93 | 0.0002 | 0.1 | 0.1 | 0.2 | 0.2 | 0.3 | 0.3 |
| 7.04 | 0.0002 | 0.1 | 0.1 | 0.2 | 0.2 | 0.3 | 0.3 |
| 7.09 | 0.0004 | 0.2 | 0.2 | 0.4 | 0.4 | 0.6 | 0.6 |
| 7.37 | 0.0001 | 0.1 | 0.1 | 0.1 | 0.1 | 0.2 | 0.2 |
| 7.43 | 0.0003 | 0.1 | 0.1 | 0.3 | 0.3 | 0.5 | 0.4 |
| 7.65 | 0.0001 | 0.1 | 0.1 | 0.1 | 0.1 | 0.2 | 0.2 |
| 7.75 | 0.0003 | 0.1 | 0.1 | 0.2 | 0.2 | 0.4 | 0.4 |
| 7.98 | 0.0004 | 0.2 | 0.2 | 0.3 | 0.3 | 0.5 | 0.5 |
| 8.07 | 0.0003 | 0.2 | 0.2 | 0.3 | 0.3 | 0.5 | 0.5 |
| 8.17 | 0.0006 | 0.3 | 0.3 | 0.6 | 0.5 | 0.9 | 0.9 |
| 8.20 | 0.0002 | 0.1 | 0.1 | 0.2 | 0.2 | 0.3 | 0.3 |
| 8.27 | 0.0019 | 0.9 | 0.8 | 1.7 | 1.6 | 2.8 | 2.7 |
| 8.46 | 0.0002 | 0.1 | 0.1 | 0.2 | 0.2 | 0.4 | 0.3 |
| 8.70 | 0.0001 | 0.1 | 0.1 | 0.1 | 0.1 | 0.2 | 0.2 |
| 8.77 | 0.0002 | 0.1 | 0.1 | 0.2 | 0.2 | 0.3 | 0.3 |
| 8.89 | 0.0002 | 0.1 | 0.1 | 0.2 | 0.2 | 0.3 | 0.3 |
| 9.00 | 0.0002 | 0.1 | 0.1 | 0.2 | 0.2 | 0.3 | 0.3 |
| 9.15 | 0.0011 | 0.6 | 0.5 | 1.0 | 0.9 | 1.6 | 1.5 |
| 9.28 | 0.0003 | 0.1 | 0.1 | 0.2 | 0.2 | 0.4 | 0.4 |
| 9.40 | 0.0005 | 0.3 | 0.2 | 0.4 | 0.4 | 0.7 | 0.7 |
| 9.54 | 0.0001 | 0.1 | 0.1 | 0.1 | 0.1 | 0.2 | 0.2 |
| 9.57 | 0.0004 | 0.2 | 0.2 | 0.3 | 0.3 | 0.5 | 0.5 |
| 9.63 | 0.0004 | 0.2 | 0.2 | 0.3 | 0.3 | 0.5 | 0.5 |
| 9.79 | 0.0009 | 0.4 | 0.4 | 0.7 | 0.7 | 1.2 | 1.1 |
| 9.90 | 0.0002 | 0.1 | 0.1 | 0.2 | 0.2 | 0.3 | 0.3 |
| 9.92 | 0.0004 | 0.2 | 0.2 | 0.4 | 0.3 | 0.6 | 0.5 |
| 10.04 | 0.0001 | 0.1 | 0.1 | 0.1 | 0.1 | 0.2 | 0.2 |
| 10.16 | 0.0004 | 0.2 | 0.2 | 0.3 | 0.3 | 0.5 | 0.5 |
| 10.24 | 0.0004 | 0.2 | 0.2 | 0.3 | 0.3 | 0.5 | 0.5 |
| 10.37 | 0.0002 | 0.1 | 0.1 | 0.2 | 0.2 | 0.3 | 0.2 |
| 10.39 | 0.0009 | 0.5 | 0.5 | 0.8 | 0.7 | 1.2 | 1.2 |
| 10.44 | 0.0003 | 0.1 | 0.1 | 0.2 | 0.2 | 0.4 | 0.4 |
| 10.56 | 0.0006 | 0.3 | 0.3 | 0.5 | 0.5 | 0.8 | 0.7 |
| 10.68 | 0.0012 | 0.6 | 0.6 | 1.0 | 1.0 | 1.6 | 1.5 |
| 10.84 | 0.0007 | 0.4 | 0.3 | 0.6 | 0.6 | 0.9 | 0.9 |
| 11.03 | 0.0012 | 0.6 | 0.6 | 1.0 | 0.9 | 1.5 | 1.5 |
| 11.12 | 0.0002 | 0.1 | 0.1 | 0.2 | 0.2 | 0.3 | 0.3 |
| 11.30 | 0.0011 | 0.6 | 0.6 | 0.9 | 0.9 | 1.5 | 1.4 |
| 11.49 | 0.0003 | 0.1 | 0.1 | 0.2 | 0.2 | 0.3 | 0.3 |
| 11.72 | 0.0015 | 0.8 | 0.8 | 1.2 | 1.2 | 1.9 | 1.8 |
| 11.83 | 0.0013 | 0.7 | 0.7 | 1.1 | 1.0 | 1.6 | 1.5 |
| 11.92 | 0.0013 | 0.7 | 0.7 | 1.1 | 1.0 | 1.7 | 1.6 |
| 12.09 | 0.0001 | 0.1 | 0.1 | 0.1 | 0.1 | 0.2 | 0.1 |
| 12.20 | 0.0020 | 1.1 | 1.1 | 1.7 | 1.6 | 2.5 | 2.4 |
| 12.56 | 0.0001 | 0.1 | 0.1 | 0.1 | 0.1 | 0.2 | 0.2 |
| 12.60 | 0.0004 | 0.3 | 0.2 | 0.4 | 0.3 | 0.5 | 0.5 |
| 12.69 | 0.0002 | 0.1 | 0.1 | 0.2 | 0.2 | 0.3 | 0.3 |
| 12.80 | 0.0003 | 0.2 | 0.2 | 0.2 | 0.2 | 0.4 | 0.4 |
| 12.90 | 0.0004 | 0.2 | 0.2 | 0.3 | 0.3 | 0.5 | 0.4 |
| 12.96 | 0.0004 | 0.3 | 0.2 | 0.4 | 0.3 | 0.5 | 0.5 |
| 13.09 | 0.0013 | 0.7 | 0.7 | 1.0 | 1.0 | 1.5 | 1.5 |
| 13.16 | 0.0004 | 0.2 | 0.2 | 0.3 | 0.3 | 0.4 | 0.4 |
| 13.32 | 0.0015 | 0.9 | 0.8 | 1.2 | 1.2 | 1.8 | 1.7 |
| 13.40 | 0.0007 | 0.4 | 0.4 | 0.6 | 0.5 | 0.8 | 0.8 |
| 13.47 | 0.0003 | 0.2 | 0.2 | 0.3 | 0.3 | 0.4 | 0.4 |
| 13.54 | 0.0002 | 0.1 | 0.1 | 0.2 | 0.2 | 0.3 | 0.2 |
| 13.72 | 0.0015 | 0.9 | 0.8 | 1.2 | 1.2 | 1.8 | 1.7 |
| 13.77 | 0.0004 | 0.3 | 0.3 | 0.4 | 0.3 | 0.5 | 0.5 |
| 13.91 | 0.0005 | 0.3 | 0.3 | 0.4 | 0.4 | 0.6 | 0.6 |
| 14.02 | 0.0002 | 0.1 | 0.1 | 0.2 | 0.2 | 0.3 | 0.3 |
| 14.15 | 0.0015 | 0.9 | 0.9 | 1.3 | 1.2 | 1.8 | 1.7 |
| 14.30 | 0.0004 | 0.2 | 0.2 | 0.3 | 0.3 | 0.4 | 0.4 |
| 14.34 | 0.0003 | 0.2 | 0.2 | 0.3 | 0.3 | 0.4 | 0.4 |
| 14.38 | 0.0011 | 0.7 | 0.6 | 0.9 | 0.8 | 1.3 | 1.2 |
| 14.48 | 0.0003 | 0.2 | 0.2 | 0.3 | 0.3 | 0.4 | 0.4 |
| 14.59 | 0.0003 | 0.2 | 0.2 | 0.3 | 0.3 | 0.4 | 0.4 |
| 14.68 | 0.0013 | 0.8 | 0.7 | 1.1 | 1.0 | 1.5 | 1.5 |
| 14.86 | 0.0003 | 0.2 | 0.2 | 0.2 | 0.2 | 0.3 | 0.3 |
| 15.00 | 0.0010 | 0.6 | 0.6 | 0.8 | 0.8 | 1.2 | 1.1 |
| 15.14 | 0.0002 | 0.1 | 0.1 | 0.1 | 0.1 | 0.2 | 0.2 |
| 15.22 | 0.0014 | 0.9 | 0.8 | 1.2 | 1.1 | 1.7 | 1.6 |
| 15.49 | 0.0001 | 0.1 | 0.1 | 0.1 | 0.1 | 0.1 | 0.1 |
| 15.58 | 0.0004 | 0.3 | 0.2 | 0.3 | 0.3 | 0.5 | 0.5 |
| 15.63 | 0.0006 | 0.3 | 0.3 | 0.4 | 0.4 | 0.6 | 0.6 |
| 15.68 | 0.0015 | 0.9 | 0.9 | 1.2 | 1.1 | 1.7 | 1.6 |
| 15.98 | 0.0007 | 0.4 | 0.4 | 0.5 | 0.5 | 0.8 | 0.7 |
| 16.05 | 0.0016 | 1.0 | 0.9 | 1.2 | 1.2 | 1.8 | 1.7 |
| 16.46 | 0.0009 | 0.6 | 0.5 | 0.7 | 0.7 | 1.0 | 0.9 |
| 16.57 | 0.0002 | 0.1 | 0.1 | 0.2 | 0.2 | 0.2 | 0.2 |
| 16.63 | 0.0003 | 0.2 | 0.2 | 0.2 | 0.2 | 0.3 | 0.3 |
| 16.91 | 0.0085 | 5.5 | 5.2 | 6.8 | 6.5 | 9.4 | 9.1 |
| 17.07 | 0.0014 | 0.9 | 0.8 | 1.1 | 1.1 | 1.5 | 1.5 |
| 17.19 | 0.0023 | 1.5 | 1.4 | 1.9 | 1.8 | 2.5 | 2.4 |
| 17.27 | 0.0011 | 0.7 | 0.7 | 0.9 | 0.9 | 1.2 | 1.2 |
| 17.41 | 0.0007 | 0.5 | 0.4 | 0.6 | 0.5 | 0.8 | 0.7 |
| 17.86 | 0.0068 | 4.4 | 4.2 | 5.4 | 5.1 | 7.3 | 7.0 |
| 17.99 | 0.0047 | 3.0 | 2.9 | 3.7 | 3.5 | 5.0 | 4.8 |
| 18.24 | 0.0008 | 0.5 | 0.5 | 0.6 | 0.6 | 0.8 | 0.8 |
| 18.46 | 0.0037 | 2.4 | 2.3 | 2.9 | 2.8 | 3.9 | 3.8 |
| 18.98 | 0.0021 | 1.4 | 1.3 | 1.6 | 1.6 | 2.2 | 2.1 |
| 19.08 | 0.0002 | 0.1 | 0.1 | 0.1 | 0.1 | 0.2 | 0.2 |
| 19.35 | 0.0045 | 3.0 | 2.8 | 3.6 | 3.4 | 4.7 | 4.5 |
| 19.56 | 0.0072 | 4.8 | 4.6 | 5.7 | 5.4 | 7.5 | 7.2 |
| 19.80 | 0.0042 | 2.9 | 2.7 | 3.3 | 3.2 | 4.4 | 4.3 |
| 20.09 | 0.0065 | 4.4 | 4.1 | 5.1 | 4.9 | 6.7 | 6.5 |
| 20.63 | 0.0232 | 15.9 | 15.0 | 18.4 | 17.5 | 23.9 | 23.1 |
| 20.91 | 0.0170 | 11.7 | 11.1 | 13.5 | 12.8 | 17.5 | 16.9 |
| 22.61 | 0.0031 | 2.2 | 2.1 | 2.4 | 2.3 | 3.1 | 3.0 |
| 23.06 | 0.0024 | 1.7 | 1.6 | 1.9 | 1.9 | 2.4 | 2.4 |
| 24.40 | 0.0047 | 3.4 | 3.3 | 3.8 | 3.6 | 4.7 | 4.5 |
| 24.93 | 0.0026 | 1.9 | 1.8 | 2.1 | 2.0 | 2.6 | 2.5 |
| 27.58 | 0.0010 | 0.7 | 0.7 | 0.8 | 0.7 | 0.9 | 0.9 |
| 33.56 | 0.0014 | 1.2 | 1.1 | 1.2 | 1.1 | 1.3 | 1.3 |
| 38.69 | 0.0014 | 1.2 | 1.1 | 1.2 | 1.2 | 1.3 | 1.3 |
| 42.90 | 0.0007 | 0.6 | 0.6 | 0.7 | 0.6 | 0.7 | 0.7 |
| 47.56 | 0.0040 | 3.6 | 3.4 | 3.6 | 3.4 | 3.7 | 3.6 |
| 50.82 | 0.0025 | 2.3 | 2.2 | 2.3 | 2.2 | 2.4 | 2.3 |
| 57.21 | 0.0011 | 1.0 | 1.0 | 1.0 | 1.0 | 1.0 | 1.0 |
| 58.24 | 0.0028 | 2.6 | 2.5 | 2.6 | 2.5 | 2.7 | 2.6 |
| 59.09 | 0.0068 | 6.4 | 6.2 | 6.4 | 6.2 | 6.5 | 6.3 |
| 66.45 | 0.0015 | 1.4 | 1.4 | 1.4 | 1.4 | 1.4 | 1.4 |
| 67.80 | 0.0002 | 0.2 | 0.2 | 0.2 | 0.2 | 0.2 | 0.2 |
| Sum | 0.1883 | 124.5 | 117.8 | 158.4 | 151.0 | 216.3 | 207.8 |

Both edges move into the gap, so its shift is minus their sum. A band isn't parabolic over the whole sphere, so the sum is repeated with every mass halved and doubled, and the larger change is its error bar.

| T (K) | Shift of the gap (meV) | With the masses halved | Doubled | Error bar |
| --- | --- | --- | --- | --- |
| 0 | −242.3 | −187.1 | −303.4 | 61.1 |
| 150 | −309.4 | −244.6 | −368.8 | 64.8 |
| 300 | −424.1 | −345.7 | −472.1 | 78.4 |

Fröhlich's coupling constant, the sum of s e²k/2ħω averaged over directions, is 9.30 for holes and 8.62 for electrons with these masses. The carriers' calculation uses its own bands' thermally averaged masses and one effective phonon, so its constants differ.

### Thermal expansion

The supercells keep the static lattice. In the calculation of compression and biaxial strain, VASP's relaxations under pressure changed this polymorph's gap by dE/d ln V = 2.05 eV. The calculation of thermal expansion and heat capacity works to first order in the phonons' Grüneisen tensors, in the structure search's learned potential, which isn't PET-MAD. It gave the volume's expansion coefficient, in 10⁻⁶/K, as 90.7 at 100 K, 100.9 at 200 K and 103.1 at 300 K. That is joined by straight lines from zero at 0 K and integrated. This leaves out the expansion by zero-point motion, and takes the cell to swell in the shape in which it shrinks under pressure.

| T (K) | ΔV/V | Shift of the gap (meV) |
| --- | --- | --- |
| 150 | 0.00920 | 2.05 eV × 0.00920 = +18.9 |
| 300 | 0.02431 | 2.05 eV × 0.02431 = +49.9 |

### Error bars and the sum

The sampling error is the standard error over the patterns. The error from the choice of levels is the difference from the wide groups' mean shifts, of −70.5 meV at 0 K, −166.9 meV at 150 K and −297.9 meV at 300 K. The error from the amplitudes is the shift times |1/√r − 1| at 0 K, and times |1/r − 1| above.

| T (K) | Sampling (meV) | Choice of levels (meV) | Supercell's size, by the wider groups (meV) | Amplitudes (meV) | In quadrature (meV) | DFT's restoring work over the harmonic one |
| --- | --- | --- | --- | --- | --- | --- |
| 0 | 11.5 | 1.6 | not tested | 0.3 | 11.6 | 1.01 |
| 150 | 6.0 | 14.7 | not tested | 10.6 | 19.1 | 1.08 |
| 300 | 19.4 | 18.8 | not tested | 42.5 | 50.3 | 1.18 |

The parts add up as follows, and their bars in quadrature.

| T (K) | In the supercell (meV) | By longer polar waves (meV) | By expansion (meV) | In all (meV) |
| --- | --- | --- | --- | --- |
| 0 | −69 ± 12 | −242 ± 61 | 0 | −311 ± 62 |
| 150 | −152 ± 19 | −309 ± 65 | +19 | −442 ± 68 |
| 300 | −279 ± 50 | −424 ± 78 | +50 | −653 ± 93 |

Between 150 and 300 K the slope is (−653 − (−442))/150 = −1.407 meV/K. The patterns' own slopes in the supercell are −0.649, −0.966 and −0.923 meV/K, with a standard error of 0.099. The errors from the levels, the size and the amplitudes change between those temperatures by 0.028, 0.000 and 0.212 meV/K, and all four in quadrature give ±0.236 meV/K.

If one phonon of energy E did it all, the supercell's shift would be A coth(E/2kT). A least-squares fit to the three temperatures gives A = −69.7 meV and E = 13.1 meV, and misses by at most 3.3 meV. Fitted one at a time, the patterns give 20.7, 10.6 and 9.8 meV, a standard error of 3.5. Fitted in the same way, the wider groups of levels give 12.6. The supercell's mean phonon has 13.1 meV.

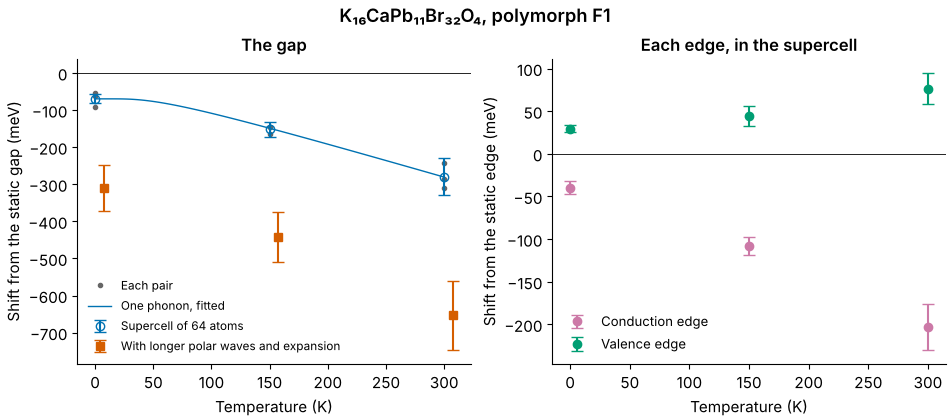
The gap's shift from its value with the atoms at rest, with its error bars (left), and each edge's shift in the main supercell, with its standard error (right). Points of one temperature are set a little apart.

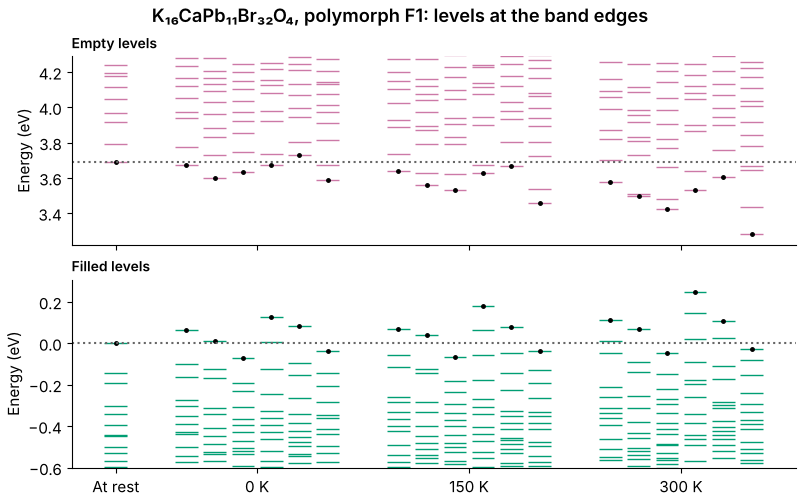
The levels at each band edge's wave vector in the main supercell, at rest and in each displaced arrangement that is used, measured from the highest filled level at rest. Black dots are the means that stand for the edges, and the dotted lines are those at rest.

### Limits

No bar covers the functional's error in the coupling, or the error of the expansion's part. Self-trapping and spin–orbit coupling are left out. Each edge is followed at one wave vector, and another may pass it.

With spin–orbit coupling this polymorph's edges, and their masses, may not be those followed here, which no bar covers.

The phonons are those of the potential's own structure, whose atoms lie up to 0.25 Å from DFT's.

Fröhlich's coupling constant is 9.3 for holes and 8.6 for electrons, from the masses at the very edges and summed over all polar phonons (thermally averaged masses and one effective phonon, as used for mobility, give other values). The longer polar waves are taken only to lowest order, which no bar covers.

The longer polar waves' part is for a free electron and a free hole, and would be smaller for a bound pair. Its bar is from halving and doubling the masses.

The expansion by zero-point motion is left out.

Harmonic motion would pass 25 pm at 600 K, so no harmonic displacements were made above 300 K.

### Wall time and hardware

Phonons by finite displacements in PET-MAD, supercells of 64 atoms: 83 s of wall time on 16 virtual x86-64 CPUs (AMD EPYC), loading included
VASP, r²SCAN+rVV10, self-consistent supercell of 64 atoms: 7 min of wall time in one run, on 60 virtual x86-64 CPUs of shared hosts
VASP, r²SCAN+rVV10, self-consistent supercell of 64 atoms: a median of 23.5 min of wall time each (16 to 45 over 18 runs, to the nearest minute), on 16 virtual x86-64 CPUs of shared hosts

## Molecular dynamics of K16CaPb11Br32O4, polymorph F1

Classical molecular dynamics in a learned interatomic potential, by velocity Verlet with stochastic rescaling of the velocities and of the cell, which sample the constant-temperature, constant-pressure ensemble. It asks whether the structure survives heat, where it melts, and how its atoms move. The nuclei are classical, which overstates the heat capacity and the expansion of light or stiffly bound atoms near room temperature, and understates their motion. The potential has no explicit electrons. The runs last tens of picoseconds in small boxes, so surviving them shows that nothing happens quickly, and says nothing of slow decomposition.

Polymorph F1 has several orderings. Those run were F1-1 (77%) and F1-40 (23%), with the shares that they stand for at 300 K, by which the averages are weighted. No run is long enough for the orderings to come to equilibrium, so each keeps the one that it began with unless atoms are seen to move.

### Ordering F1-1

#### The box

Relaxed again in the learned potential, the cell has 64 atoms, with a = 11.696, b = 11.985 and c = 17.133 Å, α = 100.0°, β = 101.0° and γ = 115.4°. Its volume is 31.859 Å³ per atom, 0.8% less than in r²SCAN+rVV10. This is the smallest cell with its shortest edges, and all directions below refer to it.

| Atom | Element | x | y | z |
| --- | --- | --- | --- | --- |
| 1 | O | 0.5135 | 0.5773 | 0.9653 |
| 2 | O | 0.4567 | 0.4197 | 0.5701 |
| 3 | O | 0.5304 | 0.5843 | 0.4745 |
| 4 | O | 0.4718 | 0.4306 | 0.0760 |
| 5 | K | 0.6530 | 0.1092 | 0.6161 |
| 6 | K | 0.8768 | 0.7372 | 0.7372 |
| 7 | K | 0.0088 | 0.1128 | 0.1330 |
| 8 | K | 0.8556 | 0.4180 | 0.3678 |
| 9 | K | 0.6957 | 0.9713 | 0.3227 |
| 10 | K | 0.1723 | 0.8220 | 0.0196 |
| 11 | K | 0.1060 | 0.2334 | 0.9490 |
| 12 | K | 0.0304 | 0.5081 | 0.6369 |
| 13 | K | 0.6411 | 0.1018 | 0.1092 |
| 14 | K | 0.3288 | 0.5657 | 0.3405 |
| 15 | K | 0.8806 | 0.7386 | 0.2355 |
| 16 | K | 0.9982 | 0.0988 | 0.6264 |
| 17 | K | 0.8592 | 0.4186 | 0.8652 |
| 18 | K | 0.7076 | 0.9979 | 0.8280 |
| 19 | K | 0.1770 | 0.8219 | 0.5208 |
| 20 | K | 0.0303 | 0.5138 | 0.1304 |
| 21 | Ca | 0.7016 | 0.7482 | 0.9677 |
| 22 | Br | 0.7301 | 0.8713 | 0.6487 |
| 23 | Br | 0.1132 | 0.6913 | 0.3220 |
| 24 | Br | 0.9360 | 0.2142 | 0.2889 |
| 25 | Br | 0.3719 | 0.1153 | 0.0225 |
| 26 | Br | 0.3606 | 0.7950 | 0.1957 |
| 27 | Br | 0.1847 | 0.5349 | 0.9745 |
| 28 | Br | 0.8618 | 0.2181 | 0.4993 |
| 29 | Br | 0.1303 | 0.9422 | 0.6904 |
| 30 | Br | 0.5140 | 0.8536 | 0.9354 |
| 31 | Br | 0.6046 | 0.6319 | 0.2839 |
| 32 | Br | 0.7442 | 0.4140 | 0.1773 |
| 33 | Br | 0.2979 | 0.2801 | 0.8370 |
| 34 | Br | 0.5611 | 0.1576 | 0.2896 |
| 35 | Br | 0.5581 | 0.1653 | 0.7922 |
| 36 | Br | 0.2281 | 0.3925 | 0.1523 |
| 37 | Br | 0.8687 | 0.6280 | 0.5204 |
| 38 | Br | 0.7382 | 0.8733 | 0.1367 |
| 39 | Br | 0.1121 | 0.6950 | 0.8237 |
| 40 | Br | 0.9285 | 0.2234 | 0.7724 |
| 41 | Br | 0.9325 | 0.9288 | 0.9341 |
| 42 | Br | 0.9793 | 0.9611 | 0.4212 |
| 43 | Br | 0.1697 | 0.5265 | 0.4779 |
| 44 | Br | 0.8514 | 0.2237 | 0.0076 |
| 45 | Br | 0.1282 | 0.9389 | 0.1863 |
| 46 | Br | 0.5094 | 0.8688 | 0.4423 |
| 47 | Br | 0.5963 | 0.6207 | 0.7885 |
| 48 | Br | 0.7391 | 0.4179 | 0.6729 |
| 49 | Br | 0.2926 | 0.2704 | 0.3433 |
| 50 | Br | 0.3628 | 0.7972 | 0.6940 |
| 51 | Br | 0.3810 | 0.1098 | 0.5231 |
| 52 | Br | 0.2215 | 0.3819 | 0.6516 |
| 53 | Br | 0.8554 | 0.6226 | 0.0173 |
| 54 | Pb | 0.4656 | 0.3372 | 0.1743 |
| 55 | Pb | 0.5445 | 0.3978 | 0.9717 |
| 56 | Pb | 0.6981 | 0.7541 | 0.4708 |
| 57 | Pb | 0.4554 | 0.6078 | 0.0882 |
| 58 | Pb | 0.3277 | 0.9560 | 0.3193 |
| 59 | Pb | 0.3521 | 0.5505 | 0.8558 |
| 60 | Pb | 0.4556 | 0.3241 | 0.6674 |
| 61 | Pb | 0.5469 | 0.4020 | 0.4723 |
| 62 | Pb | 0.4514 | 0.6032 | 0.5851 |
| 63 | Pb | 0.3291 | 0.9514 | 0.8178 |
| 64 | Pb | 0.1044 | 0.2450 | 0.4456 |

It was repeated 2×2×1 times, which gives 256 atoms and a box 16.1 Å wide at its narrowest. The time step was 2 fs, set by the lightest atom.

#### Heating until it flows

Three independent runs began at 100 K and were heated at 20 K/ps at zero pressure, with the cell free to change size and shape. The first run's table has every element. Each row is a mean over 2 ps. An element's order is the projection of its 20 strongest Bragg amplitudes on those of the crystal at rest, Re Σ F(hkl) F₀(hkl)* / Σ |F₀(hkl)|². Vibration lowers it gently, and melting takes it to 0. Its move is the mean squared shift, in Å², of its atoms' mean positions since two rows before. The order counts as lost from where its mean over the atoms stays under 0.25, which sliding layers or turning groups can bring about too. The box flows from where every element's move stays over 1.5 Å².

| T (K) | Enthalpy (meV/atom) | V (Å³/atom) | O order | K order | Ca order | Br order | Pb order | Mean order | O move | K move | Ca move | Br move | Pb move |
| --- | --- | --- | --- | --- | --- | --- | --- | --- | --- | --- | --- | --- | --- |
| 120 | 0.0 | 32.325 | 0.99 | 0.96 | 1.00 | 0.97 | 0.98 | 0.97 | 0.00 | 0.00 | 0.00 | 0.00 | 0.00 |
| 160 | 9.5 | 32.448 | 0.98 | 0.95 | 1.00 | 0.96 | 0.97 | 0.96 | 0.01 | 0.00 | 0.00 | 0.01 | 0.00 |
| 200 | 20.4 | 32.505 | 0.98 | 0.94 | 1.00 | 0.95 | 0.97 | 0.95 | 0.01 | 0.01 | 0.00 | 0.01 | 0.00 |
| 240 | 30.0 | 32.623 | 0.98 | 0.93 | 1.00 | 0.94 | 0.97 | 0.94 | 0.00 | 0.01 | 0.00 | 0.01 | 0.00 |
| 280 | 43.6 | 32.853 | 0.97 | 0.91 | 0.99 | 0.92 | 0.95 | 0.93 | 0.01 | 0.01 | 0.00 | 0.01 | 0.01 |
| 320 | 51.8 | 32.840 | 0.97 | 0.91 | 0.99 | 0.92 | 0.95 | 0.93 | 0.01 | 0.01 | 0.00 | 0.01 | 0.01 |
| 360 | 64.2 | 33.094 | 0.96 | 0.88 | 0.99 | 0.90 | 0.95 | 0.91 | 0.01 | 0.01 | 0.00 | 0.01 | 0.01 |
| 400 | 71.9 | 33.131 | 0.96 | 0.87 | 0.99 | 0.90 | 0.93 | 0.90 | 0.02 | 0.02 | 0.00 | 0.02 | 0.01 |
| 440 | 84.0 | 33.404 | 0.95 | 0.85 | 0.99 | 0.89 | 0.93 | 0.89 | 0.02 | 0.02 | 0.00 | 0.02 | 0.01 |
| 480 | 98.5 | 33.462 | 0.94 | 0.83 | 0.99 | 0.88 | 0.92 | 0.88 | 0.03 | 0.03 | 0.01 | 0.02 | 0.02 |
| 520 | 112.6 | 33.875 | 0.95 | 0.80 | 0.99 | 0.84 | 0.91 | 0.85 | 0.04 | 0.04 | 0.01 | 0.03 | 0.02 |
| 560 | 123.7 | 34.340 | 0.93 | 0.79 | 0.99 | 0.82 | 0.90 | 0.84 | 0.06 | 0.04 | 0.01 | 0.04 | 0.03 |
| 600 | 133.0 | 34.098 | 0.94 | 0.78 | 0.99 | 0.81 | 0.88 | 0.83 | 0.07 | 0.05 | 0.02 | 0.05 | 0.05 |
| 640 | 141.7 | 34.425 | 0.92 | 0.73 | 0.98 | 0.78 | 0.88 | 0.80 | 0.04 | 0.07 | 0.01 | 0.06 | 0.04 |
| 680 | 158.7 | 34.688 | 0.93 | 0.72 | 0.98 | 0.76 | 0.88 | 0.79 | 0.13 | 0.08 | 0.02 | 0.08 | 0.07 |
| 720 | 173.1 | 35.413 | 0.92 | 0.70 | 0.98 | 0.76 | 0.87 | 0.78 | 0.06 | 0.10 | 0.02 | 0.07 | 0.04 |
| 760 | 184.4 | 35.541 | 0.88 | 0.66 | 0.98 | 0.70 | 0.83 | 0.73 | 0.15 | 0.13 | 0.03 | 0.12 | 0.08 |
| 800 | 195.5 | 35.136 | 0.88 | 0.67 | 0.98 | 0.71 | 0.80 | 0.73 | 0.11 | 0.11 | 0.07 | 0.14 | 0.11 |
| 840 | 207.0 | 35.696 | 0.88 | 0.64 | 0.98 | 0.69 | 0.81 | 0.71 | 0.09 | 0.15 | 0.06 | 0.17 | 0.07 |
| 880 | 228.3 | 36.216 | 0.86 | 0.58 | 0.97 | 0.63 | 0.77 | 0.66 | 0.05 | 0.17 | 0.08 | 0.20 | 0.15 |
| 920 | 235.5 | 37.115 | 0.87 | 0.55 | 0.97 | 0.60 | 0.77 | 0.64 | 0.15 | 0.27 | 0.09 | 0.32 | 0.19 |
| 960 | 255.5 | 37.326 | 0.87 | 0.51 | 0.96 | 0.58 | 0.76 | 0.62 | 0.21 | 0.38 | 0.13 | 0.37 | 0.20 |
| 1000 | 267.6 | 37.687 | 0.86 | 0.51 | 0.96 | 0.55 | 0.74 | 0.60 | 0.26 | 0.38 | 0.17 | 0.45 | 0.23 |
| 1040 | 277.0 | 38.163 | 0.87 | 0.45 | 0.95 | 0.47 | 0.72 | 0.54 | 0.34 | 0.66 | 0.25 | 0.86 | 0.37 |
| 1080 | 297.7 | 38.127 | 0.83 | 0.35 | 0.95 | 0.39 | 0.62 | 0.46 | 0.28 | 1.54 | 0.42 | 2.16 | 0.53 |
| 1120 | 325.2 | 39.136 | 0.77 | 0.26 | 0.91 | 0.30 | 0.46 | 0.36 | 0.86 | 1.31 | 0.43 | 3.57 | 0.86 |
| 1160 | 359.9 | 41.019 | 0.64 | 0.15 | 0.81 | 0.15 | 0.30 | 0.21 | 1.89 | 4.01 | 3.10 | 4.39 | 2.29 |
| 1200 | 375.7 | 42.318 | 0.42 | 0.06 | 0.69 | 0.05 | 0.11 | 0.09 | 2.39 | 8.15 | 3.63 | 6.34 | 3.36 |
| 1240 | 414.9 | 42.849 | 0.32 | 0.06 | 0.50 | 0.05 | 0.10 | 0.08 | 3.73 | 14.00 | 5.51 | 10.38 | 5.32 |
| 1280 | 440.2 | 42.762 | 0.23 | 0.02 | 0.15 | 0.00 | 0.06 | 0.03 | 6.30 | 16.61 | 9.50 | 12.84 | 7.28 |
| 1320 | 429.2 | 42.966 | 0.17 | -0.03 | 0.05 | -0.01 | 0.01 | 0.00 | 6.08 | 16.35 | 8.11 | 13.67 | 8.33 |
| 1360 | 447.4 | 44.250 | 0.14 | -0.01 | 0.10 | -0.02 | 0.01 | 0.00 | 9.50 | 18.22 | 9.58 | 16.59 | 11.57 |
| 1400 | 460.3 | 44.639 | 0.04 | -0.01 | 0.04 | -0.01 | -0.02 | -0.01 | 10.82 | 18.87 | 13.76 | 18.10 | 10.40 |
| 1440 | 476.4 | 45.506 | 0.01 | 0.01 | -0.03 | 0.00 | -0.01 | 0.00 | 7.89 | 22.75 | 7.13 | 18.95 | 10.70 |

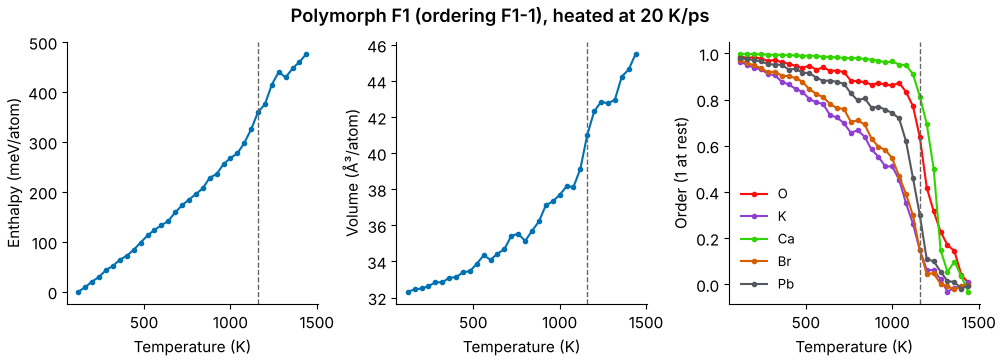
The enthalpy (from the first point), volume and each element's order as polymorph F1 (ordering F1-1) is heated at 20 K/ps in the learned potential. The dashed line, at 1160 K, is where the order's mean over the atoms falls under 0.25 for good.

Heated at 20 K/ps, the crystal lost its order at about 1160 K and flowed from there. A perfect crystal with no surface superheats at this rate, so it would melt below where it flowed.

Another run, with the order's mean over the atoms, and the least move among the elements:

| T (K) | Enthalpy (meV/atom) | V (Å³/atom) | Mean order | Move |
| --- | --- | --- | --- | --- |
| 120 | 0.0 | 32.238 | 0.97 | 0.00 |
| 160 | 10.6 | 32.587 | 0.96 | 0.00 |
| 200 | 21.3 | 32.620 | 0.95 | 0.00 |
| 240 | 31.3 | 32.699 | 0.94 | 0.00 |
| 280 | 43.6 | 32.711 | 0.93 | 0.00 |
| 320 | 54.4 | 33.027 | 0.92 | 0.00 |
| 360 | 67.6 | 33.343 | 0.90 | 0.00 |
| 400 | 74.6 | 33.416 | 0.90 | 0.00 |
| 440 | 86.2 | 33.502 | 0.88 | 0.01 |
| 480 | 101.3 | 33.972 | 0.87 | 0.01 |
| 520 | 109.6 | 34.177 | 0.85 | 0.02 |
| 560 | 119.7 | 34.046 | 0.84 | 0.02 |
| 600 | 130.0 | 34.268 | 0.83 | 0.01 |
| 640 | 142.8 | 34.714 | 0.80 | 0.04 |
| 680 | 151.8 | 34.555 | 0.80 | 0.01 |
| 720 | 169.6 | 34.994 | 0.74 | 0.06 |
| 760 | 181.0 | 35.391 | 0.72 | 0.03 |
| 800 | 191.3 | 35.632 | 0.73 | 0.06 |
| 840 | 213.4 | 35.899 | 0.65 | 0.03 |
| 880 | 215.8 | 36.684 | 0.67 | 0.08 |
| 920 | 232.6 | 37.011 | 0.63 | 0.09 |
| 960 | 261.0 | 37.533 | 0.54 | 0.23 |
| 1000 | 287.4 | 37.983 | 0.51 | 0.19 |
| 1040 | 315.1 | 38.590 | 0.36 | 0.45 |
| 1080 | 329.3 | 39.988 | 0.23 | 0.70 |
| 1120 | 350.9 | 41.271 | 0.13 | 2.00 |
| 1160 | 369.8 | 42.118 | 0.04 | 2.46 |
| 1200 | 387.7 | 42.192 | 0.04 | 3.74 |
| 1240 | 398.5 | 42.362 | 0.04 | 6.85 |
| 1280 | 409.2 | 43.253 | 0.04 | 6.75 |
| 1320 | 443.3 | 44.727 | 0.01 | 7.26 |
| 1360 | 442.9 | 45.608 | 0.01 | 4.82 |
| 1400 | 457.3 | 45.670 | -0.01 | 4.96 |
| 1440 | 478.5 | 46.612 | 0.01 | 8.45 |

Another run, with the order's mean over the atoms, and the least move among the elements:

| T (K) | Enthalpy (meV/atom) | V (Å³/atom) | Mean order | Move |
| --- | --- | --- | --- | --- |
| 120 | 0.0 | 32.339 | 0.97 | 0.00 |
| 160 | 8.6 | 32.527 | 0.96 | 0.00 |
| 200 | 18.7 | 32.745 | 0.95 | 0.00 |
| 240 | 30.2 | 32.699 | 0.94 | 0.00 |
| 280 | 39.0 | 32.900 | 0.93 | 0.00 |
| 320 | 51.5 | 33.183 | 0.92 | 0.00 |
| 360 | 61.5 | 33.323 | 0.90 | 0.00 |
| 400 | 76.0 | 33.555 | 0.89 | 0.01 |
| 440 | 86.7 | 33.396 | 0.87 | 0.01 |
| 480 | 94.6 | 33.587 | 0.87 | 0.01 |
| 520 | 107.9 | 33.598 | 0.85 | 0.01 |
| 560 | 123.9 | 34.369 | 0.83 | 0.03 |
| 600 | 128.4 | 34.200 | 0.81 | 0.01 |
| 640 | 141.6 | 34.219 | 0.79 | 0.04 |
| 680 | 147.2 | 34.373 | 0.80 | 0.02 |
| 720 | 165.7 | 34.969 | 0.77 | 0.04 |
| 760 | 183.7 | 35.529 | 0.75 | 0.03 |
| 800 | 198.9 | 35.826 | 0.71 | 0.05 |
| 840 | 210.1 | 35.299 | 0.64 | 0.15 |
| 880 | 220.0 | 35.741 | 0.68 | 0.06 |
| 920 | 236.2 | 36.408 | 0.62 | 0.23 |
| 960 | 244.7 | 36.635 | 0.67 | 0.15 |
| 1000 | 250.6 | 36.514 | 0.65 | 0.10 |
| 1040 | 281.3 | 37.233 | 0.60 | 0.13 |
| 1080 | 300.3 | 37.966 | 0.52 | 0.17 |
| 1120 | 322.5 | 39.017 | 0.41 | 0.34 |
| 1160 | 345.5 | 40.333 | 0.29 | 0.83 |
| 1200 | 378.3 | 40.739 | 0.17 | 1.71 |
| 1240 | 394.2 | 40.834 | 0.08 | 2.98 |
| 1280 | 415.2 | 42.276 | 0.03 | 2.50 |
| 1320 | 428.0 | 43.081 | 0.02 | 3.68 |
| 1360 | 456.0 | 44.852 | 0.01 | 4.71 |
| 1400 | 458.5 | 45.773 | -0.01 | 8.59 |
| 1440 | 475.4 | 47.260 | -0.01 | 8.54 |
| 1480 | 500.2 | 48.436 | 0.02 | 7.15 |
| 1520 | 520.1 | 49.600 | 0.02 | 8.75 |
| 1560 | 534.9 | 49.847 | -0.02 | 13.32 |

Read in the same way, the runs give:

| Run | Order lost (K) | Flows (K) |
| --- | --- | --- |
| 1 | 1160 | 1160 |
| 2 | 1080 | 1120 |
| 3 | 1200 | 1200 |

Over 3 independent heating runs the order was lost at 1147 ± 35 K. That error is the runs' scatter, and leaves out the potential's own. It is the standard error of the mean, or half the step between rows if that is larger.

#### The crystal beside its own melt

A second copy of the box was melted, and cooled to 880 K. That melt and the crystal were each followed there for 8 ps at zero pressure. The enthalpy is from the crystal at rest. Errors are from five blocks, and are doubled, since blocks so short are correlated.

|  | Enthalpy (meV/atom) | V (Å³/atom) |
| --- | --- | --- |
| Crystal | 260.4 ± 7.4 | 36.801 ± 0.369 |
| Melt | 323.9 ± 4.2 | 40.107 ± 0.369 |

So the heat of melting at that temperature is 323.9 − 260.4 = 63 ± 9 meV per atom, and the volume changes by 40.107/36.801 − 1 = 9%. A melt that is thick at that temperature may not have had time to settle, which those errors leave out.

A surface takes away the barrier to melting, so such a melt was stacked on a slab of the crystal 42.4 Å thick, cut across the a axis where that leaves the least dipole. That gave 768 atoms, 67.0 Å long, with two interfaces of 438 Å². Copies settled for 4 ps at each temperature and then ran for 40 ps at zero pressure. Melting takes up heat and freezing gives it out, so the enthalpy shows which side grows. The table has it in meV per atom, from the mean of each run's first three values.

| Time (ps) | 720 K | 810 K | 900 K | 990 K | 1080 K | 1160 K |
| --- | --- | --- | --- | --- | --- | --- |
| 1 | 0.7 | -1.5 | -3.0 | -10.0 | -9.1 | -9.5 |
| 3 | 1.2 | -1.0 | 2.7 | -0.6 | 0.9 | -0.4 |
| 5 | -1.9 | 2.5 | 0.4 | 10.5 | 8.2 | 9.9 |
| 7 | -6.3 | -1.1 | 2.1 | 15.5 | 22.1 | 9.9 |
| 9 | -2.9 | -0.7 | 11.7 | 15.9 | 19.4 | 13.6 |
| 11 | -5.5 | 0.4 | 8.9 | 20.8 | 23.9 | 15.6 |
| 13 | 1.4 | 0.7 | 7.5 | 24.6 | 32.2 | 4.9 |
| 15 | -8.0 | 0.5 | 9.7 | 23.6 | 26.4 | 11.5 |
| 17 | -9.9 | 0.9 | 6.9 | 30.9 | 22.8 | 17.4 |
| 19 | -2.6 | 3.2 | 8.6 | 35.6 | 29.5 | 13.5 |
| 21 | -3.4 | 1.4 | 12.7 | 32.2 | 31.1 | 12.6 |
| 23 | -9.2 | -5.2 | 10.7 | 29.3 | 33.7 | 10.8 |
| 25 | -12.0 | 0.5 | 9.1 | 31.0 | 26.7 | 11.9 |
| 27 | -11.4 | 0.6 | 14.4 | 23.1 | 24.0 | 16.5 |
| 29 | -9.7 | 6.4 | 14.9 | 22.4 | 25.1 | 16.0 |
| 31 | -8.2 | 0.6 | 19.3 | 28.3 | 24.9 | 17.9 |
| 33 | -10.2 | 2.8 | 19.0 | 35.9 | 26.2 | 20.9 |
| 35 | -10.4 | 2.3 | 20.0 | 34.2 | 20.3 | 13.4 |
| 37 | -2.4 | 3.5 | 16.9 | 31.2 | 21.1 | 13.0 |
| 39 | -4.8 | 4.2 | 14.9 | 32.2 | 27.4 | 21.9 |

The mean of the last three values, over the heat of melting of 63 meV per atom, is the run's rise, which is about the share of the box that melted between those times. It misses what melted sooner, so it can be small in a hot run whose slab has gone. Its error is from the scatter between successive values, taken 1.6 times since they are correlated. The table also gives the share of each element's atoms in the slab that ended within 1.5 Å of where they began, and the share of the melt's atoms within 0.7 Å of the crystal's lattice, carried on beyond its faces, at the start and at the end. A run melts if its rise is over 6% and over twice its error. If instead no element kept 30% of its places, its slab counts as gone, by melting while it settled, provided that a colder run melted. Otherwise it has only left its places, as sliding would do too. It grows if half the melt ends on the lattice, or if the enthalpy fell by 6% and the share on the lattice rose by 10 points, since a cold melt also gives out heat by relaxing.

| T (K) | Rise (%) | O kept (%) | K kept (%) | Ca kept (%) | Br kept (%) | Pb kept (%) | Melt on the lattice (%) | Verdict |
| --- | --- | --- | --- | --- | --- | --- | --- | --- |
| 720 | -9 ± 6 | 97 | 74 | 88 | 77 | 93 | 1 to 3 | steady |
| 810 | 5 ± 4 | 66 | 54 | 75 | 48 | 59 | 3 to 3 | steady |
| 900 | 27 ± 5 | 6 | 3 | 12 | 2 | 7 | 2 to 2 | melts |
| 990 | 51 ± 7 | 6 | 2 | 0 | 0 | 1 | 3 to 2 | melts |
| 1080 | 36 ± 8 | 3 | 0 | 12 | 0 | 1 | 2 to 1 | melts |
| 1160 | 25 ± 8 | 0 | 0 | 0 | 0 | 0 | 1 to 1 | melts |

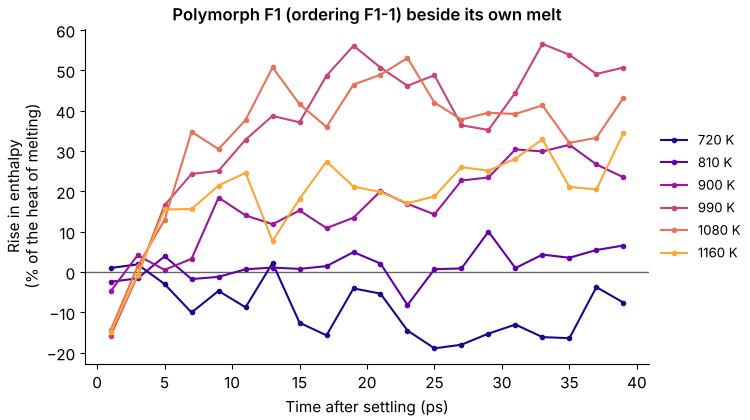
The enthalpy of a box of polymorph F1 (ordering F1-1) and its melt against time, at 6 temperatures, from each run's start and as a share of the heat of melting. A rising line is melting, and a falling one is growth or a relaxing melt. A level line is a slab that neither melts nor grows, or one that has already gone.

Beside its own melt it melted from 900 K, and at 810 K did not clearly melt in 40 ps. It was never seen to grow, so the melting point may be well below 900 K, and below runs in which the slab stood. A complex crystal grows far more slowly than it melts, and a slab this thin can melt a little below the bulk. This is melting to a liquid of the same composition, and a real sample may first split into other compounds, which takes longer than any of these runs.

#### Runs at fixed temperatures

Independent runs began from the crystal at rest. Each settled for 10 ps and was measured for 20 ps at zero pressure, and then ran for 20 ps in its mean cell with a weak thermostat, so that the vibrations are undisturbed. The temperatures were chosen from the runs above. The enthalpy is measured from the crystal at rest, and errors are from five blocks.

| T set (K) | T found (K) | Enthalpy (meV/atom) | V (Å³/atom) | a (Å) | b (Å) | c (Å) | α (°) | β (°) | γ (°) |
| --- | --- | --- | --- | --- | --- | --- | --- | --- | --- |
| 300 | 299 | 79.6 ± 1.0 | 33.017 ± 0.030 | 11.821 ± 0.008 | 12.024 ± 0.038 | 17.510 ± 0.042 | 100.59 ± 0.10 | 100.59 ± 0.15 | 115.30 ± 0.15 |
| 425 | 432 | 117.2 ± 1.0 | 33.749 ± 0.078 | 11.924 ± 0.024 | 12.263 ± 0.023 | 17.380 ± 0.038 | 101.05 ± 0.20 | 99.95 ± 0.17 | 115.30 ± 0.11 |
| 550 | 555 | 151.7 ± 1.5 | 34.226 ± 0.092 | 12.018 ± 0.024 | 12.318 ± 0.042 | 17.588 ± 0.034 | 100.52 ± 0.23 | 101.12 ± 0.32 | 115.89 ± 0.15 |
| 700 | 710 | 199.5 ± 1.5 | 35.283 ± 0.081 | 12.197 ± 0.031 | 12.529 ± 0.027 | 17.484 ± 0.037 | 99.94 ± 0.17 | 100.11 ± 0.29 | 116.40 ± 0.30 |
| 825 | 830 | 241.8 ± 1.9 | 36.173 ± 0.135 | 12.156 ± 0.107 | 12.400 ± 0.014 | 18.065 ± 0.098 | 101.34 ± 0.17 | 99.38 ± 0.38 | 115.38 ± 0.34 |

A run that is still changing shows a drift. These are successive tenths of each measured stretch, as the enthalpy in meV per atom and V in Å³ per atom.

| Tenth | 300 K | 425 K | 550 K | 700 K | 825 K |
| --- | --- | --- | --- | --- | --- |
| 1 | 77.6, 32.982 | 113.7, 33.679 | 154.3, 34.621 | 200.2, 35.287 | 237.9, 36.776 |
| 2 | 77.7, 33.111 | 114.6, 33.890 | 153.0, 34.518 | 202.7, 35.062 | 235.5, 36.537 |
| 3 | 81.7, 33.084 | 120.6, 33.903 | 148.7, 34.231 | 203.7, 35.246 | 238.0, 36.283 |
| 4 | 85.0, 33.012 | 120.0, 34.052 | 142.9, 33.937 | 205.4, 35.543 | 242.8, 36.102 |
| 5 | 80.4, 32.953 | 119.6, 33.924 | 150.2, 34.249 | 198.9, 35.340 | 242.9, 36.152 |
| 6 | 76.4, 32.945 | 115.4, 33.719 | 154.0, 34.036 | 196.8, 35.314 | 239.3, 35.634 |
| 7 | 77.6, 33.074 | 115.2, 33.541 | 153.6, 33.895 | 199.9, 35.617 | 246.6, 35.877 |
| 8 | 80.1, 33.119 | 118.5, 33.723 | 153.5, 34.262 | 193.8, 35.353 | 249.8, 36.486 |
| 9 | 79.9, 32.939 | 119.0, 33.582 | 153.4, 34.369 | 197.3, 35.049 | 242.8, 36.113 |
| 10 | 80.2, 32.951 | 115.4, 33.479 | 154.0, 34.144 | 196.1, 35.013 | 242.7, 35.767 |

Straight lines were put through the runs at 300, 425, 550 and 700 K. They take the two coldest runs, and further ones for as long as the framework stands, no element diffuses and the relaxed frame stays within 3 meV per atom of the coldest's (below). A line's slope is Σ (T − T̄) y / Σ (T − T̄)², where T is the temperature found and Σ (T − T̄)² = 92146 K². With y = ln V, the volume's expansion is 14.547/92146 = 158 ± 11 × 10⁻⁶/K. The same for a, b and c gives 75 ± 6, 95 ± 13 and 5 ± 20 × 10⁻⁶/K. With y the enthalpy in meV, the heat capacity is 26807/92146 = 0.2909 meV/K per atom, or 3.38 ± 0.06 k. The errors are from the blocks' errors, or from the points' scatter about the line where that is larger. These are means over that range with classical nuclei, and a classical harmonic crystal has exactly 3 k.

#### Whether it survives

The last frame of each run was relaxed at 0 K, cell and all. A crystal that only vibrated returns to its starting energy, one that gathered defects ends above it, and an end below it is a lower structure or distortion that this box can hold. The framework counts as standing if the order's mean over the atoms is over 0.2 and some element's is over 0.3.

| T (K) | O order | K order | Ca order | Br order | Pb order | Mean order | Relaxed energy (meV/atom) | Relaxed V (Å³/atom) | Atoms off their sites |
| --- | --- | --- | --- | --- | --- | --- | --- | --- | --- |
| 300 | 0.96 | 0.89 | 0.99 | 0.91 | 0.95 | 0.92 | 0.0 | 31.864 | 0 |
| 425 | 0.96 | 0.84 | 0.99 | 0.87 | 0.93 | 0.88 | 0.0 | 31.865 | 0 |
| 550 | 0.93 | 0.79 | 0.99 | 0.82 | 0.89 | 0.84 | 0.0 | 31.861 | 0 |
| 700 | 0.91 | 0.73 | 0.99 | 0.78 | 0.87 | 0.79 | 0.0 | 31.862 | 0 |
| 825 | 0.85 | 0.53 | 0.97 | 0.57 | 0.75 | 0.61 | 6.6 | 32.196 | 6 K, 10 Br |

The framework stood for 50 ps at 300, 425, 550, 700 and 825 K. Relaxed at 0 K, the last frame from 300, 425, 550 and 700 K returned to the starting structure. That from 825 K ended 6.6 meV per atom above the starting structure, with 16 atoms more than 0.7 Å from any starting site of their element. Most K atoms were at some time over 1 Å from their first site at 825 K, though no D was resolved. Wide swings, groups that turn or tilt, and a few hops can each do that. Most Br atoms were at some time over 1 Å from their first site at 825 K, though no D was resolved. Wide swings, groups that turn or tilt, and a few hops can each do that. No element's own diffusion was resolved while the framework stood.

#### Thermal motion

The atoms' paths were followed over the last 40 ps of each run.

The mean squared displacement of O, in Å²:

| Time (ps) | 300 K | 425 K | 550 K | 700 K | 825 K |
| --- | --- | --- | --- | --- | --- |
| 0.05 | 0.045 | 0.061 | 0.080 | 0.106 | 0.130 |
| 0.10 | 0.063 | 0.083 | 0.110 | 0.142 | 0.176 |
| 0.15 | 0.074 | 0.100 | 0.132 | 0.164 | 0.204 |
| 0.25 | 0.123 | 0.164 | 0.219 | 0.273 | 0.335 |
| 0.45 | 0.206 | 0.270 | 0.364 | 0.443 | 0.551 |
| 0.75 | 0.255 | 0.342 | 0.471 | 0.569 | 0.745 |
| 1.35 | 0.207 | 0.301 | 0.418 | 0.559 | 0.787 |
| 2.30 | 0.188 | 0.257 | 0.362 | 0.496 | 0.769 |
| 4.00 | 0.195 | 0.288 | 0.403 | 0.543 | 0.787 |
| 6.00 | 0.203 | 0.272 | 0.363 | 0.494 | 0.806 |
| 8.00 | 0.206 | 0.269 | 0.414 | 0.481 | 0.829 |
| 10.00 | 0.208 | 0.260 | 0.396 | 0.532 | 0.738 |
| 12.00 | 0.191 | 0.248 | 0.385 | 0.509 | 0.809 |
| 14.00 | 0.197 | 0.292 | 0.385 | 0.476 | 0.797 |
| 16.00 | 0.183 | 0.263 | 0.385 | 0.429 | 0.770 |

The mean squared displacement of K, in Å²:

| Time (ps) | 300 K | 425 K | 550 K | 700 K | 825 K |
| --- | --- | --- | --- | --- | --- |
| 0.05 | 0.043 | 0.063 | 0.081 | 0.104 | 0.121 |
| 0.10 | 0.133 | 0.196 | 0.253 | 0.327 | 0.383 |
| 0.15 | 0.206 | 0.310 | 0.401 | 0.531 | 0.627 |
| 0.25 | 0.249 | 0.392 | 0.519 | 0.722 | 0.893 |
| 0.45 | 0.290 | 0.461 | 0.616 | 0.864 | 1.137 |
| 0.75 | 0.300 | 0.476 | 0.652 | 0.913 | 1.306 |
| 1.35 | 0.269 | 0.440 | 0.607 | 0.899 | 1.439 |
| 2.30 | 0.261 | 0.414 | 0.579 | 0.868 | 1.494 |
| 4.00 | 0.261 | 0.441 | 0.598 | 0.883 | 1.607 |
| 6.00 | 0.253 | 0.435 | 0.590 | 0.883 | 1.644 |
| 8.00 | 0.260 | 0.436 | 0.599 | 0.864 | 1.653 |
| 10.00 | 0.271 | 0.440 | 0.613 | 0.890 | 1.668 |
| 12.00 | 0.255 | 0.438 | 0.605 | 0.914 | 1.675 |
| 14.00 | 0.275 | 0.430 | 0.623 | 0.827 | 1.685 |
| 16.00 | 0.274 | 0.437 | 0.623 | 0.808 | 1.621 |

The mean squared displacement of Ca, in Å²:

| Time (ps) | 300 K | 425 K | 550 K | 700 K | 825 K |
| --- | --- | --- | --- | --- | --- |
| 0.05 | 0.035 | 0.054 | 0.062 | 0.087 | 0.098 |
| 0.10 | 0.062 | 0.098 | 0.118 | 0.171 | 0.195 |
| 0.15 | 0.056 | 0.089 | 0.116 | 0.172 | 0.209 |
| 0.25 | 0.104 | 0.167 | 0.207 | 0.286 | 0.349 |
| 0.45 | 0.115 | 0.189 | 0.253 | 0.351 | 0.458 |
| 0.75 | 0.132 | 0.213 | 0.302 | 0.417 | 0.605 |
| 1.35 | 0.107 | 0.187 | 0.282 | 0.404 | 0.641 |
| 2.30 | 0.102 | 0.161 | 0.222 | 0.357 | 0.592 |
| 4.00 | 0.096 | 0.207 | 0.261 | 0.388 | 0.599 |
| 6.00 | 0.112 | 0.189 | 0.262 | 0.353 | 0.662 |
| 8.00 | 0.098 | 0.188 | 0.272 | 0.346 | 0.748 |
| 10.00 | 0.099 | 0.194 | 0.283 | 0.381 | 0.712 |
| 12.00 | 0.095 | 0.195 | 0.260 | 0.376 | 0.677 |
| 14.00 | 0.106 | 0.202 | 0.236 | 0.336 | 0.549 |
| 16.00 | 0.125 | 0.173 | 0.279 | 0.314 | 0.606 |

The mean squared displacement of Br, in Å²:

| Time (ps) | 300 K | 425 K | 550 K | 700 K | 825 K |
| --- | --- | --- | --- | --- | --- |
| 0.05 | 0.022 | 0.032 | 0.041 | 0.053 | 0.063 |
| 0.10 | 0.075 | 0.109 | 0.141 | 0.180 | 0.214 |
| 0.15 | 0.134 | 0.196 | 0.254 | 0.327 | 0.392 |
| 0.25 | 0.212 | 0.321 | 0.421 | 0.557 | 0.685 |
| 0.45 | 0.260 | 0.404 | 0.549 | 0.745 | 0.993 |
| 0.75 | 0.281 | 0.439 | 0.616 | 0.845 | 1.224 |
| 1.35 | 0.241 | 0.402 | 0.563 | 0.819 | 1.369 |
| 2.30 | 0.231 | 0.355 | 0.505 | 0.755 | 1.409 |
| 4.00 | 0.230 | 0.385 | 0.552 | 0.800 | 1.530 |
| 6.00 | 0.230 | 0.388 | 0.525 | 0.764 | 1.615 |
| 8.00 | 0.232 | 0.374 | 0.539 | 0.766 | 1.752 |
| 10.00 | 0.246 | 0.382 | 0.549 | 0.777 | 1.794 |
| 12.00 | 0.235 | 0.386 | 0.545 | 0.759 | 1.918 |
| 14.00 | 0.242 | 0.386 | 0.545 | 0.750 | 1.896 |
| 16.00 | 0.242 | 0.369 | 0.560 | 0.719 | 1.959 |

The mean squared displacement of Pb, in Å²:

| Time (ps) | 300 K | 425 K | 550 K | 700 K | 825 K |
| --- | --- | --- | --- | --- | --- |
| 0.05 | 0.009 | 0.013 | 0.017 | 0.021 | 0.025 |
| 0.10 | 0.030 | 0.044 | 0.057 | 0.072 | 0.087 |
| 0.15 | 0.057 | 0.082 | 0.109 | 0.136 | 0.165 |
| 0.25 | 0.108 | 0.155 | 0.210 | 0.263 | 0.321 |
| 0.45 | 0.174 | 0.254 | 0.357 | 0.455 | 0.572 |
| 0.75 | 0.203 | 0.300 | 0.445 | 0.576 | 0.770 |
| 1.35 | 0.153 | 0.250 | 0.378 | 0.519 | 0.809 |
| 2.30 | 0.146 | 0.213 | 0.320 | 0.462 | 0.765 |
| 4.00 | 0.148 | 0.238 | 0.360 | 0.506 | 0.824 |
| 6.00 | 0.150 | 0.244 | 0.348 | 0.483 | 0.820 |
| 8.00 | 0.153 | 0.239 | 0.348 | 0.450 | 0.830 |
| 10.00 | 0.164 | 0.226 | 0.352 | 0.498 | 0.784 |
| 12.00 | 0.147 | 0.237 | 0.350 | 0.485 | 0.833 |
| 14.00 | 0.150 | 0.241 | 0.351 | 0.472 | 0.824 |
| 16.00 | 0.153 | 0.240 | 0.340 | 0.428 | 0.785 |

U is the variance of an atom's position along one direction, for the atoms that kept to one site, with their mean position over each picosecond within 1 Å of it, and B = 8π²U is the thermal factor that diffraction would measure. Their errors are from the scatter among copies of one site, and from how far the run was off its temperature, and are doubled, since the copies don't move independently. The counts and the furthest move compare an atom's mean position in the last picosecond with that in the first, so they leave out vibration and fast turning. D is a sixth of the slope of the mean squared displacement, between a tenth and four tenths of the run. It is resolved if it's over three times its error, from resampling the atoms, and ten atoms went beyond 2 Å, or if it's over twice its error and five went beyond 6 Å. The element then diffuses if two went beyond 6 Å, and otherwise D is an upper limit. Short of that, it changes place if any atom went beyond 2 Å, and strays if over a quarter of its atoms didn't keep to one site. Otherwise it vibrates, off its site if half its atoms ended over 0.5 Å from any.

| T (K) | Element | Atoms | Kept one site | Median from a site (Å) | U (Å²) | B (Å²) | Over 2 Å | Over 6 Å | Furthest (Å) | D (cm²/s) | Verdict |
| --- | --- | --- | --- | --- | --- | --- | --- | --- | --- | --- | --- |
| 300 | O | 16 | 16 | 0.10 | 0.0325 ± 0.0019 | 2.57 ± 0.15 | 0 | 0 | 0.4 | not resolved | vibrates |
| 300 | K | 64 | 64 | 0.13 | 0.0439 ± 0.0007 | 3.47 ± 0.06 | 0 | 0 | 0.4 | not resolved | vibrates |
| 300 | Ca | 4 | 4 | 0.09 | 0.0178 ± 0.0007 | 1.41 ± 0.06 | 0 | 0 | 0.2 | not resolved | vibrates |
| 300 | Br | 128 | 128 | 0.12 | 0.0389 ± 0.0006 | 3.07 ± 0.04 | 0 | 0 | 0.4 | not resolved | vibrates |
| 300 | Pb | 44 | 44 | 0.10 | 0.0251 ± 0.0007 | 1.98 ± 0.06 | 0 | 0 | 0.3 | not resolved | vibrates |
| 425 | O | 16 | 16 | 0.15 | 0.0460 ± 0.0031 | 3.63 ± 0.25 | 0 | 0 | 0.4 | not resolved | vibrates |
| 425 | K | 64 | 64 | 0.14 | 0.0716 ± 0.0026 | 5.65 ± 0.21 | 0 | 0 | 0.5 | not resolved | vibrates |
| 425 | Ca | 4 | 4 | 0.10 | 0.0295 ± 0.0014 | 2.33 ± 0.11 | 0 | 0 | 0.2 | not resolved | vibrates |
| 425 | Br | 128 | 127 | 0.14 | 0.0628 ± 0.0022 | 4.96 ± 0.17 | 0 | 0 | 1.0 | not resolved | vibrates |
| 425 | Pb | 44 | 44 | 0.12 | 0.0391 ± 0.0018 | 3.09 ± 0.14 | 0 | 0 | 0.5 | not resolved | vibrates |
| 550 | O | 16 | 16 | 0.19 | 0.0654 ± 0.0037 | 5.17 ± 0.29 | 0 | 0 | 0.6 | not resolved | vibrates |
| 550 | K | 64 | 63 | 0.20 | 0.0981 ± 0.0024 | 7.74 ± 0.19 | 0 | 0 | 0.8 | not resolved | vibrates |
| 550 | Ca | 4 | 4 | 0.11 | 0.0418 ± 0.0026 | 3.30 ± 0.20 | 0 | 0 | 0.2 | not resolved | vibrates |
| 550 | Br | 128 | 123 | 0.20 | 0.0876 ± 0.0021 | 6.92 ± 0.17 | 0 | 0 | 1.0 | not resolved | vibrates |
| 550 | Pb | 44 | 42 | 0.20 | 0.0562 ± 0.0020 | 4.44 ± 0.16 | 0 | 0 | 0.5 | not resolved | vibrates |
| 700 | O | 16 | 16 | 0.27 | 0.0844 ± 0.0035 | 6.67 ± 0.27 | 0 | 0 | 0.5 | not resolved | vibrates |
| 700 | K | 64 | 54 | 0.26 | 0.1419 ± 0.0053 | 11.20 ± 0.42 | 0 | 0 | 0.9 | not resolved | vibrates |
| 700 | Ca | 4 | 4 | 0.11 | 0.0604 ± 0.0054 | 4.77 ± 0.43 | 0 | 0 | 0.3 | not resolved | vibrates |
| 700 | Br | 128 | 108 | 0.24 | 0.1211 ± 0.0041 | 9.56 ± 0.32 | 0 | 0 | 1.8 | not resolved | vibrates |
| 700 | Pb | 44 | 42 | 0.23 | 0.0767 ± 0.0032 | 6.06 ± 0.25 | 0 | 0 | 1.0 | not resolved | vibrates |
| 825 | O | 16 | 11 | 0.48 | 0.1115 ± 0.0050 | 8.81 ± 0.40 | 0 | 0 | 1.3 | not resolved | strays |
| 825 | K | 64 | 14 | 0.47 | 0.2122 ± 0.0124 | 16.76 ± 0.98 | 2 | 0 | 5.2 | not resolved | changes place |
| 825 | Ca | 4 | 4 | 0.35 | 0.1051 ± 0.0112 | 8.30 ± 0.88 | 0 | 0 | 0.8 | not resolved | vibrates |
| 825 | Br | 128 | 23 | 0.51 | 0.1655 ± 0.0084 | 13.07 ± 0.66 | 13 | 1 | 6.1 | not resolved | changes place |
| 825 | Pb | 44 | 29 | 0.43 | 0.1175 ± 0.0070 | 9.28 ± 0.55 | 0 | 0 | 1.1 | not resolved | strays |

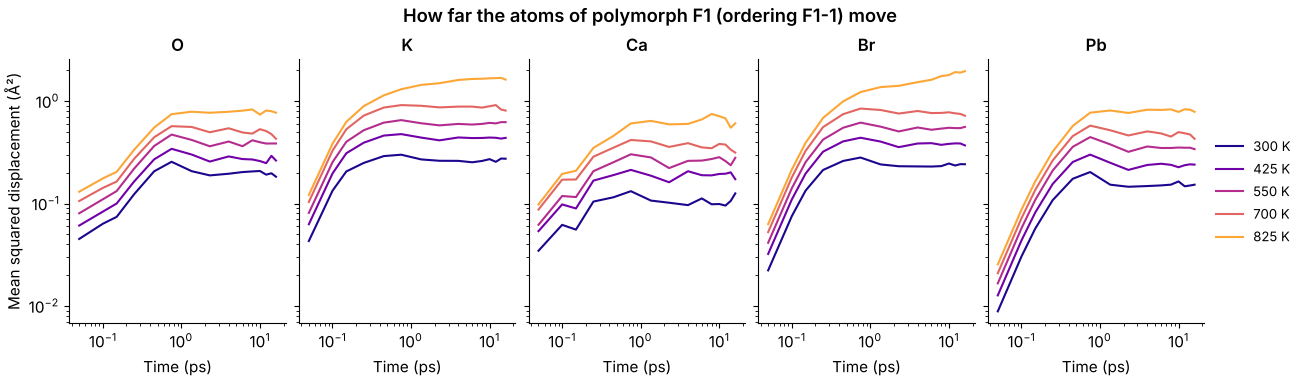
Each element's mean squared displacement against time in polymorph F1 (ordering F1-1), with no defects put in. A level line is bounded motion, such as vibration or a group's turning, and one that keeps rising is hopping, diffusion or the sliding of layers or chains.

#### Radial distributions

g(r) is the density of one element's atoms at a distance r from another's, over their mean density. It was gathered in the mean cell in steps of 0.05 Å, and is printed in steps of 0.1 Å from the first that isn't empty.

At 300 K:

| r (Å) | O–O | O–K | O–Ca | O–Br | O–Pb | K–K | K–Ca | K–Br | K–Pb | Ca–Ca | Ca–Br | Ca–Pb | Br–Br | Br–Pb | Pb–Pb |
| --- | --- | --- | --- | --- | --- | --- | --- | --- | --- | --- | --- | --- | --- | --- | --- |
| 1.95 | 0 | 0 | 0 | 0 | 0.05 | 0 | 0 | 0 | 0 | 0 | 0 | 0 | 0 | 0 | 0 |
| 2.05 | 0 | 0 | 0.49 | 0 | 3.88 | 0 | 0 | 0 | 0 | 0 | 0 | 0 | 0 | 0 | 0 |
| 2.15 | 0 | 0 | 13.01 | 0 | 34.12 | 0 | 0 | 0 | 0 | 0 | 0 | 0 | 0 | 0 | 0 |
| 2.25 | 0 | 0 | 35.98 | 0 | 34.54 | 0 | 0 | 0 | 0 | 0 | 0 | 0 | 0 | 0 | 0 |
| 2.35 | 0 | 0 | 24.17 | 0 | 14.19 | 0 | 0 | 0 | 0 | 0 | 0 | 0 | 0 | 0 | 0 |
| 2.45 | 0 | 0 | 6.32 | 0 | 3.94 | 0 | 0 | 0 | 0 | 0 | 0 | 0 | 0 | 0 | 0 |
| 2.55 | 1.11 | 0.04 | 0.65 | 0 | 1.04 | 0 | 0 | 0 | 0 | 0 | 0 | 0 | 0 | 0 | 0 |
| 2.65 | 8.20 | 0.30 | 0 | 0 | 0.14 | 0 | 0 | 0 | 0 | 0 | 0.26 | 0 | 0 | 0.22 | 0 |
| 2.75 | 24.15 | 0.50 | 0 | 0 | 0.03 | 0 | 0 | 0 | 0 | 0 | 4.00 | 0 | 0 | 1.42 | 0 |
| 2.85 | 16.61 | 0.63 | 0 | 0 | 0.09 | 0 | 0 | 0.08 | 0 | 0 | 9.14 | 0 | 0 | 2.98 | 0 |
| 2.95 | 4.26 | 0.53 | 0 | 0.03 | 0.02 | 0 | 0 | 0.61 | 0 | 0 | 10.25 | 0 | 0 | 3.99 | 0 |
| 3.05 | 0.11 | 0.55 | 0 | 0.20 | 0.06 | 0 | 0 | 2.39 | 0 | 0 | 4.51 | 0 | 0 | 3.94 | 0 |
| 3.15 | 0 | 0.32 | 0 | 0.78 | 0.12 | 0 | 0 | 4.68 | 0 | 0 | 1.84 | 0 | 0 | 3.35 | 0 |
| 3.25 | 0 | 0.16 | 0 | 2.02 | 0.11 | 0 | 0 | 5.88 | 0 | 0 | 0.45 | 0 | 0 | 2.49 | 0 |
| 3.35 | 0 | 0.18 | 0 | 3.03 | 0.14 | 0 | 0 | 5.36 | 0 | 0 | 0.14 | 0.13 | 0.01 | 2.31 | 0.27 |
| 3.45 | 0 | 0.14 | 0 | 3.60 | 0.13 | 0 | 0 | 4.15 | 0 | 0 | 0.04 | 0.77 | 0.07 | 1.81 | 1.18 |
| 3.55 | 0 | 0.18 | 0 | 3.63 | 0.18 | 0.01 | 0 | 2.82 | 0.03 | 0 | 0.02 | 4.29 | 0.31 | 1.50 | 2.23 |
| 3.65 | 0 | 0.21 | 0 | 3.17 | 0.25 | 0.07 | 0.04 | 2.04 | 0.09 | 0 | 0 | 6.02 | 0.81 | 1.20 | 2.24 |
| 3.75 | 0 | 0.21 | 0 | 2.43 | 0.22 | 0.22 | 0.26 | 1.37 | 0.28 | 0 | 0 | 8.37 | 1.41 | 1.02 | 3.75 |
| 3.85 | 0 | 0.25 | 0 | 1.58 | 0.17 | 0.45 | 0.42 | 0.96 | 0.43 | 0 | 0 | 6.82 | 2.11 | 0.77 | 4.98 |
| 3.95 | 0 | 0.26 | 0 | 1.18 | 0.24 | 0.70 | 0.81 | 0.68 | 0.67 | 0 | 0 | 4.27 | 2.48 | 0.68 | 3.45 |
| 4.05 | 0 | 0.31 | 0 | 0.72 | 0.19 | 1.13 | 1.31 | 0.55 | 0.97 | 0 | 0 | 1.40 | 2.63 | 0.53 | 1.22 |
| 4.15 | 0 | 0.37 | 0.25 | 0.72 | 0.29 | 1.45 | 1.65 | 0.44 | 1.33 | 0 | 0 | 0.27 | 2.48 | 0.46 | 0.44 |
| 4.25 | 0 | 0.32 | 1.28 | 0.56 | 0.27 | 1.93 | 1.80 | 0.37 | 1.61 | 0 | 0 | 0.04 | 2.33 | 0.42 | 0.48 |
| 4.35 | 0 | 0.40 | 2.88 | 0.61 | 0.65 | 2.21 | 2.17 | 0.30 | 1.81 | 0 | 0.04 | 0 | 2.06 | 0.35 | 0.62 |
| 4.45 | 0 | 0.54 | 3.39 | 0.57 | 0.76 | 2.44 | 1.78 | 0.29 | 2.09 | 0 | 0.07 | 0 | 1.67 | 0.33 | 0.85 |
| 4.55 | 0 | 0.63 | 5.99 | 0.54 | 1.01 | 2.36 | 1.90 | 0.23 | 2.27 | 0 | 0.10 | 0 | 1.49 | 0.35 | 1.03 |
| 4.65 | 0 | 0.61 | 4.38 | 0.43 | 1.17 | 2.44 | 2.43 | 0.21 | 2.34 | 0 | 0.28 | 0 | 1.21 | 0.36 | 1.27 |
| 4.75 | 0 | 0.75 | 1.58 | 0.39 | 1.06 | 2.30 | 2.91 | 0.19 | 2.26 | 0 | 0.38 | 0 | 1.06 | 0.43 | 1.30 |
| 4.85 | 0 | 0.72 | 0.53 | 0.30 | 1.44 | 2.43 | 3.52 | 0.22 | 2.22 | 0 | 0.46 | 0 | 0.97 | 0.47 | 1.31 |
| 4.95 | 0 | 0.96 | 0.08 | 0.39 | 1.61 | 2.02 | 2.90 | 0.20 | 2.05 | 0 | 0.69 | 0 | 0.84 | 0.51 | 1.21 |
| 5.05 | 0 | 0.94 | 0.08 | 0.75 | 1.05 | 1.76 | 2.84 | 0.22 | 1.84 | 0 | 0.81 | 0 | 0.80 | 0.58 | 1.11 |
| 5.15 | 0 | 0.99 | 0 | 1.03 | 0.68 | 1.66 | 1.69 | 0.25 | 1.80 | 0 | 0.92 | 0 | 0.70 | 0.61 | 1.10 |
| 5.25 | 0 | 1.17 | 0 | 1.30 | 0.64 | 1.43 | 1.51 | 0.26 | 1.59 | 0 | 0.96 | 0.03 | 0.68 | 0.61 | 1.04 |
| 5.35 | 0 | 1.34 | 0 | 1.52 | 0.75 | 1.14 | 1.16 | 0.30 | 1.37 | 0 | 1.15 | 0.03 | 0.65 | 0.67 | 0.86 |
| 5.45 | 0 | 1.45 | 0 | 1.52 | 0.77 | 0.88 | 0.78 | 0.36 | 1.14 | 0 | 0.78 | 0.18 | 0.61 | 0.71 | 0.83 |
| 5.55 | 0 | 1.59 | 0 | 1.49 | 0.52 | 0.67 | 0.61 | 0.44 | 0.95 | 0 | 0.92 | 0.40 | 0.60 | 0.67 | 0.73 |
| 5.65 | 0 | 1.59 | 0 | 1.22 | 0.44 | 0.61 | 0.58 | 0.49 | 0.69 | 0 | 0.77 | 0.60 | 0.64 | 0.72 | 0.61 |
| 5.75 | 0 | 1.55 | 0 | 1.12 | 0.34 | 0.48 | 0.64 | 0.64 | 0.51 | 0 | 0.70 | 0.72 | 0.74 | 0.82 | 0.50 |
| 5.85 | 0 | 1.74 | 0 | 1.17 | 0.48 | 0.38 | 0.91 | 0.78 | 0.42 | 0 | 1.13 | 1.16 | 0.91 | 0.97 | 0.64 |
| 5.95 | 0 | 1.70 | 0 | 1.01 | 0.35 | 0.39 | 0.85 | 0.91 | 0.34 | 0 | 1.48 | 0.82 | 1.10 | 1.10 | 0.56 |

At 425 K:

| r (Å) | O–O | O–K | O–Ca | O–Br | O–Pb | K–K | K–Ca | K–Br | K–Pb | Ca–Ca | Ca–Br | Ca–Pb | Br–Br | Br–Pb | Pb–Pb |
| --- | --- | --- | --- | --- | --- | --- | --- | --- | --- | --- | --- | --- | --- | --- | --- |
| 1.95 | 0 | 0 | 0 | 0 | 0.10 | 0 | 0 | 0 | 0 | 0 | 0 | 0 | 0 | 0 | 0 |
| 2.05 | 0 | 0 | 0.50 | 0 | 5.62 | 0 | 0 | 0 | 0 | 0 | 0 | 0 | 0 | 0 | 0 |
| 2.15 | 0 | 0 | 12.91 | 0 | 34.03 | 0 | 0 | 0 | 0 | 0 | 0 | 0 | 0 | 0 | 0 |
| 2.25 | 0 | 0 | 33.08 | 0 | 33.34 | 0 | 0 | 0 | 0 | 0 | 0 | 0 | 0 | 0 | 0 |
| 2.35 | 0 | 0 | 27.00 | 0 | 14.65 | 0 | 0 | 0 | 0 | 0 | 0 | 0 | 0 | 0 | 0 |
| 2.45 | 0 | 0.04 | 5.44 | 0 | 4.06 | 0 | 0 | 0 | 0 | 0 | 0 | 0 | 0 | 0 | 0 |
| 2.55 | 1.64 | 0.06 | 2.33 | 0 | 1.30 | 0 | 0 | 0 | 0 | 0 | 0.04 | 0 | 0 | 0.02 | 0 |
| 2.65 | 10.49 | 0.27 | 0.31 | 0 | 0.65 | 0 | 0 | 0 | 0 | 0 | 0.72 | 0 | 0 | 0.44 | 0 |
| 2.75 | 18.99 | 0.37 | 0 | 0 | 0.18 | 0 | 0 | 0.01 | 0 | 0 | 4.48 | 0 | 0 | 1.58 | 0 |
| 2.85 | 17.27 | 0.49 | 0 | 0 | 0.10 | 0 | 0 | 0.20 | 0 | 0 | 8.96 | 0 | 0 | 2.97 | 0 |
| 2.95 | 6.11 | 0.57 | 0.25 | 0.06 | 0.09 | 0 | 0 | 0.97 | 0 | 0 | 7.04 | 0 | 0 | 3.78 | 0 |
| 3.05 | 0.82 | 0.50 | 0 | 0.19 | 0.11 | 0 | 0 | 2.64 | 0 | 0 | 5.82 | 0 | 0 | 3.60 | 0 |
| 3.15 | 0.11 | 0.31 | 0 | 0.88 | 0.08 | 0 | 0 | 4.43 | 0 | 0 | 2.28 | 0 | 0 | 3.24 | 0 |
| 3.25 | 0 | 0.27 | 0 | 1.79 | 0.11 | 0 | 0 | 5.08 | 0 | 0 | 1.03 | 0 | 0.01 | 2.63 | 0.01 |
| 3.35 | 0 | 0.20 | 0 | 3.14 | 0.03 | 0.01 | 0 | 4.71 | 0 | 0 | 0.55 | 0.27 | 0.03 | 2.21 | 0.24 |
| 3.45 | 0 | 0.19 | 0 | 3.36 | 0.10 | 0.01 | 0 | 3.98 | 0.01 | 0 | 0.11 | 1.18 | 0.18 | 1.75 | 1.34 |
| 3.55 | 0 | 0.17 | 0 | 3.45 | 0.09 | 0.07 | 0 | 2.93 | 0.03 | 0 | 0.02 | 3.22 | 0.42 | 1.59 | 2.18 |
| 3.65 | 0 | 0.20 | 0 | 3.22 | 0.12 | 0.13 | 0 | 2.18 | 0.12 | 0 | 0 | 5.88 | 0.84 | 1.21 | 2.64 |
| 3.75 | 0 | 0.19 | 0 | 2.61 | 0.21 | 0.26 | 0.15 | 1.56 | 0.22 | 0 | 0 | 7.45 | 1.39 | 1.08 | 3.93 |
| 3.85 | 0 | 0.23 | 0.14 | 1.78 | 0.21 | 0.49 | 0.14 | 1.13 | 0.46 | 0 | 0 | 6.55 | 1.78 | 0.86 | 4.36 |
| 3.95 | 0 | 0.22 | 0 | 1.24 | 0.14 | 0.67 | 0.45 | 0.87 | 0.72 | 0 | 0 | 3.91 | 2.21 | 0.64 | 3.43 |
| 4.05 | 0 | 0.30 | 0.39 | 0.86 | 0.14 | 1.11 | 1.05 | 0.63 | 0.99 | 0 | 0 | 2.34 | 2.42 | 0.58 | 1.52 |
| 4.15 | 0 | 0.34 | 0.12 | 0.69 | 0.37 | 1.36 | 1.77 | 0.54 | 1.20 | 0 | 0 | 1.41 | 2.34 | 0.50 | 0.64 |
| 4.25 | 0 | 0.42 | 0.94 | 0.63 | 0.43 | 1.70 | 1.94 | 0.42 | 1.56 | 0 | 0 | 0.35 | 2.23 | 0.43 | 0.43 |
| 4.35 | 0 | 0.41 | 2.16 | 0.70 | 0.65 | 2.08 | 2.10 | 0.35 | 1.77 | 0 | 0.01 | 0.08 | 2.07 | 0.38 | 0.57 |
| 4.45 | 0 | 0.36 | 4.22 | 0.51 | 0.92 | 2.23 | 1.98 | 0.30 | 1.99 | 0 | 0.09 | 0 | 1.84 | 0.37 | 0.63 |
| 4.55 | 0 | 0.56 | 5.07 | 0.47 | 0.93 | 2.27 | 2.49 | 0.28 | 2.05 | 0 | 0.06 | 0 | 1.60 | 0.39 | 0.89 |
| 4.65 | 0 | 0.65 | 2.97 | 0.46 | 0.98 | 2.36 | 2.51 | 0.26 | 2.24 | 0 | 0.12 | 0 | 1.34 | 0.38 | 1.01 |
| 4.75 | 0 | 0.68 | 2.10 | 0.34 | 1.13 | 2.30 | 3.05 | 0.24 | 2.32 | 0 | 0.24 | 0 | 1.19 | 0.44 | 1.22 |
| 4.85 | 0 | 0.68 | 1.83 | 0.40 | 1.36 | 2.34 | 2.70 | 0.24 | 2.17 | 0 | 0.40 | 0 | 1.05 | 0.46 | 1.38 |
| 4.95 | 0 | 0.95 | 0.44 | 0.52 | 1.59 | 2.13 | 2.24 | 0.25 | 2.14 | 0 | 0.70 | 0 | 0.89 | 0.46 | 1.36 |
| 5.05 | 0 | 0.93 | 0.09 | 0.80 | 1.10 | 1.91 | 2.44 | 0.26 | 1.68 | 0 | 0.68 | 0 | 0.83 | 0.55 | 1.35 |
| 5.15 | 0 | 1.18 | 0.08 | 1.01 | 0.81 | 1.70 | 1.95 | 0.25 | 1.64 | 0 | 0.64 | 0 | 0.72 | 0.67 | 1.16 |
| 5.25 | 0 | 1.10 | 0.08 | 1.23 | 0.76 | 1.42 | 1.85 | 0.29 | 1.59 | 0 | 1.07 | 0 | 0.68 | 0.69 | 0.96 |
| 5.35 | 0 | 1.24 | 0 | 1.30 | 0.74 | 1.30 | 1.13 | 0.32 | 1.36 | 0 | 1.18 | 0.08 | 0.68 | 0.70 | 0.87 |
| 5.45 | 0 | 1.29 | 0 | 1.46 | 0.78 | 0.99 | 0.94 | 0.36 | 1.15 | 0 | 1.12 | 0.21 | 0.63 | 0.69 | 0.74 |
| 5.55 | 0 | 1.43 | 0 | 1.31 | 0.52 | 0.81 | 0.89 | 0.43 | 1.07 | 0 | 0.89 | 0.43 | 0.64 | 0.76 | 0.67 |
| 5.65 | 0 | 1.59 | 0 | 1.26 | 0.41 | 0.61 | 0.77 | 0.52 | 0.80 | 0 | 1.06 | 0.61 | 0.68 | 0.80 | 0.58 |
| 5.75 | 0 | 1.60 | 0 | 1.12 | 0.46 | 0.50 | 0.52 | 0.62 | 0.72 | 0 | 1.07 | 0.59 | 0.79 | 0.83 | 0.65 |
| 5.85 | 0 | 1.66 | 0 | 1.22 | 0.30 | 0.51 | 0.82 | 0.76 | 0.58 | 0 | 1.14 | 0.73 | 0.89 | 0.99 | 0.59 |
| 5.95 | 0 | 1.69 | 0 | 1.02 | 0.34 | 0.42 | 1.06 | 0.94 | 0.51 | 0 | 1.33 | 1.22 | 1.05 | 1.03 | 0.73 |

At 550 K:

| r (Å) | O–O | O–K | O–Ca | O–Br | O–Pb | K–K | K–Ca | K–Br | K–Pb | Ca–Ca | Ca–Br | Ca–Pb | Br–Br | Br–Pb | Pb–Pb |
| --- | --- | --- | --- | --- | --- | --- | --- | --- | --- | --- | --- | --- | --- | --- | --- |
| 1.95 | 0 | 0 | 0 | 0 | 0.10 | 0 | 0 | 0 | 0 | 0 | 0 | 0 | 0 | 0 | 0 |
| 2.05 | 0 | 0 | 3.57 | 0 | 5.48 | 0 | 0 | 0 | 0 | 0 | 0 | 0 | 0 | 0 | 0 |
| 2.15 | 0 | 0 | 14.45 | 0 | 31.95 | 0 | 0 | 0 | 0 | 0 | 0 | 0 | 0 | 0 | 0 |
| 2.25 | 0 | 0 | 34.37 | 0 | 32.50 | 0 | 0 | 0 | 0 | 0 | 0 | 0 | 0 | 0 | 0 |
| 2.35 | 0 | 0 | 19.48 | 0 | 15.65 | 0 | 0 | 0 | 0 | 0 | 0 | 0 | 0 | 0 | 0 |
| 2.45 | 0.19 | 0.09 | 9.10 | 0 | 6.14 | 0 | 0 | 0 | 0 | 0 | 0 | 0 | 0 | 0 | 0 |
| 2.55 | 2.34 | 0.06 | 1.00 | 0 | 2.02 | 0 | 0 | 0 | 0 | 0 | 0.08 | 0 | 0 | 0.07 | 0 |
| 2.65 | 7.58 | 0.31 | 1.55 | 0 | 0.74 | 0 | 0 | 0 | 0 | 0 | 1.39 | 0 | 0 | 0.48 | 0 |
| 2.75 | 18.82 | 0.43 | 0 | 0 | 0.24 | 0 | 0 | 0.03 | 0 | 0 | 4.18 | 0 | 0 | 1.85 | 0 |
| 2.85 | 16.94 | 0.47 | 0 | 0.06 | 0.24 | 0 | 0 | 0.33 | 0 | 0 | 7.98 | 0 | 0 | 2.98 | 0 |
| 2.95 | 7.15 | 0.39 | 0 | 0.09 | 0.07 | 0 | 0 | 1.31 | 0 | 0 | 7.89 | 0 | 0 | 3.60 | 0 |
| 3.05 | 1.64 | 0.53 | 0 | 0.43 | 0.02 | 0 | 0 | 2.84 | 0 | 0 | 4.60 | 0 | 0 | 3.54 | 0 |
| 3.15 | 0.77 | 0.40 | 0 | 1.06 | 0.14 | 0 | 0 | 4.11 | 0 | 0 | 2.92 | 0 | 0 | 3.02 | 0.01 |
| 3.25 | 0.10 | 0.27 | 0 | 1.95 | 0.10 | 0.01 | 0 | 4.62 | 0 | 0 | 1.21 | 0 | 0.01 | 2.60 | 0.03 |
| 3.35 | 0 | 0.27 | 0 | 2.71 | 0.14 | 0.02 | 0 | 4.48 | 0 | 0 | 0.71 | 0.35 | 0.08 | 2.24 | 0.41 |
| 3.45 | 0 | 0.26 | 0 | 3.29 | 0.20 | 0.03 | 0 | 3.66 | 0.03 | 0 | 0.18 | 2.00 | 0.22 | 1.95 | 1.29 |
| 3.55 | 0 | 0.18 | 0 | 3.35 | 0.13 | 0.07 | 0 | 2.86 | 0.08 | 0 | 0.07 | 3.38 | 0.52 | 1.46 | 2.17 |
| 3.65 | 0 | 0.19 | 0 | 2.75 | 0.06 | 0.14 | 0 | 2.22 | 0.14 | 0 | 0.06 | 5.65 | 0.92 | 1.19 | 3.14 |
| 3.75 | 0 | 0.22 | 0 | 2.61 | 0.18 | 0.33 | 0.27 | 1.67 | 0.26 | 0 | 0.06 | 6.15 | 1.35 | 1.03 | 3.26 |
| 3.85 | 0 | 0.20 | 0 | 1.83 | 0.17 | 0.52 | 0.22 | 1.24 | 0.47 | 0 | 0.02 | 6.46 | 1.77 | 0.83 | 4.25 |
| 3.95 | 0 | 0.30 | 0 | 1.38 | 0.10 | 0.68 | 0.56 | 0.92 | 0.70 | 0 | 0 | 5.13 | 2.06 | 0.70 | 3.17 |
| 4.05 | 0 | 0.39 | 0.40 | 1.05 | 0.19 | 1.12 | 0.86 | 0.80 | 0.97 | 0 | 0 | 2.23 | 2.35 | 0.58 | 2.09 |
| 4.15 | 0 | 0.30 | 0.76 | 0.85 | 0.31 | 1.29 | 1.05 | 0.57 | 1.23 | 0 | 0.03 | 1.15 | 2.23 | 0.53 | 1.08 |
| 4.25 | 0 | 0.38 | 1.32 | 0.72 | 0.39 | 1.68 | 1.39 | 0.48 | 1.47 | 0 | 0.06 | 0.35 | 2.17 | 0.48 | 0.53 |
| 4.35 | 0 | 0.36 | 1.27 | 0.63 | 0.72 | 1.88 | 2.33 | 0.39 | 1.82 | 0 | 0.03 | 0.25 | 1.98 | 0.47 | 0.53 |
| 4.45 | 0 | 0.52 | 2.75 | 0.45 | 0.82 | 2.16 | 2.34 | 0.37 | 1.98 | 0 | 0.10 | 0 | 1.76 | 0.39 | 0.79 |
| 4.55 | 0 | 0.51 | 4.84 | 0.41 | 0.80 | 2.10 | 2.63 | 0.30 | 2.06 | 0 | 0.13 | 0 | 1.59 | 0.42 | 0.73 |
| 4.65 | 0 | 0.57 | 4.03 | 0.47 | 0.87 | 2.30 | 2.29 | 0.29 | 2.24 | 0 | 0.29 | 0 | 1.37 | 0.43 | 0.89 |
| 4.75 | 0 | 0.64 | 3.00 | 0.45 | 1.24 | 2.23 | 2.51 | 0.26 | 2.09 | 0 | 0.31 | 0 | 1.19 | 0.43 | 0.98 |
| 4.85 | 0 | 0.76 | 1.39 | 0.44 | 1.64 | 2.15 | 2.76 | 0.26 | 2.22 | 0 | 0.27 | 0 | 1.03 | 0.47 | 1.13 |
| 4.95 | 0 | 0.75 | 0.80 | 0.64 | 1.32 | 2.08 | 2.42 | 0.24 | 2.05 | 0 | 0.51 | 0 | 0.96 | 0.49 | 1.11 |
| 5.05 | 0 | 0.84 | 0.26 | 0.76 | 1.03 | 1.91 | 2.03 | 0.28 | 1.89 | 0 | 0.65 | 0 | 0.82 | 0.55 | 1.11 |
| 5.15 | 0 | 0.95 | 0 | 0.95 | 0.69 | 1.71 | 1.99 | 0.29 | 1.64 | 0 | 0.84 | 0.03 | 0.78 | 0.60 | 1.09 |
| 5.25 | 0 | 1.13 | 0 | 1.07 | 0.55 | 1.44 | 1.62 | 0.28 | 1.49 | 0 | 0.95 | 0.09 | 0.76 | 0.69 | 1.06 |
| 5.35 | 0 | 1.16 | 0 | 1.20 | 0.59 | 1.18 | 1.43 | 0.35 | 1.30 | 0 | 1.06 | 0.11 | 0.68 | 0.67 | 0.97 |
| 5.45 | 0 | 1.43 | 0 | 1.40 | 0.74 | 1.05 | 1.34 | 0.39 | 1.18 | 0 | 1.12 | 0.19 | 0.65 | 0.75 | 0.77 |
| 5.55 | 0 | 1.44 | 0 | 1.42 | 0.43 | 0.89 | 1.10 | 0.47 | 1.01 | 0 | 1.01 | 0.41 | 0.69 | 0.75 | 0.75 |
| 5.65 | 0 | 1.42 | 0 | 1.33 | 0.53 | 0.71 | 1.06 | 0.53 | 0.85 | 0 | 0.85 | 0.50 | 0.70 | 0.78 | 0.63 |
| 5.75 | 0.03 | 1.53 | 0 | 1.17 | 0.56 | 0.66 | 0.91 | 0.65 | 0.73 | 0 | 0.94 | 0.53 | 0.80 | 0.88 | 0.60 |
| 5.85 | 0 | 1.69 | 0 | 1.08 | 0.49 | 0.57 | 0.76 | 0.78 | 0.68 | 0 | 0.98 | 0.77 | 0.97 | 0.97 | 0.64 |
| 5.95 | 0 | 1.62 | 0.06 | 1.08 | 0.45 | 0.55 | 1.14 | 0.91 | 0.59 | 0 | 1.36 | 1.01 | 1.08 | 0.98 | 0.65 |

At 700 K:

| r (Å) | O–O | O–K | O–Ca | O–Br | O–Pb | K–K | K–Ca | K–Br | K–Pb | Ca–Ca | Ca–Br | Ca–Pb | Br–Br | Br–Pb | Pb–Pb |
| --- | --- | --- | --- | --- | --- | --- | --- | --- | --- | --- | --- | --- | --- | --- | --- |
| 1.95 | 0 | 0 | 0 | 0 | 0.42 | 0 | 0 | 0 | 0 | 0 | 0 | 0 | 0 | 0 | 0 |
| 2.05 | 0 | 0 | 1.59 | 0 | 8.96 | 0 | 0 | 0 | 0 | 0 | 0 | 0 | 0 | 0 | 0 |
| 2.15 | 0 | 0 | 14.86 | 0 | 30.69 | 0 | 0 | 0 | 0 | 0 | 0 | 0 | 0 | 0 | 0 |
| 2.25 | 0 | 0 | 31.66 | 0 | 31.24 | 0 | 0 | 0 | 0 | 0 | 0 | 0 | 0 | 0 | 0 |
| 2.35 | 0 | 0.03 | 24.54 | 0 | 15.61 | 0 | 0 | 0 | 0 | 0 | 0 | 0 | 0 | 0 | 0 |
| 2.45 | 0 | 0.02 | 7.12 | 0 | 6.29 | 0 | 0 | 0 | 0 | 0 | 0.09 | 0 | 0 | 0 | 0 |
| 2.55 | 2.74 | 0.11 | 4.51 | 0 | 2.31 | 0 | 0 | 0 | 0 | 0 | 0.13 | 0 | 0 | 0.12 | 0 |
| 2.65 | 11.04 | 0.44 | 0.31 | 0 | 1.08 | 0 | 0 | 0 | 0 | 0 | 1.90 | 0 | 0 | 0.73 | 0 |
| 2.75 | 16.61 | 0.37 | 0.59 | 0.02 | 0.51 | 0 | 0 | 0.08 | 0 | 0 | 4.93 | 0 | 0 | 1.96 | 0 |
| 2.85 | 13.74 | 0.43 | 0 | 0.05 | 0.15 | 0 | 0 | 0.48 | 0 | 0 | 6.44 | 0 | 0 | 3.12 | 0 |
| 2.95 | 8.82 | 0.41 | 0 | 0.15 | 0.09 | 0 | 0 | 1.50 | 0 | 0 | 6.49 | 0 | 0 | 3.49 | 0 |
| 3.05 | 2.78 | 0.35 | 0 | 0.49 | 0.07 | 0 | 0 | 2.97 | 0 | 0 | 4.80 | 0 | 0 | 3.15 | 0 |
| 3.15 | 1.03 | 0.32 | 0 | 1.03 | 0.06 | 0 | 0 | 3.94 | 0 | 0 | 2.87 | 0 | 0.01 | 2.97 | 0 |
| 3.25 | 0.32 | 0.23 | 0 | 1.71 | 0.06 | 0 | 0 | 4.18 | 0 | 0 | 1.75 | 0.08 | 0.03 | 2.41 | 0.11 |
| 3.35 | 0 | 0.25 | 0 | 2.45 | 0.16 | 0.05 | 0 | 3.79 | 0.01 | 0 | 1.16 | 0.43 | 0.11 | 2.22 | 0.42 |
| 3.45 | 0 | 0.25 | 0 | 3.09 | 0.14 | 0.07 | 0 | 3.51 | 0.03 | 0 | 0.59 | 1.72 | 0.28 | 1.72 | 1.17 |
| 3.55 | 0.09 | 0.31 | 0 | 3.20 | 0.05 | 0.09 | 0.09 | 2.93 | 0.09 | 0 | 0.27 | 3.82 | 0.53 | 1.57 | 2.13 |
| 3.65 | 0 | 0.25 | 0 | 2.78 | 0.08 | 0.20 | 0.09 | 2.11 | 0.17 | 0 | 0.11 | 5.93 | 0.82 | 1.22 | 3.10 |
| 3.75 | 0 | 0.29 | 0 | 2.67 | 0.28 | 0.40 | 0.12 | 1.73 | 0.28 | 0 | 0.16 | 6.40 | 1.36 | 1.06 | 3.96 |
| 3.85 | 0 | 0.19 | 0.30 | 1.95 | 0.15 | 0.46 | 0.19 | 1.37 | 0.54 | 0 | 0.06 | 5.23 | 1.60 | 0.90 | 3.86 |
| 3.95 | 0 | 0.24 | 0.14 | 1.59 | 0.14 | 0.72 | 0.54 | 1.10 | 0.73 | 0 | 0 | 4.35 | 1.90 | 0.75 | 2.85 |
| 4.05 | 0 | 0.33 | 0.68 | 1.17 | 0.21 | 1.03 | 0.92 | 0.82 | 0.99 | 0 | 0.03 | 2.94 | 2.10 | 0.74 | 2.02 |
| 4.15 | 0 | 0.37 | 1.18 | 0.95 | 0.28 | 1.33 | 1.27 | 0.73 | 1.19 | 0 | 0.02 | 1.48 | 2.06 | 0.59 | 1.07 |
| 4.25 | 0 | 0.45 | 2.11 | 0.89 | 0.43 | 1.47 | 1.40 | 0.62 | 1.32 | 0 | 0.03 | 1.00 | 2.13 | 0.56 | 0.69 |
| 4.35 | 0 | 0.43 | 2.50 | 0.67 | 0.58 | 1.69 | 1.72 | 0.51 | 1.74 | 0 | 0.04 | 0.17 | 1.94 | 0.47 | 0.59 |
| 4.45 | 0 | 0.44 | 2.72 | 0.60 | 0.86 | 1.96 | 2.21 | 0.45 | 1.88 | 0 | 0.06 | 0 | 1.82 | 0.44 | 0.64 |
| 4.55 | 0 | 0.43 | 3.59 | 0.46 | 0.79 | 1.96 | 2.33 | 0.39 | 2.06 | 0 | 0.14 | 0.12 | 1.65 | 0.45 | 0.58 |
| 4.65 | 0 | 0.59 | 2.48 | 0.52 | 1.11 | 2.24 | 2.41 | 0.32 | 1.97 | 0 | 0.14 | 0.08 | 1.49 | 0.42 | 0.87 |
| 4.75 | 0 | 0.66 | 3.39 | 0.44 | 1.28 | 2.18 | 2.44 | 0.33 | 2.04 | 0 | 0.17 | 0.07 | 1.28 | 0.49 | 0.87 |
| 4.85 | 0 | 0.75 | 1.14 | 0.53 | 1.27 | 2.16 | 2.37 | 0.29 | 2.08 | 0 | 0.35 | 0 | 1.17 | 0.45 | 1.28 |
| 4.95 | 0 | 0.81 | 1.01 | 0.70 | 1.34 | 2.05 | 2.45 | 0.28 | 1.86 | 0 | 0.40 | 0 | 1.00 | 0.47 | 1.22 |
| 5.05 | 0 | 0.78 | 0.44 | 0.71 | 1.16 | 1.85 | 1.98 | 0.31 | 1.81 | 0 | 0.62 | 0 | 0.92 | 0.56 | 1.19 |
| 5.15 | 0 | 0.98 | 0 | 1.02 | 0.83 | 1.80 | 1.74 | 0.32 | 1.66 | 0 | 0.64 | 0.06 | 0.82 | 0.62 | 1.13 |
| 5.25 | 0 | 0.96 | 0.16 | 1.04 | 0.60 | 1.56 | 1.98 | 0.33 | 1.41 | 0 | 0.98 | 0.03 | 0.73 | 0.63 | 0.94 |
| 5.35 | 0 | 1.12 | 0 | 1.05 | 0.56 | 1.33 | 1.53 | 0.36 | 1.37 | 0 | 1.15 | 0.08 | 0.70 | 0.75 | 0.98 |
| 5.45 | 0 | 1.21 | 0 | 1.21 | 0.56 | 1.20 | 1.10 | 0.43 | 1.23 | 0 | 1.21 | 0.19 | 0.70 | 0.74 | 0.91 |
| 5.55 | 0 | 1.22 | 0 | 1.29 | 0.63 | 0.89 | 1.15 | 0.49 | 1.02 | 0 | 1.10 | 0.26 | 0.75 | 0.81 | 0.68 |
| 5.65 | 0 | 1.52 | 0 | 1.24 | 0.53 | 0.87 | 1.04 | 0.53 | 0.93 | 0 | 1.16 | 0.38 | 0.72 | 0.87 | 0.79 |
| 5.75 | 0 | 1.58 | 0 | 1.21 | 0.51 | 0.71 | 1.44 | 0.61 | 0.87 | 0 | 1.09 | 0.64 | 0.80 | 0.90 | 0.76 |
| 5.85 | 0 | 1.74 | 0 | 1.08 | 0.45 | 0.67 | 0.95 | 0.75 | 0.83 | 0 | 1.12 | 0.57 | 0.92 | 0.88 | 0.72 |
| 5.95 | 0.06 | 1.78 | 0.06 | 1.10 | 0.38 | 0.63 | 1.19 | 0.87 | 0.72 | 0 | 1.09 | 0.83 | 1.01 | 0.99 | 0.78 |

At 825 K:

| r (Å) | O–O | O–K | O–Ca | O–Br | O–Pb | K–K | K–Ca | K–Br | K–Pb | Ca–Ca | Ca–Br | Ca–Pb | Br–Br | Br–Pb | Pb–Pb |
| --- | --- | --- | --- | --- | --- | --- | --- | --- | --- | --- | --- | --- | --- | --- | --- |
| 1.95 | 0 | 0 | 2.36 | 0 | 0.86 | 0 | 0 | 0 | 0 | 0 | 0 | 0 | 0 | 0 | 0 |
| 2.05 | 0 | 0 | 1.07 | 0 | 10.32 | 0 | 0 | 0 | 0 | 0 | 0 | 0 | 0 | 0 | 0 |
| 2.15 | 0 | 0 | 16.44 | 0 | 28.47 | 0 | 0 | 0 | 0 | 0 | 0 | 0 | 0 | 0 | 0 |
| 2.25 | 0 | 0 | 22.27 | 0 | 30.24 | 0 | 0 | 0 | 0 | 0 | 0 | 0 | 0 | 0 | 0 |
| 2.35 | 0 | 0 | 18.79 | 0 | 16.56 | 0 | 0 | 0 | 0 | 0 | 0 | 0 | 0 | 0 | 0 |
| 2.45 | 0.58 | 0.05 | 15.42 | 0 | 7.26 | 0 | 0 | 0 | 0 | 0 | 0 | 0 | 0 | 0.01 | 0 |
| 2.55 | 2.63 | 0.15 | 6.82 | 0 | 3.17 | 0 | 0 | 0 | 0 | 0 | 0.26 | 0 | 0 | 0.19 | 0 |
| 2.65 | 9.80 | 0.21 | 1.98 | 0 | 1.34 | 0 | 0 | 0.03 | 0 | 0 | 1.75 | 0 | 0 | 0.94 | 0 |
| 2.75 | 13.25 | 0.30 | 0.62 | 0.02 | 0.86 | 0 | 0 | 0.21 | 0 | 0 | 5.82 | 0 | 0 | 2.09 | 0 |
| 2.85 | 12.22 | 0.32 | 0 | 0.04 | 0.39 | 0 | 0 | 0.75 | 0 | 0 | 7.46 | 0 | 0 | 3.07 | 0 |
| 2.95 | 9.96 | 0.33 | 0 | 0.23 | 0.27 | 0 | 0 | 1.86 | 0 | 0 | 6.66 | 0 | 0 | 3.21 | 0 |
| 3.05 | 5.33 | 0.47 | 0 | 0.51 | 0.25 | 0 | 0 | 3.11 | 0 | 0 | 4.74 | 0 | 0.01 | 3.42 | 0 |
| 3.15 | 2.09 | 0.33 | 0 | 1.00 | 0.19 | 0.01 | 0 | 3.77 | 0.01 | 0 | 2.50 | 0.17 | 0.02 | 2.82 | 0.02 |
| 3.25 | 0.77 | 0.34 | 0 | 1.83 | 0.28 | 0 | 0 | 4.01 | 0.01 | 0 | 1.70 | 0.16 | 0.08 | 2.47 | 0.11 |
| 3.35 | 0.31 | 0.24 | 0 | 2.55 | 0.13 | 0.07 | 0 | 3.68 | 0.05 | 0 | 0.82 | 0.52 | 0.21 | 2.03 | 0.53 |
| 3.45 | 0.10 | 0.28 | 0 | 2.93 | 0.09 | 0.12 | 0.05 | 3.03 | 0.07 | 0 | 0.51 | 2.18 | 0.41 | 1.71 | 1.56 |
| 3.55 | 0.09 | 0.32 | 0 | 3.13 | 0.10 | 0.11 | 0 | 2.54 | 0.12 | 0 | 0.34 | 3.71 | 0.69 | 1.43 | 2.40 |
| 3.65 | 0.09 | 0.24 | 0 | 2.75 | 0.16 | 0.23 | 0.26 | 2.06 | 0.17 | 0 | 0.13 | 5.46 | 1.09 | 1.21 | 3.14 |
| 3.75 | 0 | 0.36 | 0 | 2.41 | 0.09 | 0.34 | 0.12 | 1.62 | 0.35 | 0 | 0.14 | 6.77 | 1.30 | 1.09 | 3.44 |
| 3.85 | 0 | 0.22 | 0.47 | 2.08 | 0.06 | 0.57 | 0.39 | 1.26 | 0.49 | 0 | 0.06 | 4.35 | 1.58 | 0.84 | 3.67 |
| 3.95 | 0 | 0.34 | 0.15 | 1.56 | 0.09 | 0.91 | 0.55 | 1.11 | 0.72 | 0 | 0.04 | 4.56 | 1.78 | 0.82 | 3.50 |
| 4.05 | 0 | 0.33 | 0.14 | 1.23 | 0.19 | 1.06 | 0.56 | 0.88 | 0.95 | 0 | 0.07 | 2.97 | 1.95 | 0.80 | 2.03 |
| 4.15 | 0 | 0.34 | 1.74 | 1.04 | 0.24 | 1.23 | 1.13 | 0.81 | 1.16 | 0 | 0.07 | 1.61 | 1.96 | 0.64 | 1.42 |
| 4.25 | 0 | 0.33 | 1.79 | 0.91 | 0.34 | 1.49 | 1.75 | 0.63 | 1.27 | 0 | 0.03 | 0.84 | 1.88 | 0.57 | 0.97 |
| 4.35 | 0 | 0.40 | 2.79 | 0.78 | 0.48 | 1.73 | 1.67 | 0.58 | 1.50 | 0 | 0.09 | 0.40 | 1.77 | 0.52 | 0.85 |
| 4.45 | 0 | 0.38 | 2.33 | 0.65 | 0.81 | 1.77 | 2.12 | 0.50 | 1.78 | 0 | 0.10 | 0.34 | 1.64 | 0.52 | 0.68 |
| 4.55 | 0 | 0.49 | 3.90 | 0.66 | 0.96 | 1.89 | 1.95 | 0.46 | 2.03 | 0 | 0.15 | 0.29 | 1.58 | 0.52 | 0.62 |
| 4.65 | 0 | 0.52 | 2.77 | 0.52 | 1.23 | 2.08 | 2.61 | 0.42 | 2.16 | 0 | 0.17 | 0.04 | 1.36 | 0.50 | 0.68 |
| 4.75 | 0 | 0.60 | 1.94 | 0.55 | 1.00 | 2.00 | 2.55 | 0.37 | 1.90 | 0 | 0.22 | 0.15 | 1.28 | 0.48 | 0.84 |
| 4.85 | 0 | 0.77 | 1.96 | 0.56 | 1.36 | 1.83 | 2.21 | 0.36 | 1.81 | 0 | 0.23 | 0.04 | 1.12 | 0.53 | 0.87 |
| 4.95 | 0 | 0.85 | 1.22 | 0.73 | 1.12 | 1.81 | 2.14 | 0.36 | 1.75 | 0 | 0.29 | 0.03 | 1.05 | 0.51 | 0.92 |
| 5.05 | 0 | 0.94 | 0.63 | 0.81 | 1.00 | 1.68 | 1.71 | 0.35 | 1.72 | 0 | 0.54 | 0 | 0.95 | 0.59 | 0.91 |
| 5.15 | 0 | 1.04 | 0.43 | 0.88 | 0.74 | 1.65 | 1.72 | 0.35 | 1.64 | 0 | 0.69 | 0.03 | 0.87 | 0.63 | 0.88 |
| 5.25 | 0 | 1.08 | 0 | 0.99 | 0.62 | 1.38 | 1.46 | 0.40 | 1.57 | 0 | 0.69 | 0.09 | 0.80 | 0.65 | 0.97 |
| 5.35 | 0 | 1.11 | 0 | 1.22 | 0.59 | 1.29 | 1.59 | 0.44 | 1.50 | 0 | 0.94 | 0.17 | 0.78 | 0.71 | 0.97 |
| 5.45 | 0 | 1.34 | 0 | 1.12 | 0.44 | 1.17 | 1.42 | 0.46 | 1.18 | 0 | 0.95 | 0.37 | 0.76 | 0.72 | 0.94 |
| 5.55 | 0 | 1.35 | 0 | 1.16 | 0.56 | 0.94 | 1.47 | 0.53 | 1.14 | 0 | 1.07 | 0.19 | 0.80 | 0.81 | 0.84 |
| 5.65 | 0 | 1.60 | 0 | 1.20 | 0.62 | 0.96 | 1.10 | 0.54 | 1.06 | 0 | 1.07 | 0.34 | 0.85 | 0.87 | 0.85 |
| 5.75 | 0 | 1.53 | 0.07 | 1.08 | 0.55 | 0.92 | 1.48 | 0.66 | 0.94 | 0 | 1.16 | 0.28 | 0.91 | 0.86 | 0.84 |
| 5.85 | 0 | 1.59 | 0.07 | 1.00 | 0.65 | 0.87 | 1.28 | 0.73 | 0.91 | 0 | 1.05 | 0.29 | 1.03 | 0.91 | 0.77 |
| 5.95 | 0.07 | 1.69 | 0.07 | 0.95 | 0.45 | 0.79 | 1.12 | 0.81 | 0.89 | 0 | 1.20 | 0.57 | 1.12 | 0.97 | 0.59 |

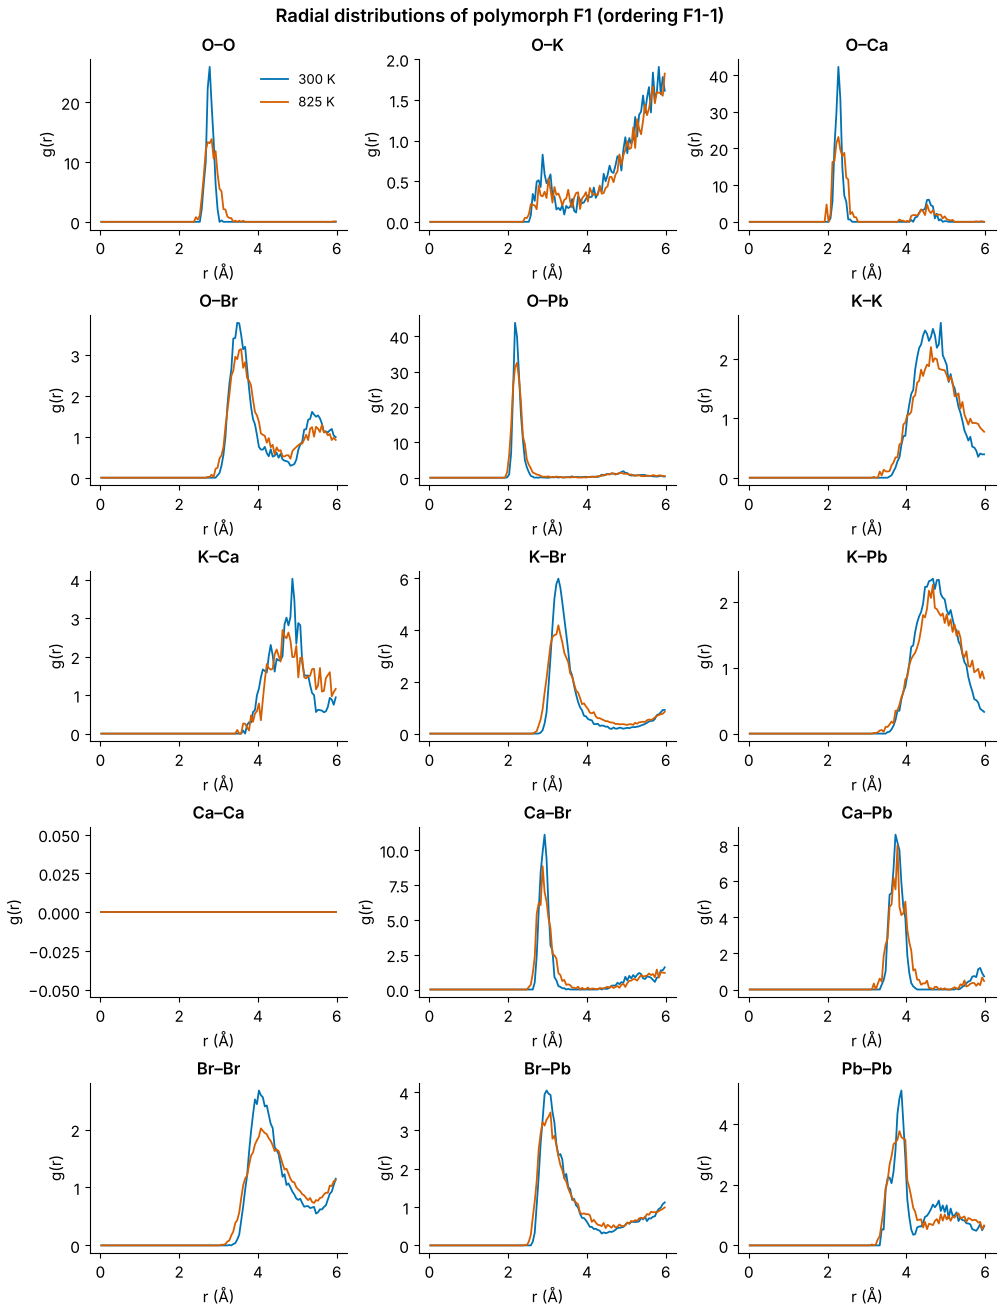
The radial distribution of each pair of elements in polymorph F1 (ordering F1-1), at 300 and 825 K.

The number of neighbours is the integral of 4πr²ρ g(r) out to the minimum after the first peak, on the finer steps. A peak under 0.8 doesn't count, and a pair is left out unless g(r), smoothed, then falls to under 1 and under 0.6 of the peak within the range gathered.

| T (K) | Pair | Peak (Å) | Height | Minimum (Å) | Of the second round the first | Of the first round the second |
| --- | --- | --- | --- | --- | --- | --- |
| 300 | O–O | 2.78 | 25.9 | 3.25 | 1.00 | 1.00 |
| 425 | O–O | 2.83 | 21.8 | 3.30 | 1.00 | 1.00 |
| 550 | O–O | 2.78 | 21.5 | 3.40 | 1.00 | 1.00 |
| 700 | O–O | 2.78 | 17.8 | 3.45 | 1.00 | 1.00 |
| 825 | O–O | 2.83 | 13.9 | 3.80 | 1.00 | 1.00 |
| 300 | O–Ca | 2.27 | 42.2 | 2.75 | 0.25 | 1.00 |
| 425 | O–Ca | 2.33 | 34.2 | 2.80 | 0.25 | 1.00 |
| 550 | O–Ca | 2.27 | 37.1 | 2.85 | 0.25 | 1.00 |
| 700 | O–Ca | 2.23 | 39.0 | 2.95 | 0.25 | 1.00 |
| 825 | O–Ca | 2.27 | 23.1 | 2.90 | 0.25 | 1.00 |
| 300 | O–Br | 3.48 | 3.8 | 4.85 | 6.89 | 0.86 |
| 425 | O–Br | 3.62 | 3.5 | 4.80 | 6.74 | 0.84 |
| 550 | O–Br | 3.53 | 3.5 | 4.55 | 6.25 | 0.78 |
| 700 | O–Br | 3.58 | 3.4 | 4.75 | 6.57 | 0.82 |
| 825 | O–Br | 3.58 | 3.1 | 4.75 | 6.57 | 0.82 |
| 300 | O–Pb | 2.18 | 43.8 | 3.00 | 3.01 | 1.09 |
| 425 | O–Pb | 2.18 | 42.2 | 3.35 | 3.04 | 1.10 |
| 550 | O–Pb | 2.23 | 38.9 | 3.05 | 3.04 | 1.10 |
| 700 | O–Pb | 2.18 | 35.1 | 3.15 | 3.02 | 1.10 |
| 825 | O–Pb | 2.23 | 32.5 | 3.85 | 3.12 | 1.13 |
| 300 | K–Ca | 4.88 | 4.0 | 5.70 | 0.44 | 7.10 |
| 425 | K–Ca | 4.73 | 3.1 | 5.75 | 0.44 | 6.96 |
| 550 | K–Ca | 4.83 | 3.1 | 5.85 | 0.45 | 7.22 |
| 300 | K–Br | 3.28 | 6.0 | 4.75 | 7.60 | 3.80 |
| 425 | K–Br | 3.28 | 5.2 | 4.85 | 7.64 | 3.82 |
| 550 | K–Br | 3.33 | 4.8 | 4.95 | 7.70 | 3.85 |
| 700 | K–Br | 3.23 | 4.3 | 4.95 | 7.62 | 3.81 |
| 825 | K–Br | 3.28 | 4.2 | 5.05 | 7.59 | 3.80 |
| 300 | Ca–Br | 2.93 | 11.1 | 3.70 | 5.00 | 0.16 |
| 425 | Ca–Br | 2.83 | 9.2 | 3.70 | 5.00 | 0.16 |
| 550 | Ca–Br | 2.88 | 8.1 | 4.00 | 5.01 | 0.16 |
| 700 | Ca–Br | 2.83 | 6.8 | 4.20 | 5.01 | 0.16 |
| 825 | Ca–Br | 2.88 | 8.8 | 4.20 | 5.04 | 0.16 |
| 300 | Ca–Pb | 3.73 | 8.6 | 4.40 | 3.00 | 0.27 |
| 425 | Ca–Pb | 3.83 | 7.8 | 4.55 | 3.00 | 0.27 |
| 550 | Ca–Pb | 3.88 | 7.1 | 4.50 | 3.00 | 0.27 |
| 700 | Ca–Pb | 3.68 | 6.9 | 4.95 | 3.00 | 0.27 |
| 825 | Ca–Pb | 3.78 | 8.0 | 5.10 | 3.01 | 0.27 |
| 300 | Br–Br | 4.03 | 2.7 | 5.55 | 10.13 | 10.13 |
| 425 | Br–Br | 4.08 | 2.4 | 5.50 | 9.83 | 9.83 |
| 550 | Br–Br | 4.03 | 2.4 | 5.45 | 9.49 | 9.49 |
| 700 | Br–Br | 4.23 | 2.2 | 5.40 | 9.07 | 9.07 |
| 825 | Br–Br | 4.08 | 2.0 | 5.45 | 8.90 | 8.90 |
| 300 | Br–Pb | 2.98 | 4.0 | 4.50 | 2.11 | 6.15 |
| 425 | Br–Pb | 2.93 | 3.9 | 4.45 | 2.06 | 5.99 |
| 550 | Br–Pb | 2.98 | 3.8 | 4.55 | 2.10 | 6.11 |
| 700 | Br–Pb | 2.98 | 3.6 | 4.65 | 2.12 | 6.16 |
| 825 | Br–Pb | 3.08 | 3.5 | 4.70 | 2.13 | 6.19 |
| 300 | Pb–Pb | 3.88 | 5.1 | 4.25 | 1.87 | 1.87 |
| 425 | Pb–Pb | 3.83 | 4.7 | 4.30 | 1.91 | 1.91 |
| 550 | Pb–Pb | 3.83 | 4.6 | 4.35 | 1.99 | 1.99 |
| 700 | Pb–Pb | 3.78 | 4.1 | 4.45 | 2.00 | 2.00 |
| 825 | Pb–Pb | 3.83 | 3.8 | 4.55 | 2.18 | 2.18 |

#### Vibrational spectra

Each element's spectrum is the power of the Fourier transform of its velocities, in overlapping windows of 4 ps, with the frequencies corrected for the time step. For comparison the 768 harmonic modes of the same box were found at 0 K by finite displacements, up to 16.8 THz, and none is imaginary beyond 0.3i THz. The difference between the two is from expansion and anharmonic motion.

The spectrum of O in 1/THz, smoothed by a Gaussian of σ = 0.15 THz, up to 19.1 THz and without the empty rows:

| THz | Harmonic | 300 K | 425 K | 550 K | 700 K | 825 K |
| --- | --- | --- | --- | --- | --- | --- |
| 0.12 | 0.003 | 0.004 | 0.005 | 0.005 | 0.006 | 0.006 |
| 0.38 | 0.016 | 0.015 | 0.017 | 0.017 | 0.017 | 0.015 |
| 0.62 | 0.030 | 0.026 | 0.028 | 0.028 | 0.026 | 0.023 |
| 0.88 | 0.028 | 0.026 | 0.027 | 0.027 | 0.026 | 0.023 |
| 1.12 | 0.022 | 0.021 | 0.021 | 0.021 | 0.022 | 0.020 |
| 1.38 | 0.019 | 0.017 | 0.017 | 0.018 | 0.019 | 0.017 |
| 1.62 | 0.015 | 0.014 | 0.016 | 0.016 | 0.016 | 0.016 |
| 1.88 | 0.014 | 0.013 | 0.016 | 0.015 | 0.015 | 0.015 |
| 2.12 | 0.015 | 0.012 | 0.015 | 0.014 | 0.014 | 0.013 |
| 2.38 | 0.014 | 0.012 | 0.015 | 0.013 | 0.014 | 0.013 |
| 2.62 | 0.014 | 0.014 | 0.015 | 0.014 | 0.015 | 0.015 |
| 2.88 | 0.014 | 0.016 | 0.016 | 0.017 | 0.017 | 0.018 |
| 3.12 | 0.019 | 0.017 | 0.020 | 0.020 | 0.018 | 0.020 |
| 3.38 | 0.023 | 0.017 | 0.022 | 0.023 | 0.020 | 0.019 |
| 3.62 | 0.020 | 0.018 | 0.022 | 0.024 | 0.021 | 0.017 |
| 3.88 | 0.033 | 0.019 | 0.021 | 0.022 | 0.022 | 0.020 |
| 4.12 | 0.035 | 0.019 | 0.020 | 0.021 | 0.022 | 0.023 |
| 4.38 | 0.015 | 0.020 | 0.019 | 0.023 | 0.023 | 0.025 |
| 4.62 | 0.003 | 0.026 | 0.023 | 0.026 | 0.028 | 0.028 |
| 4.88 | 0.003 | 0.039 | 0.035 | 0.032 | 0.035 | 0.036 |
| 5.12 | 0.003 | 0.075 | 0.054 | 0.049 | 0.056 | 0.050 |
| 5.38 | 0.037 | 0.116 | 0.081 | 0.077 | 0.086 | 0.067 |
| 5.62 | 0.184 | 0.118 | 0.093 | 0.093 | 0.099 | 0.080 |
| 5.88 | 0.188 | 0.091 | 0.079 | 0.077 | 0.089 | 0.083 |
| 6.12 | 0.041 | 0.059 | 0.064 | 0.055 | 0.077 | 0.074 |
| 6.38 | 0.005 | 0.038 | 0.056 | 0.048 | 0.070 | 0.065 |
| 6.62 | 0.009 | 0.032 | 0.046 | 0.045 | 0.063 | 0.062 |
| 6.88 | 0.018 | 0.029 | 0.036 | 0.040 | 0.059 | 0.062 |
| 7.12 | 0.002 | 0.027 | 0.034 | 0.040 | 0.055 | 0.055 |
| 7.38 | 0.000 | 0.034 | 0.038 | 0.047 | 0.051 | 0.050 |
| 7.62 | 0.000 | 0.052 | 0.049 | 0.050 | 0.050 | 0.055 |
| 7.88 | 0.036 | 0.060 | 0.060 | 0.053 | 0.051 | 0.056 |
| 8.12 | 0.196 | 0.052 | 0.061 | 0.055 | 0.055 | 0.058 |
| 8.38 | 0.067 | 0.047 | 0.059 | 0.054 | 0.060 | 0.060 |
| 8.62 | 0.001 | 0.043 | 0.060 | 0.058 | 0.060 | 0.059 |
| 8.88 | 0.000 | 0.055 | 0.065 | 0.066 | 0.058 | 0.059 |
| 9.12 | 0.004 | 0.080 | 0.068 | 0.070 | 0.059 | 0.059 |
| 9.38 | 0.110 | 0.073 | 0.061 | 0.072 | 0.062 | 0.063 |
| 9.62 | 0.186 | 0.051 | 0.056 | 0.068 | 0.063 | 0.069 |
| 9.88 | 0.021 | 0.047 | 0.067 | 0.062 | 0.063 | 0.071 |
| 10.12 | 0.017 | 0.058 | 0.091 | 0.068 | 0.073 | 0.075 |
| 10.38 | 0.181 | 0.072 | 0.089 | 0.077 | 0.081 | 0.083 |
| 10.62 | 0.121 | 0.063 | 0.068 | 0.076 | 0.073 | 0.083 |
| 10.88 | 0.005 | 0.045 | 0.057 | 0.076 | 0.062 | 0.081 |
| 11.12 | 0.000 | 0.054 | 0.060 | 0.087 | 0.062 | 0.083 |
| 11.38 | 0.006 | 0.111 | 0.080 | 0.107 | 0.067 | 0.084 |
| 11.62 | 0.130 | 0.157 | 0.092 | 0.115 | 0.076 | 0.086 |
| 11.88 | 0.198 | 0.129 | 0.089 | 0.105 | 0.088 | 0.088 |
| 12.12 | 0.196 | 0.080 | 0.080 | 0.088 | 0.090 | 0.090 |
| 12.38 | 0.077 | 0.052 | 0.065 | 0.076 | 0.086 | 0.101 |
| 12.62 | 0.002 | 0.036 | 0.055 | 0.077 | 0.088 | 0.112 |
| 12.88 | 0.000 | 0.033 | 0.058 | 0.082 | 0.100 | 0.113 |
| 13.12 | 0.000 | 0.048 | 0.079 | 0.094 | 0.120 | 0.109 |
| 13.38 | 0.000 | 0.083 | 0.125 | 0.108 | 0.131 | 0.101 |
| 13.62 | 0.005 | 0.148 | 0.169 | 0.124 | 0.120 | 0.093 |
| 13.88 | 0.106 | 0.202 | 0.185 | 0.121 | 0.105 | 0.092 |
| 14.12 | 0.288 | 0.178 | 0.152 | 0.096 | 0.094 | 0.083 |
| 14.38 | 0.336 | 0.105 | 0.094 | 0.069 | 0.078 | 0.070 |
| 14.62 | 0.195 | 0.055 | 0.058 | 0.054 | 0.063 | 0.067 |
| 14.88 | 0.021 | 0.037 | 0.045 | 0.059 | 0.058 | 0.070 |
| 15.12 | 0.000 | 0.034 | 0.042 | 0.075 | 0.060 | 0.070 |
| 15.38 | 0.000 | 0.050 | 0.049 | 0.079 | 0.061 | 0.066 |
| 15.62 | 0.000 | 0.088 | 0.065 | 0.082 | 0.065 | 0.062 |
| 15.88 | 0.002 | 0.121 | 0.075 | 0.091 | 0.071 | 0.061 |
| 16.12 | 0.071 | 0.124 | 0.082 | 0.077 | 0.063 | 0.054 |
| 16.38 | 0.225 | 0.101 | 0.081 | 0.056 | 0.047 | 0.041 |
| 16.62 | 0.210 | 0.062 | 0.064 | 0.038 | 0.036 | 0.031 |
| 16.88 | 0.134 | 0.030 | 0.042 | 0.025 | 0.029 | 0.027 |
| 17.12 | 0.007 | 0.016 | 0.024 | 0.019 | 0.022 | 0.021 |
| 17.38 | 0.000 | 0.011 | 0.014 | 0.015 | 0.017 | 0.018 |
| 17.62 | 0.000 | 0.009 | 0.011 | 0.011 | 0.014 | 0.018 |
| 17.88 | 0.000 | 0.008 | 0.010 | 0.011 | 0.012 | 0.014 |
| 18.12 | 0.000 | 0.006 | 0.009 | 0.009 | 0.011 | 0.010 |
| 18.38 | 0.000 | 0.005 | 0.007 | 0.007 | 0.009 | 0.008 |
| 18.62 | 0.000 | 0.004 | 0.006 | 0.006 | 0.007 | 0.007 |
| 18.88 | 0.000 | 0.003 | 0.005 | 0.005 | 0.006 | 0.006 |
| 19.12 | 0.000 | 0.003 | 0.004 | 0.005 | 0.005 | 0.006 |

The spectrum of K in 1/THz, smoothed by a Gaussian of σ = 0.15 THz, up to 19.1 THz and without the empty rows:

| THz | Harmonic | 300 K | 425 K | 550 K | 700 K | 825 K |
| --- | --- | --- | --- | --- | --- | --- |
| 0.12 | 0.005 | 0.007 | 0.009 | 0.011 | 0.013 | 0.027 |
| 0.38 | 0.018 | 0.029 | 0.031 | 0.039 | 0.042 | 0.062 |
| 0.62 | 0.048 | 0.063 | 0.070 | 0.076 | 0.084 | 0.104 |
| 0.88 | 0.079 | 0.096 | 0.109 | 0.108 | 0.122 | 0.140 |
| 1.12 | 0.117 | 0.133 | 0.141 | 0.143 | 0.165 | 0.176 |
| 1.38 | 0.144 | 0.171 | 0.178 | 0.186 | 0.211 | 0.210 |
| 1.62 | 0.168 | 0.202 | 0.214 | 0.223 | 0.245 | 0.240 |
| 1.88 | 0.201 | 0.230 | 0.233 | 0.241 | 0.255 | 0.257 |
| 2.12 | 0.223 | 0.237 | 0.239 | 0.242 | 0.252 | 0.259 |
| 2.38 | 0.218 | 0.226 | 0.243 | 0.243 | 0.259 | 0.255 |
| 2.62 | 0.212 | 0.238 | 0.262 | 0.258 | 0.270 | 0.252 |
| 2.88 | 0.221 | 0.272 | 0.294 | 0.278 | 0.273 | 0.251 |
| 3.12 | 0.271 | 0.308 | 0.305 | 0.288 | 0.271 | 0.248 |
| 3.38 | 0.351 | 0.320 | 0.297 | 0.285 | 0.265 | 0.245 |
| 3.62 | 0.411 | 0.302 | 0.275 | 0.272 | 0.252 | 0.230 |
| 3.88 | 0.374 | 0.275 | 0.247 | 0.247 | 0.228 | 0.204 |
| 4.12 | 0.267 | 0.245 | 0.218 | 0.217 | 0.193 | 0.174 |
| 4.38 | 0.228 | 0.201 | 0.179 | 0.175 | 0.149 | 0.144 |
| 4.62 | 0.202 | 0.144 | 0.130 | 0.126 | 0.108 | 0.113 |
| 4.88 | 0.163 | 0.094 | 0.089 | 0.085 | 0.077 | 0.085 |
| 5.12 | 0.057 | 0.059 | 0.060 | 0.059 | 0.056 | 0.065 |
| 5.38 | 0.006 | 0.038 | 0.040 | 0.043 | 0.043 | 0.050 |
| 5.62 | 0.004 | 0.025 | 0.028 | 0.032 | 0.033 | 0.038 |
| 5.88 | 0.003 | 0.018 | 0.022 | 0.025 | 0.025 | 0.030 |
| 6.12 | 0.001 | 0.014 | 0.018 | 0.019 | 0.020 | 0.024 |
| 6.38 | 0.001 | 0.011 | 0.014 | 0.015 | 0.016 | 0.019 |
| 6.62 | 0.000 | 0.008 | 0.011 | 0.011 | 0.013 | 0.015 |
| 6.88 | 0.001 | 0.006 | 0.008 | 0.009 | 0.010 | 0.012 |
| 7.12 | 0.000 | 0.005 | 0.006 | 0.007 | 0.008 | 0.010 |
| 7.38 | 0.000 | 0.003 | 0.005 | 0.006 | 0.006 | 0.008 |
| 7.62 | 0.000 | 0.003 | 0.004 | 0.004 | 0.005 | 0.007 |
| 7.88 | 0.000 | 0.002 | 0.003 | 0.004 | 0.004 | 0.006 |
| 8.12 | 0.000 | 0.002 | 0.002 | 0.003 | 0.003 | 0.005 |
| 8.38 | 0.000 | 0.001 | 0.002 | 0.002 | 0.003 | 0.004 |
| 8.62 | 0.000 | 0.001 | 0.001 | 0.002 | 0.002 | 0.003 |
| 8.88 | 0.000 | 0.001 | 0.001 | 0.001 | 0.002 | 0.002 |
| 9.12 | 0.000 | 0.001 | 0.001 | 0.001 | 0.001 | 0.002 |
| 9.38 | 0.000 | 0.000 | 0.001 | 0.001 | 0.001 | 0.002 |
| 9.62 | 0.000 | 0.000 | 0.001 | 0.001 | 0.001 | 0.001 |
| 9.88 | 0.000 | 0.000 | 0.000 | 0.001 | 0.001 | 0.001 |
| 10.12 | 0.000 | 0.000 | 0.000 | 0.000 | 0.001 | 0.001 |
| 10.38 | 0.000 | 0.000 | 0.000 | 0.000 | 0.001 | 0.001 |
| 10.62 | 0.000 | 0.000 | 0.000 | 0.000 | 0.000 | 0.001 |
| 10.88 | 0.000 | 0.000 | 0.000 | 0.000 | 0.000 | 0.001 |
| 11.12 | 0.000 | 0.000 | 0.000 | 0.000 | 0.000 | 0.001 |

The spectrum of Ca in 1/THz, smoothed by a Gaussian of σ = 0.15 THz, up to 19.1 THz and without the empty rows:

| THz | Harmonic | 300 K | 425 K | 550 K | 700 K | 825 K |
| --- | --- | --- | --- | --- | --- | --- |
| 0.12 | 0.004 | 0.004 | 0.005 | 0.008 | 0.008 | 0.010 |
| 0.38 | 0.009 | 0.017 | 0.019 | 0.026 | 0.025 | 0.025 |
| 0.62 | 0.026 | 0.034 | 0.037 | 0.043 | 0.044 | 0.040 |
| 0.88 | 0.040 | 0.042 | 0.045 | 0.048 | 0.052 | 0.044 |
| 1.12 | 0.044 | 0.043 | 0.043 | 0.050 | 0.051 | 0.043 |
| 1.38 | 0.045 | 0.042 | 0.042 | 0.051 | 0.049 | 0.046 |
| 1.62 | 0.040 | 0.044 | 0.051 | 0.050 | 0.060 | 0.054 |
| 1.88 | 0.053 | 0.056 | 0.067 | 0.060 | 0.076 | 0.068 |
| 2.12 | 0.070 | 0.071 | 0.075 | 0.076 | 0.089 | 0.093 |
| 2.38 | 0.081 | 0.076 | 0.071 | 0.081 | 0.089 | 0.108 |
| 2.62 | 0.082 | 0.071 | 0.065 | 0.073 | 0.076 | 0.093 |
| 2.88 | 0.061 | 0.057 | 0.056 | 0.057 | 0.066 | 0.066 |
| 3.12 | 0.035 | 0.040 | 0.043 | 0.043 | 0.055 | 0.048 |
| 3.38 | 0.022 | 0.030 | 0.034 | 0.040 | 0.045 | 0.047 |
| 3.62 | 0.018 | 0.030 | 0.031 | 0.041 | 0.047 | 0.059 |
| 3.88 | 0.020 | 0.035 | 0.031 | 0.040 | 0.052 | 0.073 |
| 4.12 | 0.017 | 0.037 | 0.033 | 0.045 | 0.063 | 0.082 |
| 4.38 | 0.014 | 0.039 | 0.042 | 0.056 | 0.083 | 0.095 |
| 4.62 | 0.015 | 0.051 | 0.065 | 0.071 | 0.117 | 0.106 |
| 4.88 | 0.031 | 0.073 | 0.105 | 0.108 | 0.163 | 0.130 |
| 5.12 | 0.034 | 0.121 | 0.176 | 0.177 | 0.248 | 0.198 |
| 5.38 | 0.065 | 0.235 | 0.269 | 0.315 | 0.341 | 0.251 |
| 5.62 | 0.521 | 0.356 | 0.337 | 0.422 | 0.355 | 0.269 |
| 5.88 | 0.490 | 0.471 | 0.351 | 0.425 | 0.315 | 0.278 |
| 6.12 | 0.645 | 0.472 | 0.392 | 0.388 | 0.288 | 0.304 |
| 6.38 | 0.321 | 0.383 | 0.491 | 0.325 | 0.258 | 0.301 |
| 6.62 | 0.325 | 0.360 | 0.403 | 0.229 | 0.204 | 0.218 |
| 6.88 | 0.614 | 0.243 | 0.185 | 0.127 | 0.139 | 0.145 |
| 7.12 | 0.076 | 0.087 | 0.076 | 0.069 | 0.083 | 0.112 |
| 7.38 | 0.001 | 0.035 | 0.045 | 0.045 | 0.056 | 0.091 |
| 7.62 | 0.000 | 0.024 | 0.033 | 0.034 | 0.051 | 0.069 |
| 7.88 | 0.000 | 0.019 | 0.028 | 0.029 | 0.048 | 0.048 |
| 8.12 | 0.000 | 0.018 | 0.027 | 0.027 | 0.039 | 0.039 |
| 8.38 | 0.000 | 0.016 | 0.023 | 0.025 | 0.028 | 0.033 |
| 8.62 | 0.000 | 0.015 | 0.017 | 0.021 | 0.021 | 0.026 |
| 8.88 | 0.000 | 0.014 | 0.013 | 0.018 | 0.018 | 0.023 |
| 9.12 | 0.000 | 0.013 | 0.011 | 0.016 | 0.018 | 0.022 |
| 9.38 | 0.005 | 0.011 | 0.011 | 0.014 | 0.016 | 0.019 |
| 9.62 | 0.009 | 0.008 | 0.011 | 0.012 | 0.014 | 0.017 |
| 9.88 | 0.001 | 0.007 | 0.009 | 0.011 | 0.013 | 0.018 |
| 10.12 | 0.000 | 0.005 | 0.007 | 0.009 | 0.012 | 0.020 |
| 10.38 | 0.000 | 0.005 | 0.006 | 0.010 | 0.012 | 0.017 |
| 10.62 | 0.000 | 0.005 | 0.006 | 0.013 | 0.012 | 0.014 |
| 10.88 | 0.000 | 0.006 | 0.007 | 0.017 | 0.011 | 0.013 |
| 11.12 | 0.000 | 0.012 | 0.012 | 0.022 | 0.010 | 0.015 |
| 11.38 | 0.000 | 0.032 | 0.018 | 0.028 | 0.010 | 0.014 |
| 11.62 | 0.009 | 0.047 | 0.019 | 0.028 | 0.010 | 0.013 |
| 11.88 | 0.026 | 0.033 | 0.014 | 0.018 | 0.009 | 0.010 |
| 12.12 | 0.083 | 0.015 | 0.009 | 0.010 | 0.008 | 0.008 |
| 12.38 | 0.035 | 0.007 | 0.006 | 0.006 | 0.006 | 0.007 |
| 12.62 | 0.001 | 0.004 | 0.003 | 0.004 | 0.004 | 0.006 |
| 12.88 | 0.000 | 0.003 | 0.002 | 0.003 | 0.004 | 0.005 |
| 13.12 | 0.000 | 0.002 | 0.002 | 0.003 | 0.003 | 0.004 |
| 13.38 | 0.000 | 0.002 | 0.002 | 0.003 | 0.003 | 0.004 |
| 13.62 | 0.000 | 0.002 | 0.002 | 0.003 | 0.002 | 0.003 |
| 13.88 | 0.000 | 0.002 | 0.002 | 0.003 | 0.002 | 0.003 |
| 14.12 | 0.000 | 0.002 | 0.001 | 0.002 | 0.001 | 0.003 |
| 14.38 | 0.001 | 0.001 | 0.001 | 0.001 | 0.001 | 0.002 |
| 14.62 | 0.001 | 0.001 | 0.001 | 0.001 | 0.001 | 0.002 |
| 14.88 | 0.000 | 0.001 | 0.001 | 0.001 | 0.001 | 0.002 |
| 15.12 | 0.000 | 0.001 | 0.000 | 0.001 | 0.001 | 0.001 |
| 15.38 | 0.000 | 0.001 | 0.001 | 0.001 | 0.001 | 0.001 |
| 15.62 | 0.000 | 0.001 | 0.001 | 0.001 | 0.001 | 0.001 |
| 15.88 | 0.000 | 0.001 | 0.001 | 0.001 | 0.001 | 0.001 |
| 16.12 | 0.001 | 0.001 | 0.000 | 0.001 | 0.001 | 0.001 |
| 16.38 | 0.002 | 0.000 | 0.000 | 0.000 | 0.000 | 0.001 |
| 17.38 | 0.000 | 0.000 | 0.000 | 0.000 | 0.000 | 0.001 |

The spectrum of Br in 1/THz, smoothed by a Gaussian of σ = 0.15 THz, up to 19.1 THz and without the empty rows:

| THz | Harmonic | 300 K | 425 K | 550 K | 700 K | 825 K |
| --- | --- | --- | --- | --- | --- | --- |
| 0.12 | 0.011 | 0.016 | 0.021 | 0.027 | 0.031 | 0.058 |
| 0.38 | 0.049 | 0.068 | 0.075 | 0.095 | 0.098 | 0.128 |
| 0.62 | 0.122 | 0.144 | 0.149 | 0.176 | 0.185 | 0.204 |
| 0.88 | 0.169 | 0.208 | 0.213 | 0.227 | 0.249 | 0.261 |
| 1.12 | 0.229 | 0.261 | 0.267 | 0.274 | 0.295 | 0.303 |
| 1.38 | 0.282 | 0.308 | 0.321 | 0.330 | 0.336 | 0.334 |
| 1.62 | 0.326 | 0.347 | 0.365 | 0.362 | 0.359 | 0.349 |
| 1.88 | 0.362 | 0.376 | 0.377 | 0.355 | 0.358 | 0.341 |
| 2.12 | 0.367 | 0.369 | 0.356 | 0.334 | 0.341 | 0.316 |
| 2.38 | 0.348 | 0.323 | 0.319 | 0.307 | 0.306 | 0.281 |
| 2.62 | 0.304 | 0.276 | 0.276 | 0.273 | 0.260 | 0.239 |
| 2.88 | 0.257 | 0.244 | 0.237 | 0.239 | 0.217 | 0.202 |
| 3.12 | 0.247 | 0.221 | 0.208 | 0.204 | 0.184 | 0.174 |
| 3.38 | 0.240 | 0.195 | 0.180 | 0.168 | 0.154 | 0.150 |
| 3.62 | 0.190 | 0.159 | 0.145 | 0.137 | 0.127 | 0.127 |
| 3.88 | 0.142 | 0.119 | 0.114 | 0.112 | 0.105 | 0.106 |
| 4.12 | 0.101 | 0.091 | 0.091 | 0.090 | 0.087 | 0.088 |
| 4.38 | 0.070 | 0.071 | 0.073 | 0.071 | 0.070 | 0.072 |
| 4.62 | 0.052 | 0.057 | 0.057 | 0.055 | 0.056 | 0.058 |
| 4.88 | 0.056 | 0.044 | 0.042 | 0.040 | 0.042 | 0.043 |
| 5.12 | 0.036 | 0.028 | 0.027 | 0.027 | 0.030 | 0.032 |
| 5.38 | 0.006 | 0.017 | 0.017 | 0.019 | 0.021 | 0.023 |
| 5.62 | 0.007 | 0.012 | 0.013 | 0.015 | 0.016 | 0.017 |
| 5.88 | 0.006 | 0.010 | 0.010 | 0.011 | 0.012 | 0.013 |
| 6.12 | 0.004 | 0.007 | 0.008 | 0.008 | 0.009 | 0.011 |
| 6.38 | 0.002 | 0.005 | 0.007 | 0.006 | 0.007 | 0.009 |
| 6.62 | 0.001 | 0.004 | 0.005 | 0.005 | 0.006 | 0.007 |
| 6.88 | 0.002 | 0.003 | 0.003 | 0.004 | 0.005 | 0.005 |
| 7.12 | 0.000 | 0.002 | 0.002 | 0.003 | 0.004 | 0.004 |
| 7.38 | 0.000 | 0.001 | 0.002 | 0.002 | 0.003 | 0.004 |
| 7.62 | 0.000 | 0.001 | 0.002 | 0.002 | 0.002 | 0.003 |
| 7.88 | 0.000 | 0.001 | 0.001 | 0.002 | 0.002 | 0.003 |
| 8.12 | 0.000 | 0.001 | 0.001 | 0.001 | 0.002 | 0.002 |
| 8.38 | 0.000 | 0.001 | 0.001 | 0.001 | 0.001 | 0.002 |
| 8.62 | 0.000 | 0.001 | 0.001 | 0.001 | 0.001 | 0.001 |
| 8.88 | 0.000 | 0.000 | 0.001 | 0.001 | 0.001 | 0.001 |
| 9.12 | 0.000 | 0.000 | 0.001 | 0.001 | 0.001 | 0.001 |
| 9.38 | 0.000 | 0.000 | 0.000 | 0.001 | 0.001 | 0.001 |
| 9.62 | 0.000 | 0.000 | 0.000 | 0.000 | 0.001 | 0.001 |
| 9.88 | 0.000 | 0.000 | 0.000 | 0.000 | 0.000 | 0.001 |
| 10.12 | 0.000 | 0.000 | 0.000 | 0.000 | 0.000 | 0.001 |

The spectrum of Pb in 1/THz, smoothed by a Gaussian of σ = 0.15 THz, up to 19.1 THz and without the empty rows:

| THz | Harmonic | 300 K | 425 K | 550 K | 700 K | 825 K |
| --- | --- | --- | --- | --- | --- | --- |
| 0.12 | 0.027 | 0.036 | 0.045 | 0.059 | 0.066 | 0.096 |
| 0.38 | 0.110 | 0.159 | 0.168 | 0.211 | 0.218 | 0.240 |
| 0.62 | 0.288 | 0.323 | 0.323 | 0.376 | 0.374 | 0.375 |
| 0.88 | 0.382 | 0.396 | 0.396 | 0.416 | 0.408 | 0.410 |
| 1.12 | 0.398 | 0.397 | 0.391 | 0.384 | 0.379 | 0.375 |
| 1.38 | 0.394 | 0.368 | 0.351 | 0.350 | 0.342 | 0.332 |
| 1.62 | 0.323 | 0.328 | 0.318 | 0.323 | 0.309 | 0.306 |
| 1.88 | 0.313 | 0.307 | 0.302 | 0.297 | 0.290 | 0.280 |
| 2.12 | 0.297 | 0.270 | 0.272 | 0.254 | 0.248 | 0.234 |
| 2.38 | 0.240 | 0.211 | 0.218 | 0.200 | 0.196 | 0.184 |
| 2.62 | 0.183 | 0.170 | 0.169 | 0.159 | 0.162 | 0.157 |
| 2.88 | 0.137 | 0.154 | 0.152 | 0.141 | 0.144 | 0.150 |
| 3.12 | 0.140 | 0.143 | 0.153 | 0.136 | 0.132 | 0.141 |
| 3.38 | 0.140 | 0.124 | 0.139 | 0.123 | 0.119 | 0.123 |
| 3.62 | 0.103 | 0.102 | 0.112 | 0.111 | 0.112 | 0.112 |
| 3.88 | 0.098 | 0.096 | 0.106 | 0.108 | 0.114 | 0.105 |
| 4.12 | 0.120 | 0.102 | 0.100 | 0.090 | 0.098 | 0.082 |
| 4.38 | 0.097 | 0.083 | 0.072 | 0.059 | 0.065 | 0.056 |
| 4.62 | 0.035 | 0.050 | 0.046 | 0.038 | 0.042 | 0.039 |
| 4.88 | 0.025 | 0.033 | 0.030 | 0.027 | 0.029 | 0.028 |
| 5.12 | 0.017 | 0.024 | 0.019 | 0.018 | 0.021 | 0.020 |
| 5.38 | 0.007 | 0.017 | 0.013 | 0.014 | 0.015 | 0.016 |
| 5.62 | 0.024 | 0.013 | 0.010 | 0.011 | 0.011 | 0.013 |
| 5.88 | 0.026 | 0.010 | 0.008 | 0.009 | 0.009 | 0.010 |
| 6.12 | 0.006 | 0.008 | 0.008 | 0.008 | 0.008 | 0.009 |
| 6.38 | 0.001 | 0.006 | 0.007 | 0.006 | 0.007 | 0.007 |
| 6.62 | 0.002 | 0.006 | 0.006 | 0.005 | 0.006 | 0.006 |
| 6.88 | 0.005 | 0.004 | 0.004 | 0.004 | 0.005 | 0.005 |
| 7.12 | 0.001 | 0.003 | 0.003 | 0.003 | 0.004 | 0.005 |
| 7.38 | 0.000 | 0.002 | 0.002 | 0.003 | 0.003 | 0.004 |
| 7.62 | 0.000 | 0.003 | 0.002 | 0.002 | 0.003 | 0.003 |
| 7.88 | 0.001 | 0.002 | 0.002 | 0.002 | 0.002 | 0.003 |
| 8.12 | 0.007 | 0.002 | 0.002 | 0.002 | 0.002 | 0.002 |
| 8.38 | 0.002 | 0.002 | 0.002 | 0.002 | 0.002 | 0.002 |
| 8.62 | 0.000 | 0.001 | 0.001 | 0.001 | 0.002 | 0.002 |
| 8.88 | 0.000 | 0.001 | 0.001 | 0.001 | 0.001 | 0.002 |
| 9.12 | 0.000 | 0.001 | 0.001 | 0.001 | 0.001 | 0.001 |
| 9.38 | 0.001 | 0.001 | 0.001 | 0.001 | 0.001 | 0.001 |
| 9.62 | 0.001 | 0.001 | 0.001 | 0.001 | 0.001 | 0.001 |
| 9.88 | 0.000 | 0.001 | 0.001 | 0.001 | 0.001 | 0.001 |
| 10.12 | 0.000 | 0.001 | 0.001 | 0.001 | 0.001 | 0.001 |
| 10.38 | 0.002 | 0.001 | 0.001 | 0.001 | 0.001 | 0.001 |
| 10.62 | 0.001 | 0.001 | 0.001 | 0.001 | 0.001 | 0.001 |
| 10.88 | 0.000 | 0.001 | 0.001 | 0.001 | 0.001 | 0.001 |
| 11.12 | 0.000 | 0.001 | 0.001 | 0.001 | 0.001 | 0.001 |
| 11.38 | 0.000 | 0.001 | 0.001 | 0.001 | 0.001 | 0.001 |
| 11.62 | 0.001 | 0.001 | 0.001 | 0.001 | 0.001 | 0.001 |
| 11.88 | 0.002 | 0.001 | 0.001 | 0.001 | 0.001 | 0.001 |
| 12.12 | 0.001 | 0.001 | 0.001 | 0.001 | 0.001 | 0.001 |
| 12.38 | 0.000 | 0.001 | 0.001 | 0.001 | 0.001 | 0.002 |
| 12.62 | 0.000 | 0.000 | 0.001 | 0.001 | 0.001 | 0.002 |
| 12.88 | 0.000 | 0.000 | 0.001 | 0.001 | 0.001 | 0.002 |
| 13.12 | 0.000 | 0.001 | 0.001 | 0.001 | 0.002 | 0.002 |
| 13.38 | 0.000 | 0.001 | 0.002 | 0.002 | 0.002 | 0.002 |
| 13.62 | 0.000 | 0.002 | 0.002 | 0.002 | 0.002 | 0.001 |
| 13.88 | 0.002 | 0.003 | 0.003 | 0.002 | 0.002 | 0.001 |
| 14.12 | 0.004 | 0.003 | 0.002 | 0.001 | 0.001 | 0.001 |
| 14.38 | 0.005 | 0.002 | 0.001 | 0.001 | 0.001 | 0.001 |
| 14.62 | 0.003 | 0.001 | 0.001 | 0.001 | 0.001 | 0.001 |
| 14.88 | 0.000 | 0.001 | 0.001 | 0.001 | 0.001 | 0.001 |
| 15.12 | 0.000 | 0.000 | 0.000 | 0.001 | 0.001 | 0.001 |
| 15.38 | 0.000 | 0.001 | 0.000 | 0.001 | 0.001 | 0.001 |
| 15.62 | 0.000 | 0.001 | 0.001 | 0.001 | 0.001 | 0.001 |
| 15.88 | 0.000 | 0.001 | 0.001 | 0.001 | 0.001 | 0.001 |
| 16.12 | 0.001 | 0.001 | 0.001 | 0.001 | 0.001 | 0.001 |
| 16.38 | 0.002 | 0.001 | 0.001 | 0.001 | 0.000 | 0.000 |
| 16.62 | 0.002 | 0.001 | 0.001 | 0.000 | 0.000 | 0.000 |
| 16.88 | 0.001 | 0.000 | 0.000 | 0.000 | 0.000 | 0.000 |

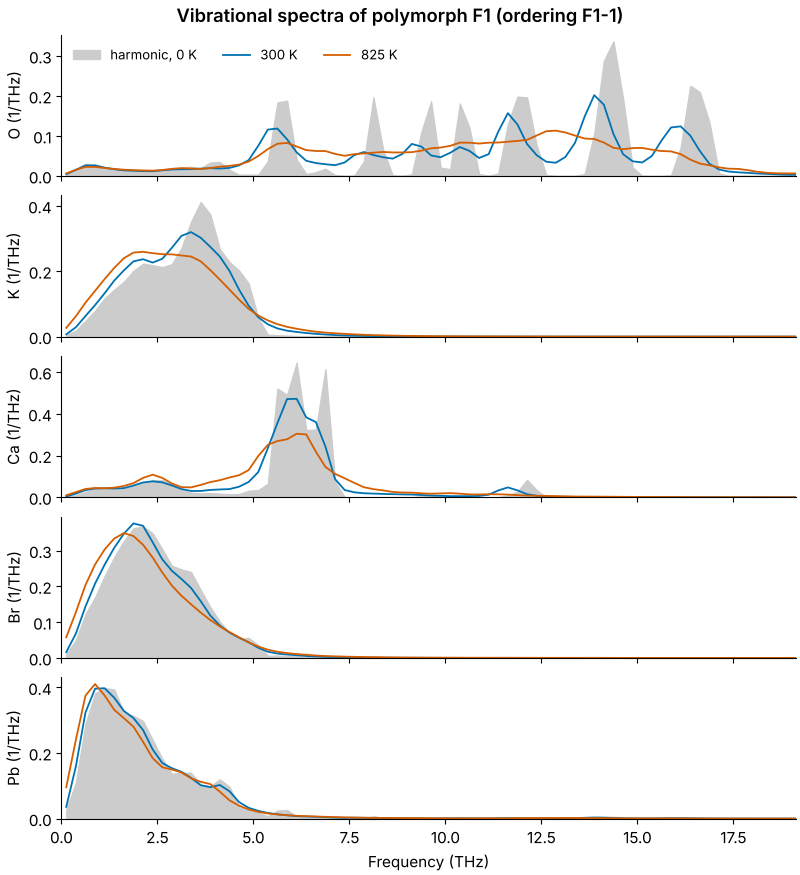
Each element's vibrational spectrum in polymorph F1 (ordering F1-1), from its velocities at 300 and 825 K, over the harmonic spectrum of the same box at 0 K (grey). Each curve has an area of 1.

Each element's mean frequency is the first moment of its spectrum before smoothing, from 0.2 THz to a quarter above the highest harmonic mode. Broad tails count in it, so it can rise while the peaks fall. The table has it in THz, with the error from the scatter between parts of the run, and its change from the harmonic one.

| Element | Harmonic | 300 K | 425 K | 550 K | 700 K | 825 K |
| --- | --- | --- | --- | --- | --- | --- |
| O | 11.06 | 10.78 ± 0.19 (−2.5%) | 10.71 ± 0.13 (−3.2%) | 10.63 ± 0.08 (−3.9%) | 10.44 ± 0.15 (−5.6%) | 10.51 ± 0.02 (−5.0%) |
| K | 3.12 | 3.04 ± 0.03 (−2.6%) | 2.99 ± 0.02 (−3.9%) | 2.99 ± 0.01 (−4.1%) | 2.91 ± 0.02 (−6.6%) | 2.90 ± 0.02 (−6.9%) |
| Ca | 5.77 | 5.72 ± 0.05 (−0.9%) | 5.59 ± 0.06 (−3.1%) | 5.55 ± 0.07 (−3.8%) | 5.34 ± 0.09 (−7.5%) | 5.51 ± 0.10 (−4.7%) |
| Br | 2.42 | 2.35 ± 0.02 (−2.7%) | 2.33 ± 0.01 (−3.7%) | 2.30 ± 0.01 (−4.9%) | 2.27 ± 0.02 (−6.1%) | 2.26 ± 0.02 (−6.8%) |
| Pb | 2.16 | 2.13 ± 0.01 (−1.3%) | 2.11 ± 0.04 (−2.0%) | 2.03 ± 0.02 (−5.8%) | 2.06 ± 0.01 (−4.5%) | 2.04 ± 0.01 (−5.3%) |

### Ordering F1-40

#### The box

Relaxed again in the learned potential, the cell has 64 atoms, with a = 11.607, b = 11.831 and c = 17.261 Å, α = 98.4°, β = 102.1° and γ = 115.7°. Its volume is 31.439 Å³ per atom, 0.7% less than in r²SCAN+rVV10. This is the smallest cell with its shortest edges, and all directions below refer to it.

| Atom | Element | x | y | z |
| --- | --- | --- | --- | --- |
| 1 | O | 0.5285 | 0.5922 | 0.9803 |
| 2 | O | 0.4289 | 0.4108 | 0.5671 |
| 3 | Pb | 0.4472 | 0.3222 | 0.1685 |
| 4 | Pb | 0.5350 | 0.4009 | 0.9759 |
| 5 | Pb | 0.7031 | 0.7624 | 0.4701 |
| 6 | Pb | 0.4492 | 0.6091 | 0.0878 |
| 7 | Pb | 0.3385 | 0.9696 | 0.3137 |
| 8 | K | 0.6273 | 0.0868 | 0.6205 |
| 9 | K | 0.3214 | 0.5565 | 0.8459 |
| 10 | K | 0.8795 | 0.7273 | 0.7181 |
| 11 | Pb | 0.0232 | 0.1342 | 0.1802 |
| 12 | K | 0.8636 | 0.4664 | 0.3504 |
| 13 | K | 0.7192 | 0.9891 | 0.3365 |
| 14 | K | 0.1640 | 0.8172 | 0.9959 |
| 15 | K | 0.1350 | 0.2338 | 0.9698 |
| 16 | K | 0.9977 | 0.4695 | 0.6133 |
| 17 | Br | 0.7575 | 0.8941 | 0.6513 |
| 18 | Br | 0.1174 | 0.6788 | 0.3000 |
| 19 | Br | 0.9280 | 0.2410 | 0.2908 |
| 20 | Br | 0.3729 | 0.1115 | 0.0177 |
| 21 | Br | 0.4085 | 0.8461 | 0.1952 |
| 22 | Br | 0.1714 | 0.5362 | 0.9850 |
| 23 | Br | 0.8719 | 0.1512 | 0.5361 |
| 24 | Br | 0.1310 | 0.9603 | 0.6624 |
| 25 | Br | 0.4926 | 0.8706 | 0.9301 |
| 26 | Br | 0.6047 | 0.6029 | 0.2882 |
| 27 | Br | 0.7217 | 0.4026 | 0.1558 |
| 28 | Br | 0.2824 | 0.2518 | 0.8353 |
| 29 | Br | 0.5882 | 0.1935 | 0.3170 |
| 30 | Br | 0.5871 | 0.1937 | 0.8203 |
| 31 | Br | 0.2148 | 0.3887 | 0.1645 |
| 32 | Br | 0.8643 | 0.6247 | 0.5175 |
| 33 | O | 0.5345 | 0.5945 | 0.4835 |
| 34 | O | 0.4276 | 0.4110 | 0.0669 |
| 35 | Pb | 0.4466 | 0.3197 | 0.6676 |
| 36 | Pb | 0.5387 | 0.4022 | 0.4769 |
| 37 | Pb | 0.6969 | 0.7594 | 0.9665 |
| 38 | Pb | 0.4504 | 0.6086 | 0.5885 |
| 39 | Pb | 0.3370 | 0.9728 | 0.8123 |
| 40 | K | 0.6204 | 0.0842 | 0.1211 |
| 41 | K | 0.3267 | 0.5599 | 0.3481 |
| 42 | K | 0.8807 | 0.7290 | 0.2174 |
| 43 | Ca | 0.0251 | 0.1326 | 0.6858 |
| 44 | K | 0.8665 | 0.4627 | 0.8510 |
| 45 | K | 0.7161 | 0.9886 | 0.8337 |
| 46 | K | 0.1672 | 0.8173 | 0.4999 |
| 47 | K | 0.1399 | 0.2299 | 0.4694 |
| 48 | K | 0.0006 | 0.4817 | 0.1150 |
| 49 | Br | 0.7466 | 0.8875 | 0.1477 |
| 50 | Br | 0.1162 | 0.6782 | 0.7960 |
| 51 | Br | 0.9292 | 0.2397 | 0.7927 |
| 52 | Br | 0.9667 | 0.9229 | 0.8937 |
| 53 | Br | 0.9688 | 0.9206 | 0.3919 |
| 54 | Br | 0.1723 | 0.5307 | 0.4853 |
| 55 | Br | 0.8637 | 0.1624 | 0.0340 |
| 56 | Br | 0.1401 | 0.9448 | 0.1671 |
| 57 | Br | 0.4995 | 0.8680 | 0.4365 |
| 58 | Br | 0.6016 | 0.6043 | 0.7865 |
| 59 | Br | 0.7235 | 0.4026 | 0.6574 |
| 60 | Br | 0.2904 | 0.2582 | 0.3349 |
| 61 | Br | 0.4004 | 0.8527 | 0.6877 |
| 62 | Br | 0.3759 | 0.1117 | 0.5179 |
| 63 | Br | 0.2121 | 0.3759 | 0.6644 |
| 64 | Br | 0.8587 | 0.6256 | 0.0140 |

It was repeated 2×2×1 times, which gives 256 atoms and a box 16.3 Å wide at its narrowest. The time step was 2 fs, set by the lightest atom.

#### Heating until it flows

Three independent runs began at 100 K and were heated at 20 K/ps at zero pressure, with the cell free to change size and shape. The first run's table has every element. Each row is a mean over 2 ps. An element's order is the projection of its 20 strongest Bragg amplitudes on those of the crystal at rest, Re Σ F(hkl) F₀(hkl)* / Σ |F₀(hkl)|². Vibration lowers it gently, and melting takes it to 0. Its move is the mean squared shift, in Å², of its atoms' mean positions since two rows before. The order counts as lost from where its mean over the atoms stays under 0.25, which sliding layers or turning groups can bring about too. The box flows from where every element's move stays over 1.5 Å².

| T (K) | Enthalpy (meV/atom) | V (Å³/atom) | O order | Pb order | K order | Br order | Ca order | Mean order | O move | Pb move | K move | Br move | Ca move |
| --- | --- | --- | --- | --- | --- | --- | --- | --- | --- | --- | --- | --- | --- |
| 120 | 0.0 | 31.806 | 0.99 | 0.99 | 0.97 | 0.96 | 1.00 | 0.97 | 0.00 | 0.00 | 0.00 | 0.00 | 0.00 |
| 160 | 10.2 | 31.680 | 0.99 | 0.98 | 0.95 | 0.94 | 1.00 | 0.95 | 0.00 | 0.01 | 0.01 | 0.01 | 0.00 |
| 200 | 21.2 | 32.015 | 0.98 | 0.97 | 0.94 | 0.93 | 1.00 | 0.94 | 0.00 | 0.01 | 0.01 | 0.01 | 0.00 |
| 240 | 31.7 | 32.219 | 0.98 | 0.97 | 0.92 | 0.91 | 0.99 | 0.93 | 0.00 | 0.01 | 0.01 | 0.01 | 0.03 |
| 280 | 44.5 | 32.456 | 0.97 | 0.95 | 0.90 | 0.88 | 0.99 | 0.90 | 0.01 | 0.01 | 0.02 | 0.03 | 0.04 |
| 320 | 56.0 | 32.960 | 0.97 | 0.94 | 0.88 | 0.85 | 0.98 | 0.88 | 0.01 | 0.01 | 0.02 | 0.03 | 0.03 |
| 360 | 65.4 | 33.048 | 0.97 | 0.93 | 0.84 | 0.81 | 0.94 | 0.85 | 0.01 | 0.02 | 0.04 | 0.09 | 0.23 |
| 400 | 76.3 | 33.169 | 0.96 | 0.93 | 0.82 | 0.80 | 0.93 | 0.84 | 0.02 | 0.03 | 0.05 | 0.09 | 0.19 |
| 440 | 83.1 | 33.042 | 0.96 | 0.93 | 0.80 | 0.79 | 0.93 | 0.83 | 0.03 | 0.03 | 0.05 | 0.06 | 0.09 |
| 480 | 94.0 | 33.226 | 0.96 | 0.93 | 0.80 | 0.77 | 0.93 | 0.82 | 0.02 | 0.05 | 0.05 | 0.10 | 0.04 |
| 520 | 112.5 | 33.789 | 0.94 | 0.90 | 0.76 | 0.74 | 0.94 | 0.79 | 0.03 | 0.05 | 0.06 | 0.10 | 0.01 |
| 560 | 125.5 | 34.115 | 0.92 | 0.89 | 0.76 | 0.73 | 0.92 | 0.78 | 0.03 | 0.04 | 0.05 | 0.07 | 0.04 |
| 600 | 134.1 | 34.346 | 0.94 | 0.88 | 0.73 | 0.70 | 0.94 | 0.76 | 0.06 | 0.10 | 0.08 | 0.15 | 0.12 |
| 640 | 146.9 | 34.213 | 0.92 | 0.86 | 0.73 | 0.69 | 0.93 | 0.75 | 0.04 | 0.07 | 0.09 | 0.13 | 0.08 |
| 680 | 160.0 | 34.626 | 0.94 | 0.86 | 0.69 | 0.68 | 0.90 | 0.73 | 0.04 | 0.08 | 0.10 | 0.12 | 0.06 |
| 720 | 166.2 | 34.657 | 0.88 | 0.83 | 0.64 | 0.61 | 0.90 | 0.68 | 0.11 | 0.16 | 0.23 | 0.32 | 0.19 |
| 760 | 186.1 | 35.391 | 0.90 | 0.84 | 0.61 | 0.60 | 0.92 | 0.67 | 0.06 | 0.09 | 0.17 | 0.22 | 0.09 |
| 800 | 199.4 | 36.365 | 0.88 | 0.81 | 0.60 | 0.56 | 0.88 | 0.64 | 0.07 | 0.15 | 0.17 | 0.26 | 0.17 |
| 840 | 201.4 | 36.424 | 0.89 | 0.80 | 0.58 | 0.55 | 0.87 | 0.63 | 0.08 | 0.11 | 0.18 | 0.30 | 0.32 |
| 880 | 222.7 | 36.230 | 0.88 | 0.82 | 0.60 | 0.58 | 0.88 | 0.65 | 0.08 | 0.13 | 0.18 | 0.21 | 0.05 |
| 920 | 235.5 | 36.062 | 0.86 | 0.77 | 0.58 | 0.56 | 0.90 | 0.62 | 0.17 | 0.25 | 0.36 | 0.49 | 0.29 |
| 960 | 246.6 | 36.235 | 0.84 | 0.76 | 0.52 | 0.49 | 0.86 | 0.57 | 0.14 | 0.16 | 0.24 | 0.39 | 0.16 |
| 1000 | 272.1 | 37.588 | 0.80 | 0.73 | 0.48 | 0.45 | 0.87 | 0.53 | 0.32 | 0.30 | 0.43 | 1.02 | 0.15 |
| 1040 | 293.7 | 38.063 | 0.79 | 0.71 | 0.43 | 0.40 | 0.88 | 0.49 | 0.31 | 0.33 | 0.48 | 1.30 | 0.50 |
| 1080 | 298.7 | 38.385 | 0.69 | 0.56 | 0.33 | 0.28 | 0.81 | 0.37 | 0.86 | 0.92 | 1.53 | 2.11 | 1.02 |
| 1120 | 334.9 | 39.345 | 0.57 | 0.38 | 0.26 | 0.18 | 0.83 | 0.27 | 1.37 | 1.76 | 2.00 | 2.83 | 0.64 |
| 1160 | 341.2 | 40.796 | 0.44 | 0.20 | 0.11 | 0.05 | 0.80 | 0.13 | 2.30 | 2.61 | 5.03 | 5.28 | 1.31 |
| 1200 | 380.4 | 41.757 | 0.24 | 0.11 | 0.04 | 0.05 | 0.63 | 0.08 | 3.90 | 5.00 | 10.48 | 7.76 | 2.62 |
| 1240 | 407.6 | 42.110 | 0.26 | 0.14 | 0.04 | 0.04 | 0.48 | 0.08 | 3.71 | 5.32 | 13.32 | 10.77 | 3.97 |
| 1280 | 423.6 | 43.074 | 0.09 | 0.03 | 0.00 | -0.01 | 0.53 | 0.02 | 6.06 | 7.09 | 15.49 | 13.52 | 4.63 |
| 1320 | 432.4 | 43.976 | 0.03 | 0.01 | -0.01 | -0.04 | 0.53 | -0.01 | 9.50 | 8.87 | 15.61 | 13.50 | 3.09 |
| 1360 | 446.1 | 44.533 | -0.03 | 0.05 | 0.00 | 0.02 | 0.21 | 0.02 | 8.40 | 11.96 | 20.23 | 20.17 | 4.81 |
| 1400 | 458.7 | 44.901 | -0.02 | 0.00 | 0.02 | -0.04 | 0.21 | -0.01 | 10.90 | 13.52 | 19.90 | 22.44 | 5.49 |
| 1440 | 463.8 | 45.375 | 0.03 | 0.03 | 0.01 | 0.01 | 0.13 | 0.02 | 7.64 | 8.50 | 19.43 | 18.57 | 5.81 |
| 1480 | 488.0 | 45.504 | 0.01 | 0.01 | 0.01 | -0.01 | -0.04 | 0.00 | 6.73 | 7.93 | 14.77 | 16.67 | 7.81 |
| 1520 | 485.6 | 46.436 | 0.06 | -0.01 | 0.01 | 0.01 | -0.05 | 0.01 | 11.25 | 14.53 | 20.96 | 23.76 | 8.67 |

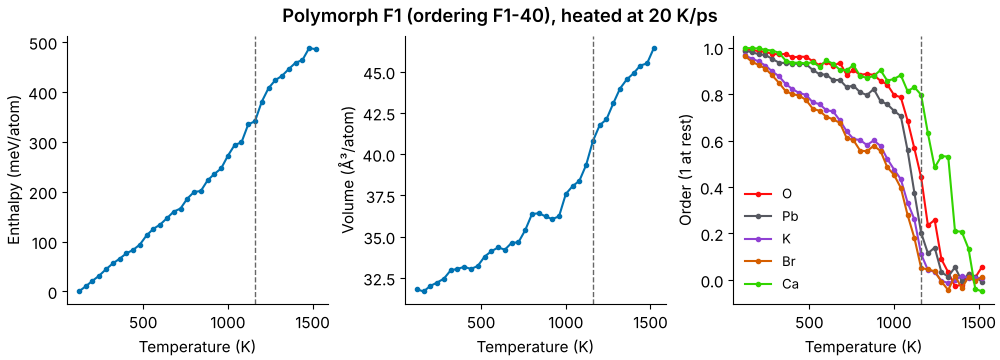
The enthalpy (from the first point), volume and each element's order as polymorph F1 (ordering F1-40) is heated at 20 K/ps in the learned potential. The dashed line, at 1160 K, is where the order's mean over the atoms falls under 0.25 for good.

Heated at 20 K/ps, the crystal lost its order at about 1160 K, and all its atoms flowed from about 1200 K. A perfect crystal with no surface superheats at this rate, so it would melt below where it flowed.

Another run, with the order's mean over the atoms, and the least move among the elements:

| T (K) | Enthalpy (meV/atom) | V (Å³/atom) | Mean order | Move |
| --- | --- | --- | --- | --- |
| 120 | 0.0 | 31.718 | 0.97 | 0.00 |
| 160 | 10.2 | 31.855 | 0.97 | 0.00 |
| 200 | 22.9 | 32.131 | 0.95 | 0.00 |
| 240 | 34.0 | 32.413 | 0.94 | 0.00 |
| 280 | 43.9 | 32.643 | 0.92 | 0.00 |
| 320 | 50.8 | 32.655 | 0.92 | 0.01 |
| 360 | 61.9 | 32.758 | 0.91 | 0.00 |
| 400 | 73.6 | 32.928 | 0.90 | 0.01 |
| 440 | 85.6 | 33.037 | 0.88 | 0.01 |
| 480 | 95.3 | 33.417 | 0.85 | 0.02 |
| 520 | 107.0 | 33.565 | 0.83 | 0.02 |
| 560 | 118.7 | 34.155 | 0.80 | 0.04 |
| 600 | 126.3 | 33.527 | 0.80 | 0.01 |
| 640 | 137.7 | 34.128 | 0.74 | 0.07 |
| 680 | 154.0 | 34.844 | 0.71 | 0.04 |
| 720 | 169.1 | 35.176 | 0.68 | 0.07 |
| 760 | 184.1 | 35.050 | 0.69 | 0.09 |
| 800 | 190.0 | 35.013 | 0.68 | 0.06 |
| 840 | 202.2 | 35.531 | 0.66 | 0.08 |
| 880 | 210.6 | 36.114 | 0.64 | 0.08 |
| 920 | 234.7 | 36.234 | 0.61 | 0.12 |
| 960 | 250.7 | 36.296 | 0.60 | 0.19 |
| 1000 | 258.5 | 36.746 | 0.58 | 0.20 |
| 1040 | 290.0 | 37.925 | 0.49 | 0.27 |
| 1080 | 309.2 | 38.280 | 0.44 | 0.52 |
| 1120 | 322.4 | 38.159 | 0.35 | 0.30 |
| 1160 | 354.3 | 40.392 | 0.29 | 1.57 |
| 1200 | 389.7 | 42.410 | 0.12 | 3.35 |
| 1240 | 417.9 | 43.329 | 0.02 | 4.72 |
| 1280 | 417.8 | 44.143 | 0.03 | 5.01 |
| 1320 | 435.1 | 44.167 | 0.01 | 6.95 |
| 1360 | 443.1 | 44.010 | 0.01 | 6.88 |
| 1400 | 449.5 | 44.757 | 0.01 | 9.07 |
| 1440 | 474.6 | 44.154 | 0.01 | 4.24 |
| 1480 | 470.4 | 43.872 | 0.02 | 2.39 |

Another run, with the order's mean over the atoms, and the least move among the elements:

| T (K) | Enthalpy (meV/atom) | V (Å³/atom) | Mean order | Move |
| --- | --- | --- | --- | --- |
| 120 | 0.0 | 31.766 | 0.96 | 0.00 |
| 160 | 9.3 | 31.964 | 0.96 | 0.00 |
| 200 | 22.7 | 32.160 | 0.94 | 0.00 |
| 240 | 31.0 | 31.969 | 0.94 | 0.00 |
| 280 | 42.5 | 32.352 | 0.91 | 0.01 |
| 320 | 50.5 | 32.402 | 0.91 | 0.01 |
| 360 | 63.2 | 32.848 | 0.89 | 0.02 |
| 400 | 79.6 | 33.167 | 0.86 | 0.01 |
| 440 | 85.8 | 33.206 | 0.85 | 0.02 |
| 480 | 102.9 | 33.522 | 0.81 | 0.03 |
| 520 | 108.8 | 33.866 | 0.79 | 0.02 |
| 560 | 124.1 | 34.118 | 0.76 | 0.06 |
| 600 | 132.7 | 34.153 | 0.77 | 0.04 |
| 640 | 151.7 | 34.480 | 0.76 | 0.05 |
| 680 | 157.5 | 34.762 | 0.74 | 0.10 |
| 720 | 174.1 | 35.032 | 0.69 | 0.08 |
| 760 | 184.2 | 35.361 | 0.70 | 0.07 |
| 800 | 188.9 | 34.957 | 0.71 | 0.08 |
| 840 | 207.0 | 35.324 | 0.66 | 0.12 |
| 880 | 227.3 | 36.298 | 0.61 | 0.21 |
| 920 | 241.3 | 36.680 | 0.59 | 0.23 |
| 960 | 267.2 | 37.202 | 0.53 | 0.29 |
| 1000 | 278.8 | 38.155 | 0.47 | 0.71 |
| 1040 | 295.3 | 38.048 | 0.42 | 0.31 |
| 1080 | 307.3 | 38.546 | 0.34 | 0.90 |
| 1120 | 338.7 | 39.703 | 0.24 | 1.14 |
| 1160 | 359.5 | 40.390 | 0.08 | 2.64 |
| 1200 | 388.1 | 41.302 | 0.02 | 3.36 |
| 1240 | 404.3 | 42.653 | 0.00 | 2.97 |
| 1280 | 415.2 | 43.256 | 0.00 | 4.41 |
| 1320 | 439.2 | 44.717 | -0.01 | 6.99 |
| 1360 | 443.9 | 45.307 | 0.00 | 10.27 |
| 1400 | 451.7 | 44.954 | 0.00 | 10.79 |
| 1440 | 472.2 | 45.209 | 0.00 | 7.33 |
| 1480 | 478.0 | 44.753 | -0.01 | 9.81 |
| 1520 | 485.2 | 44.880 | 0.00 | 7.38 |
| 1560 | 493.1 | 45.252 | -0.02 | 5.74 |

Read in the same way, the runs give:

| Run | Order lost (K) | Flows (K) |
| --- | --- | --- |
| 1 | 1160 | 1200 |
| 2 | 1200 | 1160 |
| 3 | 1120 | 1160 |

Over 3 independent heating runs the order was lost at 1160 ± 23 K. That error is the runs' scatter, and leaves out the potential's own. It is the standard error of the mean, or half the step between rows if that is larger.

#### The crystal beside its own melt

A second copy of the box was melted, and cooled to 960 K. That melt and the crystal were each followed there for 8 ps at zero pressure. The enthalpy is from the crystal at rest. Errors are from five blocks, and are doubled, since blocks so short are correlated.

|  | Enthalpy (meV/atom) | V (Å³/atom) |
| --- | --- | --- |
| Crystal | 282.8 ± 6.1 | 36.448 ± 0.367 |
| Melt | 344.1 ± 6.8 | 41.817 ± 0.161 |

So the heat of melting at that temperature is 344.1 − 282.8 = 61 ± 9 meV per atom, and the volume changes by 41.817/36.448 − 1 = 15%. A melt that is thick at that temperature may not have had time to settle, which those errors leave out.

A surface takes away the barrier to melting, so such a melt was stacked on a slab of the crystal 35.0 Å thick, cut across the c axis where that leaves the least dipole. That gave 768 atoms, 56.7 Å long, with two interfaces of 530 Å². Copies settled for 4 ps at each temperature and then ran for 40 ps at zero pressure. Melting takes up heat and freezing gives it out, so the enthalpy shows which side grows. The table has it in meV per atom, from the mean of each run's first three values.

| Time (ps) | 760 K | 860 K | 950 K | 1050 K | 1140 K | 1240 K |
| --- | --- | --- | --- | --- | --- | --- |
| 1 | 4.2 | 2.7 | -4.8 | -8.5 | -7.5 | -1.3 |
| 3 | -2.1 | -1.7 | 0.2 | -0.7 | 0.6 | -0.7 |
| 5 | -2.1 | -1.0 | 4.6 | 9.3 | 6.9 | 2.0 |
| 7 | -1.6 | -1.5 | 6.8 | 0.9 | 6.7 | 10.0 |
| 9 | 0.0 | 4.9 | 11.1 | -1.5 | 2.7 | 9.4 |
| 11 | -2.9 | 2.0 | 5.3 | -0.3 | -0.5 | 9.5 |
| 13 | -8.4 | 1.8 | 5.9 | 3.3 | 8.9 | 12.0 |
| 15 | -3.0 | -1.7 | 4.5 | 2.8 | 2.9 | 21.6 |
| 17 | -6.8 | 7.9 | 6.4 | -3.7 | 13.5 | 12.6 |
| 19 | -0.3 | 6.7 | 12.9 | -3.5 | 7.6 | 22.7 |
| 21 | -1.4 | 6.9 | 10.0 | 1.3 | 9.3 | 20.2 |
| 23 | -4.9 | 11.5 | 11.1 | 2.6 | 11.2 | 17.7 |
| 25 | -10.0 | 11.4 | 13.2 | 1.3 | 15.7 | 22.9 |
| 27 | -6.1 | 6.7 | 11.7 | 1.2 | 16.7 | 24.6 |
| 29 | -6.4 | 13.1 | 15.9 | 1.8 | 19.5 | 28.6 |
| 31 | -7.7 | 12.1 | 19.2 | 5.8 | 19.9 | 17.1 |
| 33 | -9.7 | 13.3 | 14.7 | 12.9 | 24.7 | 12.0 |
| 35 | -2.0 | 21.2 | 12.8 | 7.6 | 18.0 | 18.5 |
| 37 | 0.8 | 17.5 | 13.5 | 5.8 | 16.2 | 15.0 |
| 39 | -2.5 | 9.9 | 19.5 | 7.0 | 14.6 | 21.3 |

The mean of the last three values, over the heat of melting of 61 meV per atom, is the run's rise, which is about the share of the box that melted between those times. It misses what melted sooner, so it can be small in a hot run whose slab has gone. Its error is from the scatter between successive values, taken 1.6 times since they are correlated. The table also gives the share of each element's atoms in the slab that ended within 1.5 Å of where they began, and the share of the melt's atoms within 0.7 Å of the crystal's lattice, carried on beyond its faces, at the start and at the end. A run melts if its rise is over 6% and over twice its error. If instead no element kept 30% of its places, its slab counts as gone, by melting while it settled, provided that a colder run melted. Otherwise it has only left its places, as sliding would do too. It grows if half the melt ends on the lattice, or if the enthalpy fell by 6% and the share on the lattice rose by 10 points, since a cold melt also gives out heat by relaxing.

| T (K) | Rise (%) | O kept (%) | Pb kept (%) | K kept (%) | Br kept (%) | Ca kept (%) | Melt on the lattice (%) | Verdict |
| --- | --- | --- | --- | --- | --- | --- | --- | --- |
| 760 | -2 ± 6 | 84 | 76 | 63 | 61 | 88 | 5 to 1 | steady |
| 860 | 26 ± 7 | 6 | 11 | 3 | 4 | 0 | 1 to 2 | melts |
| 950 | 25 ± 5 | 0 | 3 | 0 | 1 | 12 | 3 to 1 | melts |
| 1050 | 11 ± 7 | 0 | 0 | 0 | 0 | 0 | 0 to 1 | slab gone |
| 1140 | 27 ± 8 | 0 | 1 | 0 | 1 | 0 | 2 to 1 | melts |
| 1240 | 30 ± 9 | 0 | 2 | 1 | 0 | 0 | 0 to 1 | melts |

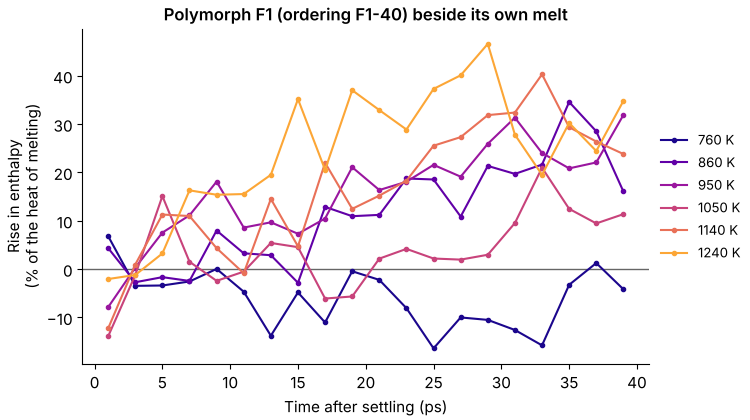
The enthalpy of a box of polymorph F1 (ordering F1-40) and its melt against time, at 6 temperatures, from each run's start and as a share of the heat of melting. A rising line is melting, and a falling one is growth or a relaxing melt. A level line is a slab that neither melts nor grows, or one that has already gone. At 1050 K the slab had gone, but any rise from the run's start to its end is too small or too uncertain to show by itself that it melted.

Beside its own melt it melted from 860 K, and at 760 K did not clearly melt in 40 ps. It was never seen to grow, so the melting point may be well below 860 K, and below runs in which the slab stood. A complex crystal grows far more slowly than it melts, and a slab this thin can melt a little below the bulk. This is melting to a liquid of the same composition, and a real sample may first split into other compounds, which takes longer than any of these runs.

#### Runs at fixed temperatures

Independent runs began from the crystal at rest. Each settled for 10 ps and was measured for 20 ps at zero pressure, and then ran for 20 ps in its mean cell with a weak thermostat, so that the vibrations are undisturbed. The temperatures were chosen from the runs above. The enthalpy is measured from the crystal at rest, and errors are from five blocks.

| T set (K) | T found (K) | Enthalpy (meV/atom) | V (Å³/atom) | a (Å) | b (Å) | c (Å) | α (°) | β (°) | γ (°) |
| --- | --- | --- | --- | --- | --- | --- | --- | --- | --- |
| 300 | 301 | 80.9 ± 0.8 | 32.756 ± 0.014 | 11.784 ± 0.026 | 11.960 ± 0.013 | 17.535 ± 0.016 | 97.36 ± 0.09 | 101.31 ± 0.08 | 116.76 ± 0.21 |
| 425 | 432 | 117.8 ± 1.0 | 33.697 ± 0.029 | 11.838 ± 0.021 | 11.975 ± 0.022 | 17.876 ± 0.023 | 97.09 ± 0.35 | 100.63 ± 0.35 | 116.96 ± 0.30 |
| 550 | 550 | 151.2 ± 0.9 | 34.154 ± 0.071 | 11.934 ± 0.023 | 11.971 ± 0.042 | 17.942 ± 0.016 | 97.27 ± 0.30 | 100.81 ± 0.32 | 116.56 ± 0.37 |
| 675 | 685 | 191.9 ± 2.3 | 34.919 ± 0.164 | 12.082 ± 0.021 | 12.139 ± 0.044 | 17.947 ± 0.065 | 97.32 ± 0.61 | 101.33 ± 0.74 | 116.65 ± 0.15 |
| 800 | 818 | 239.2 ± 1.6 | 35.991 ± 0.135 | 12.074 ± 0.018 | 12.172 ± 0.048 | 18.285 ± 0.092 | 99.89 ± 0.20 | 99.46 ± 0.30 | 115.41 ± 0.29 |

A run that is still changing shows a drift. These are successive tenths of each measured stretch, as the enthalpy in meV per atom and V in Å³ per atom.

| Tenth | 300 K | 425 K | 550 K | 675 K | 800 K |
| --- | --- | --- | --- | --- | --- |
| 1 | 80.1, 32.789 | 117.4, 33.795 | 155.3, 33.918 | 189.7, 35.198 | 241.3, 36.105 |
| 2 | 78.7, 32.661 | 116.1, 33.437 | 148.7, 34.045 | 186.8, 34.573 | 245.7, 35.675 |
| 3 | 83.4, 32.783 | 115.1, 33.681 | 155.6, 34.030 | 184.0, 34.452 | 247.6, 36.345 |
| 4 | 82.9, 32.657 | 121.2, 33.598 | 152.8, 34.071 | 194.1, 34.535 | 233.7, 36.177 |
| 5 | 83.7, 32.912 | 123.2, 33.832 | 151.0, 34.415 | 195.0, 34.685 | 233.9, 36.339 |
| 6 | 79.2, 32.658 | 117.9, 33.676 | 151.3, 33.849 | 192.9, 34.950 | 237.7, 36.377 |
| 7 | 82.6, 32.707 | 114.0, 33.612 | 148.5, 34.372 | 180.9, 34.698 | 235.8, 35.674 |
| 8 | 80.7, 32.835 | 115.2, 33.844 | 150.1, 34.412 | 195.3, 35.091 | 234.1, 35.803 |
| 9 | 80.2, 32.785 | 116.5, 33.674 | 149.8, 34.323 | 206.2, 35.643 | 242.7, 35.858 |
| 10 | 77.9, 32.773 | 121.1, 33.819 | 149.0, 34.102 | 194.2, 35.371 | 239.5, 35.554 |

Straight lines were put through the runs at 300, 425, 550 and 675 K. They take the two coldest runs, and further ones for as long as the framework stands, no element diffuses and the relaxed frame stays within 3 meV per atom of the coldest's (below). A line's slope is Σ (T − T̄) y / Σ (T − T̄)², where T is the temperature found and Σ (T − T̄)² = 80694 K². With y = ln V, the volume's expansion is 13.069/80694 = 162 ± 13 × 10⁻⁶/K. The same for a, b and c gives 65 ± 9, 35 ± 18 and 58 ± 25 × 10⁻⁶/K. With y the enthalpy in meV, the heat capacity is 23286/80694 = 0.2886 meV/K per atom, or 3.35 ± 0.07 k. The errors are from the blocks' errors, or from the points' scatter about the line where that is larger. These are means over that range with classical nuclei, and a classical harmonic crystal has exactly 3 k.

#### Whether it survives

The last frame of each run was relaxed at 0 K, cell and all. A crystal that only vibrated returns to its starting energy, one that gathered defects ends above it, and an end below it is a lower structure or distortion that this box can hold. The framework counts as standing if the order's mean over the atoms is over 0.2 and some element's is over 0.3.

| T (K) | O order | Pb order | K order | Br order | Ca order | Mean order | Relaxed energy (meV/atom) | Relaxed V (Å³/atom) | Atoms off their sites |
| --- | --- | --- | --- | --- | --- | --- | --- | --- | --- |
| 300 | 0.97 | 0.93 | 0.80 | 0.79 | 0.92 | 0.83 | 0.5 | 31.645 | 11 Br, 3 Ca |
| 425 | 0.94 | 0.90 | 0.74 | 0.72 | 0.89 | 0.77 | 0.0 | 31.874 | 4 Pb, 20 Br, 4 Ca |
| 550 | 0.94 | 0.90 | 0.73 | 0.71 | 0.90 | 0.76 | 0.6 | 31.781 | 3 Pb, 14 Br, 3 Ca |
| 675 | 0.92 | 0.87 | 0.66 | 0.64 | 0.87 | 0.71 | 0.7 | 31.751 | 1 Pb, 11 Br, 4 Ca |
| 800 | 0.84 | 0.79 | 0.57 | 0.55 | 0.89 | 0.62 | 10.5 | 32.470 | 2 O, 3 Pb, 6 K, 35 Br, 4 Ca |

The framework stood for 50 ps at 300, 425, 550, 675 and 800 K. That from 800 K ended 10.5 meV per atom above the starting structure, with 50 atoms more than 0.7 Å from any starting site of their element, and 300, 550 and 675 K gave a higher state too. That from 425 K ended level with the starting structure, with 28 atoms more than 0.7 Å from any starting site of their element. Most K atoms were at some time over 1 Å from their first site at 800 K, though no D was resolved. Wide swings, groups that turn or tilt, and a few hops can each do that. Br changed place at 800 K without travelling far, whether by hops, by groups that turn or by a part that slid. Most Ca atoms were at some time over 1 Å from their first site at 425, 550, 675 and 800 K, though no D was resolved. Wide swings, groups that turn or tilt, and a few hops can each do that.

#### Thermal motion

The atoms' paths were followed over the last 40 ps of each run.

The mean squared displacement of O, in Å²:

| Time (ps) | 300 K | 425 K | 550 K | 675 K | 800 K |
| --- | --- | --- | --- | --- | --- |
| 0.05 | 0.047 | 0.064 | 0.084 | 0.101 | 0.138 |
| 0.10 | 0.061 | 0.093 | 0.116 | 0.144 | 0.191 |
| 0.15 | 0.068 | 0.109 | 0.136 | 0.167 | 0.217 |
| 0.25 | 0.117 | 0.188 | 0.228 | 0.281 | 0.358 |
| 0.45 | 0.166 | 0.289 | 0.353 | 0.433 | 0.574 |
| 0.75 | 0.183 | 0.341 | 0.424 | 0.524 | 0.749 |
| 1.35 | 0.153 | 0.274 | 0.356 | 0.459 | 0.777 |
| 2.30 | 0.148 | 0.251 | 0.325 | 0.425 | 0.743 |
| 4.00 | 0.155 | 0.260 | 0.337 | 0.445 | 0.783 |
| 6.00 | 0.167 | 0.284 | 0.364 | 0.454 | 0.758 |
| 8.00 | 0.153 | 0.278 | 0.343 | 0.443 | 0.732 |
| 10.00 | 0.151 | 0.289 | 0.361 | 0.453 | 0.864 |
| 12.00 | 0.158 | 0.273 | 0.347 | 0.489 | 0.817 |
| 14.00 | 0.161 | 0.265 | 0.330 | 0.428 | 0.853 |
| 16.00 | 0.140 | 0.256 | 0.331 | 0.450 | 0.797 |

The mean squared displacement of Pb, in Å²:

| Time (ps) | 300 K | 425 K | 550 K | 675 K | 800 K |
| --- | --- | --- | --- | --- | --- |
| 0.05 | 0.009 | 0.014 | 0.017 | 0.020 | 0.025 |
| 0.10 | 0.031 | 0.047 | 0.057 | 0.070 | 0.085 |
| 0.15 | 0.059 | 0.089 | 0.108 | 0.133 | 0.162 |
| 0.25 | 0.113 | 0.171 | 0.207 | 0.257 | 0.315 |
| 0.45 | 0.179 | 0.284 | 0.347 | 0.441 | 0.554 |
| 0.75 | 0.196 | 0.328 | 0.415 | 0.545 | 0.720 |
| 1.35 | 0.162 | 0.254 | 0.342 | 0.472 | 0.743 |
| 2.30 | 0.163 | 0.241 | 0.329 | 0.437 | 0.701 |
| 4.00 | 0.170 | 0.255 | 0.345 | 0.466 | 0.749 |
| 6.00 | 0.179 | 0.271 | 0.355 | 0.468 | 0.762 |
| 8.00 | 0.175 | 0.267 | 0.369 | 0.486 | 0.768 |
| 10.00 | 0.176 | 0.280 | 0.357 | 0.468 | 0.799 |
| 12.00 | 0.178 | 0.267 | 0.360 | 0.490 | 0.802 |
| 14.00 | 0.170 | 0.259 | 0.345 | 0.429 | 0.806 |
| 16.00 | 0.168 | 0.269 | 0.382 | 0.464 | 0.773 |

The mean squared displacement of K, in Å²:

| Time (ps) | 300 K | 425 K | 550 K | 675 K | 800 K |
| --- | --- | --- | --- | --- | --- |
| 0.05 | 0.044 | 0.064 | 0.081 | 0.102 | 0.123 |
| 0.10 | 0.136 | 0.200 | 0.251 | 0.320 | 0.386 |
| 0.15 | 0.207 | 0.312 | 0.394 | 0.511 | 0.626 |
| 0.25 | 0.250 | 0.388 | 0.502 | 0.674 | 0.868 |
| 0.45 | 0.276 | 0.445 | 0.576 | 0.790 | 1.077 |
| 0.75 | 0.280 | 0.449 | 0.606 | 0.824 | 1.201 |
| 1.35 | 0.269 | 0.419 | 0.582 | 0.810 | 1.280 |
| 2.30 | 0.277 | 0.417 | 0.579 | 0.789 | 1.281 |
| 4.00 | 0.285 | 0.441 | 0.592 | 0.799 | 1.320 |
| 6.00 | 0.291 | 0.452 | 0.603 | 0.817 | 1.313 |
| 8.00 | 0.295 | 0.450 | 0.590 | 0.814 | 1.369 |
| 10.00 | 0.294 | 0.437 | 0.616 | 0.784 | 1.331 |
| 12.00 | 0.297 | 0.447 | 0.621 | 0.813 | 1.310 |
| 14.00 | 0.307 | 0.451 | 0.639 | 0.799 | 1.371 |
| 16.00 | 0.293 | 0.433 | 0.595 | 0.800 | 1.403 |

The mean squared displacement of Br, in Å²:

| Time (ps) | 300 K | 425 K | 550 K | 675 K | 800 K |
| --- | --- | --- | --- | --- | --- |
| 0.05 | 0.023 | 0.033 | 0.042 | 0.052 | 0.062 |
| 0.10 | 0.076 | 0.112 | 0.141 | 0.177 | 0.210 |
| 0.15 | 0.136 | 0.202 | 0.253 | 0.321 | 0.383 |
| 0.25 | 0.218 | 0.335 | 0.420 | 0.550 | 0.668 |
| 0.45 | 0.269 | 0.433 | 0.546 | 0.740 | 0.948 |
| 0.75 | 0.291 | 0.471 | 0.617 | 0.841 | 1.140 |
| 1.35 | 0.275 | 0.419 | 0.589 | 0.812 | 1.227 |
| 2.30 | 0.282 | 0.416 | 0.585 | 0.771 | 1.267 |
| 4.00 | 0.301 | 0.441 | 0.622 | 0.812 | 1.402 |
| 6.00 | 0.320 | 0.455 | 0.631 | 0.837 | 1.519 |
| 8.00 | 0.319 | 0.458 | 0.638 | 0.831 | 1.624 |
| 10.00 | 0.328 | 0.472 | 0.650 | 0.822 | 1.772 |
| 12.00 | 0.336 | 0.470 | 0.651 | 0.844 | 1.895 |
| 14.00 | 0.321 | 0.459 | 0.688 | 0.776 | 1.945 |
| 16.00 | 0.323 | 0.464 | 0.622 | 0.848 | 2.113 |

The mean squared displacement of Ca, in Å²:

| Time (ps) | 300 K | 425 K | 550 K | 675 K | 800 K |
| --- | --- | --- | --- | --- | --- |
| 0.05 | 0.036 | 0.052 | 0.067 | 0.087 | 0.105 |
| 0.10 | 0.076 | 0.108 | 0.140 | 0.184 | 0.225 |
| 0.15 | 0.089 | 0.120 | 0.162 | 0.212 | 0.262 |
| 0.25 | 0.126 | 0.181 | 0.245 | 0.315 | 0.414 |
| 0.45 | 0.158 | 0.218 | 0.303 | 0.378 | 0.535 |
| 0.75 | 0.175 | 0.225 | 0.349 | 0.414 | 0.657 |
| 1.35 | 0.173 | 0.210 | 0.324 | 0.407 | 0.733 |
| 2.30 | 0.194 | 0.220 | 0.387 | 0.404 | 0.792 |
| 4.00 | 0.224 | 0.248 | 0.455 | 0.419 | 0.888 |
| 6.00 | 0.268 | 0.280 | 0.516 | 0.410 | 1.013 |
| 8.00 | 0.260 | 0.323 | 0.502 | 0.530 | 1.246 |
| 10.00 | 0.302 | 0.368 | 0.502 | 0.428 | 1.244 |
| 12.00 | 0.276 | 0.302 | 0.610 | 0.380 | 1.189 |
| 14.00 | 0.263 | 0.374 | 0.539 | 0.477 | 1.319 |
| 16.00 | 0.252 | 0.396 | 0.574 | 0.433 | 1.369 |

U is the variance of an atom's position along one direction, for the atoms that kept to one site, with their mean position over each picosecond within 1 Å of it, and B = 8π²U is the thermal factor that diffraction would measure. Their errors are from the scatter among copies of one site, and from how far the run was off its temperature, and are doubled, since the copies don't move independently. The counts and the furthest move compare an atom's mean position in the last picosecond with that in the first, so they leave out vibration and fast turning. D is a sixth of the slope of the mean squared displacement, between a tenth and four tenths of the run. It is resolved if it's over three times its error, from resampling the atoms, and ten atoms went beyond 2 Å, or if it's over twice its error and five went beyond 6 Å. The element then diffuses if two went beyond 6 Å, and otherwise D is an upper limit. Short of that, it changes place if any atom went beyond 2 Å, and strays if over a quarter of its atoms didn't keep to one site. Otherwise it vibrates, off its site if half its atoms ended over 0.5 Å from any.

| T (K) | Element | Atoms | Kept one site | Median from a site (Å) | U (Å²) | B (Å²) | Over 2 Å | Over 6 Å | Furthest (Å) | D (cm²/s) | Verdict |
| --- | --- | --- | --- | --- | --- | --- | --- | --- | --- | --- | --- |
| 300 | O | 16 | 16 | 0.18 | 0.0263 ± 0.0015 | 2.08 ± 0.12 | 0 | 0 | 0.4 | not resolved | vibrates |
| 300 | Pb | 44 | 41 | 0.17 | 0.0270 ± 0.0009 | 2.13 ± 0.07 | 0 | 0 | 1.0 | not resolved | vibrates |
| 300 | K | 64 | 64 | 0.27 | 0.0480 ± 0.0013 | 3.79 ± 0.10 | 0 | 0 | 0.8 | not resolved | vibrates |
| 300 | Br | 128 | 112 | 0.27 | 0.0435 ± 0.0013 | 3.43 ± 0.10 | 0 | 0 | 1.6 | not resolved | vibrates |
| 300 | Ca | 4 | 3 | 0.87 | none | none | 0 | 0 | 0.7 | not resolved | vibrates off its site |
| 425 | O | 16 | 16 | 0.21 | 0.0454 ± 0.0026 | 3.59 ± 0.21 | 0 | 0 | 0.7 | not resolved | vibrates |
| 425 | Pb | 44 | 40 | 0.25 | 0.0429 ± 0.0018 | 3.39 ± 0.14 | 0 | 0 | 1.1 | not resolved | vibrates |
| 425 | K | 64 | 62 | 0.32 | 0.0720 ± 0.0026 | 5.69 ± 0.20 | 0 | 0 | 0.7 | not resolved | vibrates |
| 425 | Br | 128 | 97 | 0.35 | 0.0628 ± 0.0022 | 4.96 ± 0.18 | 0 | 0 | 1.9 | not resolved | vibrates |
| 425 | Ca | 4 | 0 | 0.92 | none | none | 0 | 0 | 1.1 | not resolved | strays |
| 550 | O | 16 | 16 | 0.25 | 0.0582 ± 0.0020 | 4.59 ± 0.16 | 0 | 0 | 0.6 | not resolved | vibrates |
| 550 | Pb | 44 | 40 | 0.20 | 0.0554 ± 0.0018 | 4.37 ± 0.14 | 0 | 0 | 1.0 | not resolved | vibrates |
| 550 | K | 64 | 61 | 0.34 | 0.0979 ± 0.0025 | 7.73 ± 0.20 | 0 | 0 | 0.9 | not resolved | vibrates |
| 550 | Br | 128 | 93 | 0.33 | 0.0824 ± 0.0015 | 6.51 ± 0.12 | 0 | 0 | 1.8 | not resolved | strays |
| 550 | Ca | 4 | 0 | 0.91 | none | none | 0 | 0 | 0.5 | not resolved | strays |
| 675 | O | 16 | 16 | 0.19 | 0.0734 ± 0.0046 | 5.79 ± 0.37 | 0 | 0 | 0.9 | not resolved | vibrates |
| 675 | Pb | 44 | 40 | 0.27 | 0.0738 ± 0.0031 | 5.83 ± 0.24 | 0 | 0 | 1.1 | not resolved | vibrates |
| 675 | K | 64 | 51 | 0.37 | 0.1297 ± 0.0052 | 10.24 ± 0.41 | 0 | 0 | 0.9 | not resolved | vibrates |
| 675 | Br | 128 | 79 | 0.37 | 0.1110 ± 0.0039 | 8.76 ± 0.31 | 0 | 0 | 1.6 | not resolved | strays |
| 675 | Ca | 4 | 0 | 1.01 | none | none | 0 | 0 | 1.3 | not resolved | strays |
| 800 | O | 16 | 8 | 0.30 | 0.1184 ± 0.0125 | 9.35 ± 0.99 | 0 | 0 | 1.6 | not resolved | strays |
| 800 | Pb | 44 | 27 | 0.32 | 0.1075 ± 0.0080 | 8.49 ± 0.63 | 0 | 0 | 1.1 | not resolved | strays |
| 800 | K | 64 | 18 | 0.43 | 0.1840 ± 0.0089 | 14.53 ± 0.70 | 0 | 0 | 1.5 | not resolved | strays |
| 800 | Br | 128 | 35 | 0.49 | 0.1560 ± 0.0094 | 12.32 ± 0.74 | 23 | 1 | 6.2 | at most 9.69e-7 ± 2.65e-7 | changes place |
| 800 | Ca | 4 | 0 | 0.88 | none | none | 0 | 0 | 1.4 | not resolved | strays |

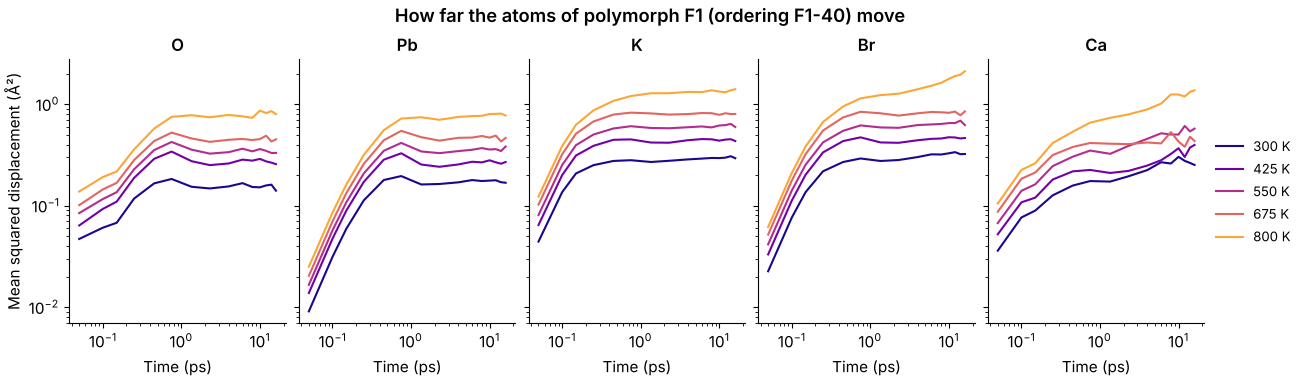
Each element's mean squared displacement against time in polymorph F1 (ordering F1-40), with no defects put in. A level line is bounded motion, such as vibration or a group's turning, and one that keeps rising is hopping, diffusion or the sliding of layers or chains.

#### Radial distributions

g(r) is the density of one element's atoms at a distance r from another's, over their mean density. It was gathered in the mean cell in steps of 0.05 Å, and is printed in steps of 0.1 Å from the first that isn't empty.

At 300 K:

| r (Å) | O–O | O–Pb | O–K | O–Br | O–Ca | Pb–Pb | Pb–K | Pb–Br | Pb–Ca | K–K | K–Br | K–Ca | Br–Br | Br–Ca | Ca–Ca |
| --- | --- | --- | --- | --- | --- | --- | --- | --- | --- | --- | --- | --- | --- | --- | --- |
| 2.05 | 0 | 4.11 | 0 | 0 | 0 | 0 | 0 | 0 | 0 | 0 | 0 | 0 | 0 | 0 | 0 |
| 2.15 | 0 | 33.21 | 0 | 0 | 0 | 0 | 0 | 0 | 0 | 0 | 0 | 0 | 0 | 0 | 0 |
| 2.25 | 0 | 39.41 | 0 | 0 | 0 | 0 | 0 | 0 | 0 | 0 | 0 | 0 | 0 | 0 | 0 |
| 2.35 | 0 | 13.12 | 0 | 0 | 0 | 0 | 0 | 0 | 0 | 0 | 0 | 0 | 0 | 0 | 0 |
| 2.45 | 0 | 1.56 | 0 | 0 | 0 | 0 | 0 | 0 | 0 | 0 | 0 | 0 | 0 | 0 | 0 |
| 2.55 | 0.79 | 0.41 | 0.06 | 0 | 0 | 0 | 0 | 0 | 0 | 0 | 0 | 0 | 0 | 0 | 0 |
| 2.65 | 10.77 | 0.03 | 0.44 | 0 | 0 | 0 | 0 | 0.18 | 0 | 0 | 0 | 0 | 0 | 1.62 | 0 |
| 2.75 | 23.87 | 0 | 1.13 | 0 | 0 | 0 | 0 | 1.15 | 0 | 0 | 0.01 | 0 | 0 | 7.16 | 0 |
| 2.85 | 14.95 | 0 | 2.10 | 0.01 | 0 | 0 | 0 | 2.82 | 0 | 0 | 0.08 | 0 | 0 | 9.53 | 0 |
| 2.95 | 3.75 | 0 | 1.85 | 0.03 | 0 | 0 | 0 | 4.04 | 0 | 0 | 0.72 | 0 | 0 | 7.83 | 0 |
| 3.05 | 0.23 | 0 | 1.58 | 0.20 | 0 | 0 | 0 | 3.80 | 0 | 0 | 2.57 | 0 | 0 | 5.52 | 0 |
| 3.15 | 0 | 0 | 1.24 | 0.65 | 0 | 0 | 0 | 3.06 | 0 | 0 | 5.11 | 0 | 0 | 3.24 | 0 |
| 3.25 | 0 | 0 | 0.90 | 1.43 | 0 | 0 | 0 | 2.76 | 0 | 0 | 5.78 | 0 | 0.01 | 2.01 | 0 |
| 3.35 | 0 | 0 | 0.57 | 2.21 | 0 | 0.16 | 0.01 | 2.14 | 0 | 0.01 | 5.19 | 0 | 0.04 | 0.74 | 0 |
| 3.45 | 0 | 0 | 0.45 | 2.89 | 0 | 1.39 | 0.05 | 1.91 | 0 | 0 | 4.02 | 0 | 0.20 | 0.37 | 0 |
| 3.55 | 0 | 0 | 0.31 | 3.31 | 0 | 2.20 | 0.12 | 1.57 | 0 | 0.02 | 2.67 | 0 | 0.50 | 0.17 | 0 |
| 3.65 | 0 | 0 | 0.29 | 3.14 | 0 | 1.71 | 0.27 | 1.31 | 0 | 0.04 | 1.79 | 0.04 | 0.98 | 0.10 | 0 |
| 3.75 | 0 | 0 | 0.15 | 2.93 | 0 | 3.56 | 0.51 | 1.14 | 0 | 0.11 | 1.27 | 0.15 | 1.64 | 0.07 | 0 |
| 3.85 | 0 | 0 | 0.09 | 2.40 | 0 | 5.06 | 0.94 | 0.91 | 0 | 0.28 | 0.88 | 0.35 | 2.16 | 0.07 | 0 |
| 3.95 | 0 | 0 | 0.11 | 1.82 | 0 | 3.57 | 1.32 | 0.77 | 0 | 0.65 | 0.70 | 0.83 | 2.52 | 0.03 | 0 |
| 4.05 | 0 | 0 | 0.19 | 1.15 | 0 | 1.32 | 1.64 | 0.65 | 0 | 0.91 | 0.54 | 2.18 | 2.60 | 0.03 | 0 |
| 4.15 | 0 | 0 | 0.27 | 0.71 | 0 | 0.26 | 1.91 | 0.53 | 0.22 | 1.43 | 0.46 | 2.94 | 2.62 | 0.05 | 0 |
| 4.25 | 0 | 0 | 0.38 | 0.41 | 0 | 0.05 | 2.20 | 0.49 | 0.38 | 1.75 | 0.39 | 2.77 | 2.26 | 0.04 | 0 |
| 4.35 | 0 | 0.01 | 0.72 | 0.20 | 0 | 0.12 | 2.37 | 0.41 | 1.04 | 2.07 | 0.34 | 3.97 | 1.93 | 0.04 | 0 |
| 4.45 | 0 | 0.03 | 1.01 | 0.17 | 0 | 0.33 | 2.26 | 0.34 | 2.07 | 2.27 | 0.25 | 4.13 | 1.62 | 0.04 | 0 |
| 4.55 | 0 | 0.22 | 1.42 | 0.21 | 0 | 0.50 | 2.48 | 0.30 | 2.96 | 2.24 | 0.25 | 4.03 | 1.39 | 0.06 | 0 |
| 4.65 | 0 | 0.95 | 1.31 | 0.32 | 0 | 0.90 | 2.31 | 0.28 | 2.91 | 2.22 | 0.22 | 3.55 | 1.17 | 0.05 | 0 |
| 4.75 | 0 | 1.83 | 1.55 | 0.47 | 0 | 0.97 | 2.19 | 0.29 | 2.56 | 1.97 | 0.21 | 3.03 | 0.98 | 0.06 | 0 |
| 4.85 | 0 | 2.13 | 1.19 | 0.56 | 0 | 1.21 | 2.11 | 0.35 | 1.97 | 2.16 | 0.16 | 2.28 | 0.85 | 0.09 | 0 |
| 4.95 | 0 | 1.07 | 0.84 | 0.70 | 0 | 1.42 | 2.05 | 0.37 | 1.33 | 1.83 | 0.15 | 1.53 | 0.75 | 0.15 | 0 |
| 5.05 | 0 | 0.31 | 0.67 | 0.65 | 0 | 1.30 | 1.87 | 0.42 | 1.22 | 1.59 | 0.16 | 1.04 | 0.65 | 0.18 | 0 |
| 5.15 | 0 | 0.06 | 0.69 | 0.79 | 0.16 | 1.10 | 1.68 | 0.51 | 0.69 | 1.44 | 0.19 | 0.92 | 0.54 | 0.20 | 0 |
| 5.25 | 0 | 0.05 | 1.07 | 1.00 | 0.15 | 0.81 | 1.53 | 0.57 | 0.85 | 1.06 | 0.18 | 0.66 | 0.53 | 0.21 | 0 |
| 5.35 | 0 | 0.21 | 1.49 | 1.46 | 0.22 | 0.60 | 1.23 | 0.66 | 0.53 | 0.94 | 0.24 | 0.47 | 0.48 | 0.48 | 0 |
| 5.45 | 0 | 0.31 | 1.90 | 1.71 | 0.42 | 0.36 | 1.08 | 0.78 | 0.61 | 0.79 | 0.31 | 0.32 | 0.46 | 0.82 | 0 |
| 5.55 | 0 | 0.55 | 2.10 | 1.74 | 0.88 | 0.25 | 0.84 | 0.81 | 0.32 | 0.66 | 0.38 | 0.46 | 0.53 | 1.15 | 0 |
| 5.65 | 0 | 0.53 | 1.83 | 1.59 | 1.89 | 0.16 | 0.67 | 0.83 | 0.62 | 0.43 | 0.49 | 0.77 | 0.63 | 1.30 | 0 |
| 5.75 | 0 | 0.74 | 1.43 | 1.45 | 2.78 | 0.18 | 0.55 | 0.87 | 0.67 | 0.43 | 0.61 | 1.26 | 0.83 | 1.66 | 0 |
| 5.85 | 0 | 0.83 | 0.93 | 1.27 | 2.62 | 0.39 | 0.51 | 0.92 | 0.93 | 0.35 | 0.81 | 1.10 | 1.08 | 1.72 | 0 |
| 5.95 | 0 | 0.70 | 0.78 | 1.13 | 3.65 | 0.70 | 0.43 | 1.09 | 0.75 | 0.35 | 0.97 | 1.21 | 1.38 | 1.89 | 0 |

At 425 K:

| r (Å) | O–O | O–Pb | O–K | O–Br | O–Ca | Pb–Pb | Pb–K | Pb–Br | Pb–Ca | K–K | K–Br | K–Ca | Br–Br | Br–Ca | Ca–Ca |
| --- | --- | --- | --- | --- | --- | --- | --- | --- | --- | --- | --- | --- | --- | --- | --- |
| 1.95 | 0 | 0.05 | 0 | 0 | 0 | 0 | 0 | 0 | 0 | 0 | 0 | 0 | 0 | 0 | 0 |
| 2.05 | 0 | 5.67 | 0 | 0 | 0 | 0 | 0 | 0 | 0 | 0 | 0 | 0 | 0 | 0 | 0 |
| 2.15 | 0 | 33.18 | 0 | 0 | 0 | 0 | 0 | 0 | 0 | 0 | 0 | 0 | 0 | 0 | 0 |
| 2.25 | 0 | 37.79 | 0 | 0 | 0 | 0 | 0 | 0 | 0 | 0 | 0 | 0 | 0 | 0 | 0 |
| 2.35 | 0 | 14.01 | 0 | 0 | 0 | 0 | 0 | 0 | 0 | 0 | 0 | 0 | 0 | 0 | 0 |
| 2.45 | 0 | 2.91 | 0.02 | 0 | 0 | 0 | 0 | 0 | 0 | 0 | 0 | 0 | 0 | 0 | 0 |
| 2.55 | 0.65 | 0.48 | 0.06 | 0 | 0 | 0 | 0 | 0.03 | 0 | 0 | 0 | 0 | 0 | 0.16 | 0 |
| 2.65 | 10.58 | 0.14 | 0.42 | 0 | 0 | 0 | 0 | 0.42 | 0 | 0 | 0 | 0 | 0 | 2.11 | 0 |
| 2.75 | 19.84 | 0.03 | 0.85 | 0 | 0 | 0 | 0 | 1.57 | 0 | 0 | 0.02 | 0 | 0 | 7.45 | 0 |
| 2.85 | 17.59 | 0.02 | 0.79 | 0.02 | 0 | 0 | 0 | 3.18 | 0 | 0 | 0.21 | 0 | 0 | 11.59 | 0 |
| 2.95 | 5.71 | 0 | 1.23 | 0.01 | 0 | 0 | 0 | 3.73 | 0 | 0 | 1.09 | 0 | 0 | 7.96 | 0 |
| 3.05 | 0.69 | 0 | 1.17 | 0.20 | 0 | 0 | 0 | 3.57 | 0 | 0 | 2.87 | 0 | 0 | 4.48 | 0 |
| 3.15 | 0.11 | 0 | 1.19 | 0.77 | 0 | 0 | 0 | 3.03 | 0 | 0 | 4.44 | 0 | 0 | 2.33 | 0 |
| 3.25 | 0 | 0 | 1.17 | 1.49 | 0 | 0.11 | 0 | 2.41 | 0 | 0 | 5.17 | 0 | 0.02 | 1.24 | 0 |
| 3.35 | 0 | 0 | 0.85 | 2.25 | 0 | 0.48 | 0.01 | 1.96 | 0 | 0 | 4.60 | 0 | 0.04 | 0.50 | 0 |
| 3.45 | 0 | 0 | 0.68 | 2.88 | 0 | 1.58 | 0.05 | 1.67 | 0 | 0.01 | 3.85 | 0 | 0.18 | 0.09 | 0 |
| 3.55 | 0 | 0 | 0.63 | 3.04 | 0 | 2.08 | 0.08 | 1.43 | 0 | 0.03 | 2.85 | 0 | 0.43 | 0.13 | 0 |
| 3.65 | 0 | 0 | 0.50 | 3.21 | 0 | 2.29 | 0.18 | 1.17 | 0 | 0.05 | 2.16 | 0.16 | 0.92 | 0.04 | 0 |
| 3.75 | 0 | 0 | 0.37 | 2.86 | 0 | 3.09 | 0.48 | 0.97 | 0 | 0.19 | 1.48 | 0.23 | 1.45 | 0 | 0 |
| 3.85 | 0 | 0 | 0.23 | 2.19 | 0 | 3.86 | 0.74 | 0.86 | 0 | 0.29 | 1.05 | 0.90 | 2.00 | 0 | 0 |
| 3.95 | 0 | 0 | 0.31 | 1.88 | 0 | 3.30 | 1.12 | 0.78 | 0.10 | 0.51 | 0.84 | 1.58 | 2.37 | 0 | 0 |
| 4.05 | 0 | 0 | 0.37 | 1.19 | 0 | 1.92 | 1.60 | 0.72 | 0.14 | 0.79 | 0.70 | 2.71 | 2.61 | 0 | 0 |
| 4.15 | 0 | 0 | 0.43 | 0.99 | 0 | 0.76 | 1.89 | 0.61 | 0.18 | 1.20 | 0.61 | 2.92 | 2.46 | 0 | 0 |
| 4.25 | 0 | 0 | 0.61 | 0.53 | 0 | 0.30 | 2.17 | 0.56 | 0.95 | 1.61 | 0.51 | 3.45 | 2.38 | 0.03 | 0 |
| 4.35 | 0 | 0.01 | 0.63 | 0.42 | 0 | 0.25 | 2.22 | 0.54 | 1.16 | 2.07 | 0.38 | 2.98 | 2.04 | 0 | 0 |
| 4.45 | 0 | 0.06 | 0.78 | 0.31 | 0 | 0.35 | 2.34 | 0.46 | 2.04 | 2.15 | 0.30 | 3.08 | 1.84 | 0 | 0 |
| 4.55 | 0 | 0.24 | 1.00 | 0.32 | 0 | 0.52 | 2.22 | 0.43 | 2.86 | 2.20 | 0.27 | 2.54 | 1.48 | 0.03 | 0 |
| 4.65 | 0 | 0.88 | 1.00 | 0.36 | 0 | 0.45 | 2.43 | 0.44 | 2.05 | 2.24 | 0.25 | 2.63 | 1.24 | 0.07 | 0 |
| 4.75 | 0 | 1.58 | 1.04 | 0.36 | 0 | 0.67 | 2.31 | 0.40 | 2.25 | 2.11 | 0.21 | 1.90 | 1.07 | 0.02 | 0 |
| 4.85 | 0 | 1.79 | 1.12 | 0.51 | 0 | 0.80 | 2.09 | 0.39 | 1.59 | 2.00 | 0.18 | 1.73 | 0.84 | 0.18 | 0 |
| 4.95 | 0 | 1.32 | 1.08 | 0.56 | 0 | 0.96 | 2.02 | 0.49 | 0.89 | 1.83 | 0.18 | 1.84 | 0.76 | 0.12 | 0 |
| 5.05 | 0 | 0.60 | 1.04 | 0.60 | 0 | 0.86 | 1.91 | 0.47 | 0.49 | 1.62 | 0.21 | 1.96 | 0.62 | 0.20 | 0 |
| 5.15 | 0 | 0.21 | 1.21 | 0.75 | 0 | 0.89 | 1.75 | 0.53 | 0.59 | 1.40 | 0.19 | 1.58 | 0.57 | 0.28 | 0 |
| 5.25 | 0 | 0.06 | 1.24 | 0.89 | 0.16 | 0.83 | 1.58 | 0.65 | 0.48 | 1.31 | 0.22 | 1.17 | 0.52 | 0.56 | 0 |
| 5.35 | 0 | 0.14 | 1.43 | 1.05 | 0 | 0.77 | 1.34 | 0.71 | 0.71 | 1.01 | 0.27 | 1.22 | 0.52 | 0.69 | 0 |
| 5.45 | 0 | 0.23 | 1.61 | 1.21 | 0.29 | 0.78 | 1.09 | 0.74 | 1.03 | 0.85 | 0.31 | 0.85 | 0.51 | 1.08 | 0 |
| 5.55 | 0 | 0.29 | 1.73 | 1.36 | 0.63 | 0.71 | 0.96 | 0.88 | 0.94 | 0.74 | 0.37 | 0.75 | 0.58 | 1.33 | 0 |
| 5.65 | 0 | 0.41 | 1.55 | 1.36 | 0.74 | 0.52 | 0.83 | 0.84 | 1.24 | 0.63 | 0.46 | 0.82 | 0.66 | 1.70 | 0 |
| 5.75 | 0 | 0.44 | 1.39 | 1.31 | 1.36 | 0.49 | 0.69 | 0.89 | 1.25 | 0.59 | 0.57 | 0.89 | 0.78 | 1.79 | 0 |
| 5.85 | 0 | 0.58 | 1.12 | 1.41 | 2.63 | 0.53 | 0.60 | 0.90 | 1.16 | 0.48 | 0.69 | 0.99 | 1.04 | 1.51 | 0 |
| 5.95 | 0 | 0.62 | 1.07 | 1.22 | 3.63 | 0.77 | 0.53 | 0.91 | 1.12 | 0.49 | 0.88 | 1.08 | 1.18 | 1.72 | 0 |

At 550 K:

| r (Å) | O–O | O–Pb | O–K | O–Br | O–Ca | Pb–Pb | Pb–K | Pb–Br | Pb–Ca | K–K | K–Br | K–Ca | Br–Br | Br–Ca | Ca–Ca |
| --- | --- | --- | --- | --- | --- | --- | --- | --- | --- | --- | --- | --- | --- | --- | --- |
| 1.95 | 0 | 0.25 | 0 | 0 | 0 | 0 | 0 | 0 | 0 | 0 | 0 | 0 | 0 | 0 | 0 |
| 2.05 | 0 | 7.97 | 0 | 0 | 0 | 0 | 0 | 0 | 0 | 0 | 0 | 0 | 0 | 0 | 0 |
| 2.15 | 0 | 31.41 | 0 | 0 | 0 | 0 | 0 | 0 | 0 | 0 | 0 | 0 | 0 | 0 | 0 |
| 2.25 | 0 | 35.58 | 0 | 0 | 0 | 0 | 0 | 0 | 0 | 0 | 0 | 0 | 0 | 0 | 0 |
| 2.35 | 0 | 14.86 | 0.03 | 0 | 0 | 0 | 0 | 0 | 0 | 0 | 0 | 0 | 0 | 0 | 0 |
| 2.45 | 0 | 4.23 | 0.02 | 0 | 0 | 0 | 0 | 0 | 0 | 0 | 0 | 0 | 0 | 0 | 0 |
| 2.55 | 2.98 | 0.80 | 0.12 | 0 | 0 | 0 | 0 | 0.03 | 0 | 0 | 0 | 0 | 0 | 0.46 | 0 |
| 2.65 | 10.84 | 0.23 | 0.54 | 0 | 0 | 0 | 0 | 0.45 | 0 | 0 | 0.01 | 0 | 0 | 2.15 | 0 |
| 2.75 | 17.08 | 0.05 | 0.84 | 0 | 0 | 0 | 0 | 1.63 | 0 | 0 | 0.04 | 0 | 0 | 7.36 | 0 |
| 2.85 | 14.99 | 0.02 | 1.02 | 0.01 | 0 | 0 | 0 | 2.99 | 0 | 0 | 0.35 | 0 | 0 | 9.48 | 0 |
| 2.95 | 6.75 | 0 | 1.31 | 0.05 | 0 | 0 | 0 | 3.51 | 0 | 0 | 1.39 | 0 | 0 | 7.79 | 0 |
| 3.05 | 2.48 | 0 | 1.17 | 0.34 | 0 | 0 | 0 | 3.59 | 0 | 0 | 2.83 | 0 | 0 | 4.67 | 0 |
| 3.15 | 0.66 | 0 | 1.13 | 0.74 | 0 | 0 | 0 | 2.96 | 0 | 0 | 4.24 | 0 | 0 | 2.47 | 0 |
| 3.25 | 0 | 0 | 1.04 | 1.38 | 0 | 0.08 | 0.01 | 2.44 | 0 | 0 | 4.76 | 0 | 0.02 | 1.73 | 0 |
| 3.35 | 0 | 0 | 0.75 | 2.10 | 0 | 0.46 | 0.02 | 2.00 | 0 | 0.01 | 4.37 | 0 | 0.10 | 0.85 | 0 |
| 3.45 | 0 | 0 | 0.81 | 2.63 | 0 | 1.51 | 0.05 | 1.71 | 0 | 0 | 3.64 | 0.05 | 0.24 | 0.51 | 0 |
| 3.55 | 0 | 0 | 0.54 | 2.80 | 0 | 2.06 | 0.10 | 1.52 | 0 | 0.04 | 2.82 | 0 | 0.58 | 0.35 | 0 |
| 3.65 | 0 | 0 | 0.47 | 3.04 | 0 | 2.40 | 0.31 | 1.31 | 0 | 0.10 | 2.16 | 0.24 | 0.97 | 0.08 | 0 |
| 3.75 | 0 | 0 | 0.40 | 2.84 | 0 | 3.28 | 0.51 | 1.11 | 0.06 | 0.16 | 1.53 | 0.35 | 1.44 | 0.18 | 0 |
| 3.85 | 0 | 0 | 0.26 | 2.16 | 0 | 3.97 | 0.84 | 0.96 | 0.05 | 0.41 | 1.23 | 0.77 | 1.78 | 0.13 | 0 |
| 3.95 | 0 | 0 | 0.35 | 1.88 | 0 | 3.12 | 1.10 | 0.85 | 0.05 | 0.63 | 0.95 | 1.29 | 2.24 | 0.14 | 0 |
| 4.05 | 0 | 0 | 0.31 | 1.36 | 0 | 1.95 | 1.51 | 0.68 | 0 | 0.88 | 0.75 | 1.46 | 2.22 | 0.07 | 0 |
| 4.15 | 0 | 0.01 | 0.29 | 1.10 | 0 | 0.84 | 1.79 | 0.64 | 0.41 | 1.06 | 0.58 | 2.30 | 2.40 | 0.09 | 0 |
| 4.25 | 0 | 0.03 | 0.43 | 0.78 | 0 | 0.41 | 2.02 | 0.52 | 0.61 | 1.54 | 0.52 | 3.31 | 2.23 | 0.01 | 0 |
| 4.35 | 0 | 0.03 | 0.56 | 0.55 | 0 | 0.17 | 2.13 | 0.46 | 1.25 | 1.81 | 0.41 | 3.22 | 2.08 | 0.01 | 0 |
| 4.45 | 0 | 0.13 | 0.76 | 0.39 | 0 | 0.39 | 2.21 | 0.43 | 1.71 | 1.97 | 0.39 | 3.13 | 1.82 | 0.15 | 0 |
| 4.55 | 0 | 0.44 | 0.85 | 0.36 | 0 | 0.46 | 2.23 | 0.39 | 2.14 | 2.12 | 0.30 | 3.57 | 1.58 | 0.08 | 0 |
| 4.65 | 0 | 0.97 | 1.05 | 0.33 | 0 | 0.63 | 2.20 | 0.40 | 2.09 | 2.06 | 0.27 | 3.20 | 1.31 | 0.13 | 0 |
| 4.75 | 0 | 1.45 | 1.11 | 0.44 | 0 | 0.92 | 2.20 | 0.38 | 2.07 | 2.04 | 0.24 | 2.78 | 1.13 | 0.14 | 0 |
| 4.85 | 0 | 1.53 | 1.13 | 0.47 | 0 | 0.89 | 2.18 | 0.45 | 1.58 | 2.04 | 0.23 | 2.24 | 0.96 | 0.20 | 0 |
| 4.95 | 0 | 1.27 | 1.07 | 0.52 | 0 | 0.79 | 1.99 | 0.44 | 1.13 | 1.90 | 0.22 | 2.08 | 0.84 | 0.09 | 0 |
| 5.05 | 0 | 0.63 | 1.27 | 0.61 | 0 | 0.85 | 1.88 | 0.48 | 1.64 | 1.80 | 0.22 | 1.71 | 0.71 | 0.19 | 0 |
| 5.15 | 0 | 0.27 | 1.30 | 0.80 | 0.16 | 0.88 | 1.74 | 0.52 | 0.98 | 1.50 | 0.21 | 1.29 | 0.63 | 0.27 | 0 |
| 5.25 | 0 | 0.16 | 1.17 | 1.05 | 0.24 | 0.89 | 1.53 | 0.61 | 0.49 | 1.28 | 0.22 | 1.09 | 0.54 | 0.40 | 0 |
| 5.35 | 0 | 0.14 | 1.34 | 1.18 | 0.38 | 0.82 | 1.39 | 0.70 | 0.91 | 1.05 | 0.29 | 0.76 | 0.55 | 0.61 | 0 |
| 5.45 | 0 | 0.17 | 1.71 | 1.35 | 0.37 | 0.73 | 1.19 | 0.80 | 0.82 | 0.90 | 0.31 | 0.82 | 0.56 | 0.89 | 0 |
| 5.55 | 0 | 0.32 | 1.51 | 1.42 | 1.06 | 0.53 | 1.03 | 0.79 | 0.74 | 0.74 | 0.38 | 0.87 | 0.62 | 1.26 | 0 |
| 5.65 | 0 | 0.45 | 1.52 | 1.40 | 1.56 | 0.51 | 0.86 | 0.88 | 0.87 | 0.62 | 0.48 | 0.92 | 0.70 | 1.25 | 0 |
| 5.75 | 0 | 0.60 | 1.33 | 1.30 | 1.44 | 0.49 | 0.78 | 0.92 | 0.98 | 0.62 | 0.63 | 0.94 | 0.83 | 1.55 | 0 |
| 5.85 | 0 | 0.58 | 1.39 | 1.27 | 1.66 | 0.62 | 0.74 | 0.92 | 0.81 | 0.54 | 0.66 | 1.03 | 1.02 | 1.63 | 0 |
| 5.95 | 0 | 0.65 | 1.21 | 1.24 | 2.09 | 0.71 | 0.61 | 1.00 | 0.85 | 0.51 | 0.88 | 1.04 | 1.15 | 1.62 | 0 |

At 675 K:

| r (Å) | O–O | O–Pb | O–K | O–Br | O–Ca | Pb–Pb | Pb–K | Pb–Br | Pb–Ca | K–K | K–Br | K–Ca | Br–Br | Br–Ca | Ca–Ca |
| --- | --- | --- | --- | --- | --- | --- | --- | --- | --- | --- | --- | --- | --- | --- | --- |
| 1.95 | 0 | 0.42 | 0 | 0 | 0 | 0 | 0 | 0 | 0 | 0 | 0 | 0 | 0 | 0 | 0 |
| 2.05 | 0 | 8.65 | 0 | 0 | 0 | 0 | 0 | 0 | 0 | 0 | 0 | 0 | 0 | 0 | 0 |
| 2.15 | 0 | 32.02 | 0 | 0 | 0 | 0 | 0 | 0 | 0 | 0 | 0 | 0 | 0 | 0 | 0 |
| 2.25 | 0 | 33.59 | 0 | 0 | 0 | 0 | 0 | 0 | 0 | 0 | 0 | 0 | 0 | 0 | 0 |
| 2.35 | 0 | 15.10 | 0.02 | 0 | 0 | 0 | 0 | 0 | 0 | 0 | 0 | 0 | 0 | 0 | 0 |
| 2.45 | 0.36 | 5.44 | 0.07 | 0 | 0 | 0 | 0 | 0 | 0 | 0 | 0 | 0 | 0 | 0.05 | 0 |
| 2.55 | 4.10 | 1.47 | 0.23 | 0 | 0 | 0 | 0 | 0.08 | 0 | 0 | 0 | 0 | 0 | 0.25 | 0 |
| 2.65 | 9.31 | 0.26 | 0.63 | 0 | 0 | 0 | 0 | 0.58 | 0 | 0 | 0.01 | 0 | 0 | 3.34 | 0 |
| 2.75 | 17.81 | 0.08 | 0.83 | 0 | 0 | 0 | 0 | 1.82 | 0 | 0 | 0.11 | 0 | 0 | 6.53 | 0 |
| 2.85 | 15.07 | 0.05 | 1.08 | 0.01 | 0 | 0 | 0 | 2.90 | 0 | 0 | 0.50 | 0 | 0 | 9.25 | 0 |
| 2.95 | 7.97 | 0.05 | 1.04 | 0.07 | 0 | 0 | 0 | 3.57 | 0 | 0 | 1.70 | 0 | 0 | 7.95 | 0 |
| 3.05 | 2.27 | 0 | 1.00 | 0.30 | 0 | 0 | 0 | 3.13 | 0 | 0 | 2.94 | 0 | 0 | 4.67 | 0 |
| 3.15 | 0.22 | 0 | 0.81 | 0.74 | 0 | 0 | 0 | 2.89 | 0 | 0.01 | 3.94 | 0 | 0.01 | 3.15 | 0 |
| 3.25 | 0.11 | 0 | 0.87 | 1.36 | 0 | 0.04 | 0 | 2.34 | 0 | 0.01 | 4.30 | 0 | 0.04 | 1.55 | 0 |
| 3.35 | 0 | 0 | 0.91 | 1.94 | 0 | 0.48 | 0.03 | 2.06 | 0 | 0.03 | 3.97 | 0 | 0.12 | 0.92 | 0 |
| 3.45 | 0 | 0 | 0.63 | 2.50 | 0 | 1.43 | 0.09 | 1.79 | 0 | 0.03 | 3.52 | 0.05 | 0.32 | 0.52 | 0 |
| 3.55 | 0 | 0 | 0.50 | 2.79 | 0 | 2.35 | 0.13 | 1.56 | 0 | 0.11 | 2.69 | 0.22 | 0.61 | 0.27 | 0 |
| 3.65 | 0 | 0 | 0.55 | 2.83 | 0 | 2.94 | 0.25 | 1.23 | 0 | 0.21 | 2.11 | 0.29 | 0.98 | 0.17 | 0 |
| 3.75 | 0 | 0 | 0.45 | 2.82 | 0 | 3.00 | 0.52 | 1.13 | 0 | 0.24 | 1.72 | 0.55 | 1.45 | 0.08 | 0 |
| 3.85 | 0 | 0 | 0.41 | 2.32 | 0 | 3.63 | 0.69 | 0.92 | 0 | 0.43 | 1.30 | 0.93 | 1.78 | 0.06 | 0 |
| 3.95 | 0 | 0 | 0.40 | 1.92 | 0 | 3.10 | 1.09 | 0.83 | 0.05 | 0.58 | 1.00 | 1.17 | 2.02 | 0.07 | 0 |
| 4.05 | 0 | 0 | 0.53 | 1.42 | 0 | 1.97 | 1.42 | 0.72 | 0.29 | 0.91 | 0.90 | 2.10 | 2.16 | 0.05 | 0 |
| 4.15 | 0 | 0.01 | 0.52 | 1.17 | 0 | 0.98 | 1.65 | 0.61 | 0.52 | 1.19 | 0.67 | 2.45 | 2.13 | 0.02 | 0 |
| 4.25 | 0 | 0.02 | 0.45 | 0.86 | 0 | 0.46 | 1.71 | 0.59 | 0.49 | 1.48 | 0.57 | 3.01 | 2.08 | 0.06 | 0 |
| 4.35 | 0 | 0.11 | 0.76 | 0.57 | 0 | 0.26 | 1.91 | 0.52 | 0.81 | 1.68 | 0.50 | 3.12 | 2.03 | 0.03 | 0 |
| 4.45 | 0 | 0.19 | 0.71 | 0.52 | 0 | 0.27 | 2.23 | 0.48 | 1.67 | 1.76 | 0.42 | 2.97 | 1.80 | 0.03 | 0 |
| 4.55 | 0 | 0.57 | 0.79 | 0.46 | 0 | 0.44 | 2.30 | 0.44 | 1.71 | 1.85 | 0.35 | 2.64 | 1.67 | 0.08 | 0 |
| 4.65 | 0 | 1.01 | 1.00 | 0.48 | 0 | 0.54 | 2.22 | 0.44 | 1.72 | 2.14 | 0.31 | 2.26 | 1.41 | 0.12 | 0 |
| 4.75 | 0 | 1.38 | 1.02 | 0.43 | 0 | 0.68 | 2.34 | 0.48 | 2.19 | 1.99 | 0.28 | 2.29 | 1.18 | 0.11 | 0 |
| 4.85 | 0 | 1.46 | 0.93 | 0.48 | 0 | 0.76 | 2.21 | 0.44 | 1.89 | 1.94 | 0.29 | 1.99 | 0.98 | 0.10 | 0 |
| 4.95 | 0 | 1.10 | 1.09 | 0.57 | 0 | 1.00 | 1.98 | 0.51 | 1.58 | 1.89 | 0.28 | 2.22 | 0.89 | 0.19 | 0 |
| 5.05 | 0 | 0.81 | 0.99 | 0.64 | 0 | 0.96 | 1.96 | 0.50 | 0.83 | 1.62 | 0.23 | 1.85 | 0.78 | 0.37 | 0 |
| 5.15 | 0 | 0.31 | 0.94 | 0.78 | 0.08 | 0.87 | 1.72 | 0.55 | 1.10 | 1.54 | 0.25 | 1.49 | 0.68 | 0.42 | 0 |
| 5.25 | 0 | 0.21 | 1.09 | 0.97 | 0.24 | 0.83 | 1.45 | 0.64 | 0.73 | 1.42 | 0.25 | 1.21 | 0.66 | 0.54 | 0 |
| 5.35 | 0 | 0.23 | 1.42 | 1.03 | 0.16 | 0.73 | 1.46 | 0.66 | 0.87 | 1.10 | 0.27 | 1.11 | 0.66 | 0.58 | 0 |
| 5.45 | 0 | 0.21 | 1.42 | 1.23 | 0.37 | 0.73 | 1.26 | 0.75 | 0.76 | 0.97 | 0.35 | 1.10 | 0.60 | 0.85 | 0 |
| 5.55 | 0 | 0.29 | 1.40 | 1.30 | 0.22 | 0.63 | 1.10 | 0.84 | 1.13 | 0.83 | 0.40 | 1.06 | 0.62 | 1.05 | 0 |
| 5.65 | 0 | 0.39 | 1.49 | 1.29 | 1.11 | 0.63 | 0.93 | 0.89 | 1.09 | 0.79 | 0.50 | 0.84 | 0.72 | 1.10 | 0 |
| 5.75 | 0 | 0.46 | 1.41 | 1.22 | 1.55 | 0.63 | 0.87 | 0.88 | 1.12 | 0.63 | 0.60 | 1.11 | 0.84 | 1.49 | 0 |
| 5.85 | 0 | 0.55 | 1.27 | 1.31 | 2.60 | 0.59 | 0.74 | 0.95 | 1.35 | 0.60 | 0.72 | 1.09 | 0.95 | 1.44 | 0 |
| 5.95 | 0 | 0.57 | 1.41 | 1.22 | 2.58 | 0.61 | 0.70 | 0.91 | 0.89 | 0.64 | 0.84 | 0.94 | 1.09 | 1.61 | 0 |

At 800 K:

| r (Å) | O–O | O–Pb | O–K | O–Br | O–Ca | Pb–Pb | Pb–K | Pb–Br | Pb–Ca | K–K | K–Br | K–Ca | Br–Br | Br–Ca | Ca–Ca |
| --- | --- | --- | --- | --- | --- | --- | --- | --- | --- | --- | --- | --- | --- | --- | --- |
| 1.95 | 0 | 0.86 | 0 | 0 | 0 | 0 | 0 | 0 | 0 | 0 | 0 | 0 | 0 | 0 | 0 |
| 2.05 | 0 | 12.82 | 0 | 0 | 0 | 0 | 0 | 0 | 0 | 0 | 0 | 0 | 0 | 0 | 0 |
| 2.15 | 0 | 29.33 | 0 | 0 | 0 | 0 | 0 | 0 | 0 | 0 | 0 | 0 | 0 | 0 | 0 |
| 2.25 | 0 | 31.49 | 0 | 0 | 0 | 0 | 0 | 0 | 0 | 0 | 0 | 0 | 0 | 0 | 0 |
| 2.35 | 0 | 15.66 | 0 | 0 | 0 | 0 | 0 | 0 | 0 | 0 | 0 | 0 | 0 | 0 | 0 |
| 2.45 | 0.75 | 6.16 | 0.17 | 0 | 0 | 0 | 0 | 0 | 0 | 0 | 0 | 0 | 0 | 0.05 | 0 |
| 2.55 | 5.45 | 2.61 | 0.35 | 0 | 0 | 0 | 0 | 0.16 | 0 | 0 | 0 | 0 | 0 | 0.53 | 0 |
| 2.65 | 11.87 | 0.62 | 0.39 | 0 | 0 | 0 | 0 | 0.75 | 0 | 0 | 0.03 | 0 | 0 | 3.29 | 0 |
| 2.75 | 12.42 | 0.30 | 0.80 | 0 | 0 | 0 | 0 | 1.99 | 0 | 0 | 0.18 | 0 | 0 | 6.57 | 0 |
| 2.85 | 14.24 | 0.08 | 0.94 | 0.05 | 0 | 0 | 0 | 3.01 | 0 | 0 | 0.78 | 0 | 0 | 8.42 | 0 |
| 2.95 | 8.95 | 0.02 | 0.77 | 0.11 | 0 | 0 | 0 | 3.56 | 0 | 0 | 1.81 | 0 | 0 | 7.97 | 0 |
| 3.05 | 3.47 | 0 | 0.93 | 0.50 | 0 | 0 | 0 | 2.94 | 0 | 0 | 3.02 | 0 | 0 | 4.63 | 0 |
| 3.15 | 1.15 | 0.02 | 0.68 | 0.82 | 0 | 0 | 0.01 | 2.72 | 0 | 0 | 3.85 | 0 | 0.03 | 3.06 | 0 |
| 3.25 | 0.22 | 0.02 | 0.66 | 1.46 | 0 | 0.27 | 0.01 | 2.45 | 0 | 0.01 | 3.86 | 0 | 0.05 | 1.82 | 0 |
| 3.35 | 0.10 | 0 | 0.69 | 1.79 | 0 | 0.70 | 0.05 | 2.12 | 0 | 0.05 | 3.66 | 0 | 0.16 | 1.15 | 0 |
| 3.45 | 0 | 0 | 0.76 | 2.50 | 0 | 1.45 | 0.08 | 1.70 | 0 | 0.05 | 3.25 | 0 | 0.38 | 0.65 | 0 |
| 3.55 | 0 | 0 | 0.68 | 2.71 | 0 | 2.44 | 0.21 | 1.49 | 0 | 0.14 | 2.58 | 0.14 | 0.73 | 0.50 | 0 |
| 3.65 | 0 | 0 | 0.61 | 2.72 | 0 | 2.78 | 0.37 | 1.22 | 0.06 | 0.17 | 2.09 | 0.34 | 1.03 | 0.21 | 0 |
| 3.75 | 0 | 0 | 0.54 | 2.30 | 0 | 3.13 | 0.49 | 1.06 | 0 | 0.26 | 1.68 | 0.41 | 1.40 | 0.20 | 0 |
| 3.85 | 0 | 0 | 0.44 | 2.05 | 0 | 3.28 | 0.74 | 0.90 | 0.17 | 0.47 | 1.39 | 0.35 | 1.61 | 0.23 | 0 |
| 3.95 | 0 | 0 | 0.53 | 1.72 | 0 | 3.07 | 0.98 | 0.86 | 0.21 | 0.67 | 1.11 | 0.99 | 1.92 | 0.18 | 0 |
| 4.05 | 0 | 0 | 0.63 | 1.56 | 0 | 2.00 | 1.17 | 0.70 | 0.25 | 0.82 | 0.87 | 1.75 | 1.96 | 0.17 | 0 |
| 4.15 | 0 | 0.05 | 0.45 | 1.22 | 0 | 1.35 | 1.52 | 0.65 | 0.58 | 1.12 | 0.76 | 2.26 | 2.04 | 0.13 | 0 |
| 4.25 | 0 | 0.07 | 0.46 | 1.03 | 0 | 0.77 | 1.68 | 0.51 | 0.97 | 1.36 | 0.61 | 2.57 | 1.88 | 0.09 | 0 |
| 4.35 | 0 | 0.21 | 0.63 | 0.91 | 0 | 0.46 | 2.07 | 0.55 | 1.28 | 1.45 | 0.58 | 2.30 | 1.80 | 0.08 | 0 |
| 4.45 | 0 | 0.40 | 0.64 | 0.72 | 0 | 0.38 | 1.95 | 0.50 | 1.60 | 1.69 | 0.49 | 2.49 | 1.73 | 0.07 | 0 |
| 4.55 | 0 | 0.73 | 0.68 | 0.63 | 0 | 0.46 | 2.15 | 0.47 | 1.17 | 1.71 | 0.46 | 2.63 | 1.61 | 0.11 | 0 |
| 4.65 | 0 | 0.94 | 0.76 | 0.53 | 0 | 0.62 | 2.23 | 0.50 | 2.00 | 1.92 | 0.39 | 3.02 | 1.42 | 0.08 | 0 |
| 4.75 | 0 | 1.24 | 0.87 | 0.53 | 0.10 | 0.64 | 2.10 | 0.47 | 1.92 | 1.92 | 0.35 | 2.59 | 1.28 | 0.17 | 0 |
| 4.85 | 0 | 1.11 | 1.02 | 0.59 | 0 | 0.78 | 2.19 | 0.46 | 1.56 | 1.92 | 0.31 | 2.49 | 1.11 | 0.22 | 0 |
| 4.95 | 0 | 1.24 | 1.06 | 0.62 | 0 | 0.67 | 2.02 | 0.48 | 1.63 | 1.77 | 0.31 | 2.11 | 0.97 | 0.25 | 0 |
| 5.05 | 0 | 0.83 | 1.06 | 0.72 | 0 | 0.75 | 1.92 | 0.55 | 1.01 | 1.62 | 0.32 | 2.20 | 0.86 | 0.25 | 0 |
| 5.15 | 0 | 0.43 | 1.28 | 0.78 | 0.09 | 0.71 | 1.71 | 0.60 | 1.04 | 1.59 | 0.29 | 1.75 | 0.81 | 0.33 | 0 |
| 5.25 | 0 | 0.28 | 1.45 | 0.96 | 0.25 | 0.62 | 1.55 | 0.64 | 0.88 | 1.47 | 0.31 | 1.64 | 0.77 | 0.43 | 0 |
| 5.35 | 0 | 0.29 | 1.47 | 1.05 | 0.48 | 0.62 | 1.35 | 0.70 | 0.93 | 1.20 | 0.35 | 1.36 | 0.77 | 0.59 | 0 |
| 5.45 | 0 | 0.22 | 1.50 | 1.19 | 0.70 | 0.71 | 1.22 | 0.80 | 0.73 | 1.03 | 0.40 | 1.19 | 0.73 | 0.85 | 0 |
| 5.55 | 0 | 0.37 | 1.35 | 1.24 | 0.60 | 0.72 | 1.16 | 0.80 | 0.87 | 0.94 | 0.45 | 1.25 | 0.75 | 0.94 | 0 |
| 5.65 | 0 | 0.44 | 1.60 | 1.12 | 1.08 | 0.64 | 1.16 | 0.87 | 0.97 | 0.82 | 0.52 | 1.11 | 0.80 | 0.98 | 0 |
| 5.75 | 0 | 0.63 | 1.53 | 1.20 | 1.94 | 0.64 | 0.91 | 0.87 | 0.73 | 0.80 | 0.60 | 1.25 | 0.92 | 1.52 | 0 |
| 5.85 | 0 | 0.58 | 1.47 | 1.12 | 1.68 | 0.63 | 0.90 | 0.97 | 0.90 | 0.71 | 0.70 | 1.12 | 1.00 | 1.18 | 0 |
| 5.95 | 0 | 0.64 | 1.38 | 1.11 | 3.11 | 0.77 | 0.87 | 0.97 | 0.92 | 0.71 | 0.81 | 1.33 | 1.04 | 1.49 | 0 |

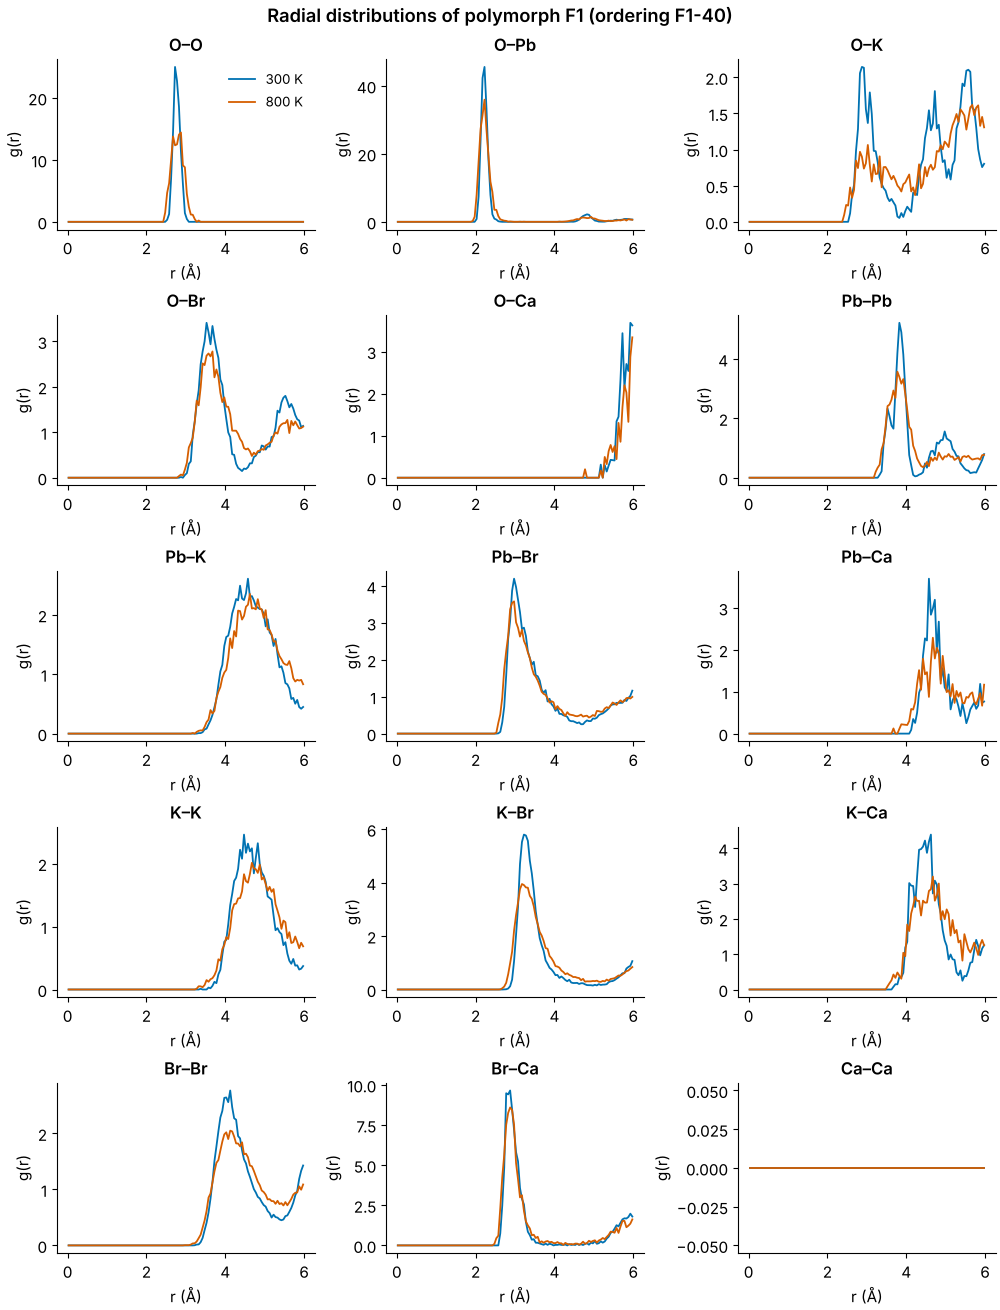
The radial distribution of each pair of elements in polymorph F1 (ordering F1-40), at 300 and 800 K.

The number of neighbours is the integral of 4πr²ρ g(r) out to the minimum after the first peak, on the finer steps. A peak under 0.8 doesn't count, and a pair is left out unless g(r), smoothed, then falls to under 1 and under 0.6 of the peak within the range gathered.

| T (K) | Pair | Peak (Å) | Height | Minimum (Å) | Of the second round the first | Of the first round the second |
| --- | --- | --- | --- | --- | --- | --- |
| 300 | O–O | 2.73 | 25.0 | 3.20 | 1.00 | 1.00 |
| 425 | O–O | 2.78 | 20.9 | 3.35 | 1.00 | 1.00 |
| 550 | O–O | 2.78 | 18.4 | 3.35 | 1.00 | 1.00 |
| 675 | O–O | 2.73 | 18.9 | 3.40 | 1.00 | 1.00 |
| 800 | O–O | 2.88 | 14.4 | 3.50 | 1.00 | 1.00 |
| 300 | O–Pb | 2.23 | 45.6 | 2.80 | 3.00 | 1.09 |
| 425 | O–Pb | 2.23 | 44.7 | 3.00 | 3.00 | 1.09 |
| 550 | O–Pb | 2.23 | 39.7 | 3.05 | 3.00 | 1.09 |
| 675 | O–Pb | 2.18 | 37.1 | 3.10 | 3.00 | 1.09 |
| 800 | O–Pb | 2.23 | 35.9 | 3.40 | 3.00 | 1.09 |
| 300 | O–K | 2.88 | 2.1 | 3.90 | 1.00 | 0.25 |
| 425 | O–K | 3.12 | 1.4 | 3.90 | 0.96 | 0.24 |
| 550 | O–K | 3.12 | 1.5 | 3.95 | 0.98 | 0.25 |
| 675 | O–K | 2.83 | 1.1 | 3.90 | 0.91 | 0.23 |
| 800 | O–K | 2.83 | 1.0 | 4.20 | 1.07 | 0.27 |
| 300 | O–Br | 3.53 | 3.4 | 4.45 | 6.05 | 0.76 |
| 425 | O–Br | 3.62 | 3.3 | 4.55 | 6.18 | 0.77 |
| 550 | O–Br | 3.68 | 3.1 | 4.65 | 6.29 | 0.79 |
| 675 | O–Br | 3.58 | 3.1 | 4.80 | 6.53 | 0.82 |
| 800 | O–Br | 3.68 | 2.8 | 4.75 | 6.40 | 0.80 |
| 300 | Pb–Pb | 3.83 | 5.2 | 4.30 | 1.82 | 1.82 |
| 425 | Pb–Pb | 3.83 | 3.9 | 4.35 | 1.84 | 1.84 |
| 550 | Pb–Pb | 3.83 | 4.0 | 4.35 | 1.84 | 1.84 |
| 675 | Pb–Pb | 3.83 | 3.6 | 4.40 | 1.85 | 1.85 |
| 800 | Pb–Pb | 3.78 | 3.6 | 4.45 | 1.91 | 1.91 |
| 300 | Pb–Br | 2.98 | 4.2 | 4.70 | 6.59 | 2.27 |
| 425 | Pb–Br | 2.98 | 3.9 | 4.80 | 6.62 | 2.28 |
| 550 | Pb–Br | 3.03 | 3.7 | 4.60 | 6.23 | 2.14 |
| 675 | Pb–Br | 2.98 | 3.8 | 4.60 | 6.11 | 2.10 |
| 800 | Pb–Br | 2.98 | 3.6 | 4.90 | 6.50 | 2.24 |
| 300 | Pb–Ca | 4.58 | 3.7 | 5.55 | 0.27 | 2.92 |
| 425 | Pb–Ca | 4.58 | 3.7 | 5.20 | 0.19 | 2.11 |
| 550 | Pb–Ca | 4.73 | 2.6 | 5.30 | 0.21 | 2.28 |
| 675 | Pb–Ca | 4.73 | 2.5 | 5.30 | 0.20 | 2.15 |
| 800 | Pb–Ca | 4.67 | 2.3 | 5.50 | 0.22 | 2.45 |
| 675 | K–K | 4.67 | 2.2 | 5.85 | 5.73 | 5.73 |
| 300 | K–Br | 3.23 | 5.8 | 5.00 | 7.78 | 3.89 |
| 425 | K–Br | 3.23 | 5.2 | 4.90 | 7.69 | 3.84 |
| 550 | K–Br | 3.23 | 4.8 | 5.15 | 7.89 | 3.95 |
| 675 | K–Br | 3.23 | 4.4 | 5.10 | 7.79 | 3.90 |
| 800 | K–Br | 3.18 | 3.9 | 5.20 | 7.81 | 3.91 |
| 300 | K–Ca | 4.62 | 4.4 | 5.45 | 0.43 | 6.91 |
| 425 | K–Ca | 4.23 | 3.8 | 5.60 | 0.44 | 7.11 |
| 550 | K–Ca | 4.58 | 3.6 | 5.40 | 0.42 | 6.67 |
| 675 | K–Ca | 4.28 | 3.5 | 5.65 | 0.44 | 7.04 |
| 300 | Br–Br | 4.12 | 2.8 | 5.45 | 9.48 | 9.48 |
| 425 | Br–Br | 4.03 | 2.6 | 5.35 | 9.00 | 9.00 |
| 550 | Br–Br | 4.12 | 2.4 | 5.40 | 9.10 | 9.10 |
| 675 | Br–Br | 4.08 | 2.2 | 5.50 | 9.32 | 9.32 |
| 800 | Br–Br | 4.12 | 2.0 | 5.50 | 9.15 | 9.15 |
| 300 | Br–Ca | 2.88 | 9.7 | 4.05 | 0.20 | 6.42 |
| 425 | Br–Ca | 2.83 | 11.8 | 3.80 | 0.19 | 6.01 |
| 550 | Br–Ca | 2.83 | 10.3 | 4.35 | 0.19 | 6.16 |
| 675 | Br–Ca | 2.83 | 9.8 | 4.15 | 0.19 | 6.04 |
| 800 | Br–Ca | 2.88 | 8.6 | 4.45 | 0.19 | 6.20 |

#### Vibrational spectra

Each element's spectrum is the power of the Fourier transform of its velocities, in overlapping windows of 4 ps, with the frequencies corrected for the time step. For comparison the 768 harmonic modes of the same box were found at 0 K by finite displacements, up to 16.0 THz, and none is imaginary beyond 0.3i THz. The difference between the two is from expansion and anharmonic motion.

The spectrum of O in 1/THz, smoothed by a Gaussian of σ = 0.15 THz, up to 18.4 THz and without the empty rows:

| THz | Harmonic | 300 K | 425 K | 550 K | 675 K | 800 K |
| --- | --- | --- | --- | --- | --- | --- |
| 0.12 | 0.002 | 0.002 | 0.004 | 0.004 | 0.004 | 0.006 |
| 0.38 | 0.005 | 0.008 | 0.016 | 0.013 | 0.015 | 0.014 |
| 0.62 | 0.015 | 0.017 | 0.028 | 0.022 | 0.025 | 0.022 |
| 0.88 | 0.020 | 0.023 | 0.030 | 0.024 | 0.027 | 0.023 |
| 1.12 | 0.021 | 0.023 | 0.028 | 0.022 | 0.025 | 0.021 |
| 1.38 | 0.021 | 0.021 | 0.026 | 0.021 | 0.023 | 0.018 |
| 1.62 | 0.017 | 0.018 | 0.024 | 0.018 | 0.020 | 0.016 |
| 1.88 | 0.014 | 0.016 | 0.020 | 0.015 | 0.016 | 0.014 |
| 2.12 | 0.013 | 0.014 | 0.016 | 0.014 | 0.015 | 0.014 |
| 2.38 | 0.016 | 0.014 | 0.015 | 0.014 | 0.017 | 0.015 |
| 2.62 | 0.018 | 0.017 | 0.021 | 0.018 | 0.023 | 0.017 |
| 2.88 | 0.021 | 0.021 | 0.032 | 0.025 | 0.032 | 0.021 |
| 3.12 | 0.021 | 0.024 | 0.036 | 0.028 | 0.033 | 0.024 |
| 3.38 | 0.018 | 0.020 | 0.029 | 0.022 | 0.026 | 0.022 |
| 3.62 | 0.018 | 0.017 | 0.023 | 0.018 | 0.021 | 0.020 |
| 3.88 | 0.021 | 0.017 | 0.020 | 0.017 | 0.019 | 0.021 |
| 4.12 | 0.015 | 0.013 | 0.017 | 0.015 | 0.019 | 0.021 |
| 4.38 | 0.003 | 0.008 | 0.015 | 0.014 | 0.021 | 0.023 |
| 4.62 | 0.002 | 0.007 | 0.016 | 0.015 | 0.025 | 0.029 |
| 4.88 | 0.002 | 0.008 | 0.020 | 0.019 | 0.032 | 0.038 |
| 5.12 | 0.001 | 0.011 | 0.031 | 0.025 | 0.043 | 0.049 |
| 5.38 | 0.001 | 0.016 | 0.050 | 0.037 | 0.060 | 0.065 |
| 5.62 | 0.001 | 0.030 | 0.068 | 0.058 | 0.076 | 0.078 |
| 5.88 | 0.003 | 0.056 | 0.080 | 0.079 | 0.085 | 0.080 |
| 6.12 | 0.001 | 0.087 | 0.096 | 0.090 | 0.092 | 0.077 |
| 6.38 | 0.000 | 0.114 | 0.106 | 0.093 | 0.096 | 0.081 |
| 6.62 | 0.004 | 0.141 | 0.102 | 0.094 | 0.094 | 0.087 |
| 6.88 | 0.152 | 0.155 | 0.105 | 0.094 | 0.100 | 0.093 |
| 7.12 | 0.345 | 0.145 | 0.113 | 0.096 | 0.102 | 0.094 |
| 7.38 | 0.055 | 0.125 | 0.106 | 0.099 | 0.087 | 0.088 |
| 7.62 | 0.119 | 0.104 | 0.083 | 0.085 | 0.071 | 0.076 |
| 7.88 | 0.361 | 0.075 | 0.057 | 0.064 | 0.059 | 0.066 |
| 8.12 | 0.103 | 0.045 | 0.037 | 0.051 | 0.047 | 0.060 |
| 8.38 | 0.002 | 0.027 | 0.027 | 0.042 | 0.038 | 0.054 |
| 8.62 | 0.000 | 0.021 | 0.023 | 0.035 | 0.035 | 0.053 |
| 8.88 | 0.000 | 0.019 | 0.021 | 0.033 | 0.035 | 0.055 |
| 9.12 | 0.000 | 0.017 | 0.021 | 0.036 | 0.038 | 0.053 |
| 9.38 | 0.000 | 0.017 | 0.025 | 0.044 | 0.048 | 0.051 |
| 9.62 | 0.000 | 0.026 | 0.033 | 0.064 | 0.064 | 0.057 |
| 9.88 | 0.000 | 0.052 | 0.055 | 0.084 | 0.075 | 0.068 |
| 10.12 | 0.030 | 0.107 | 0.097 | 0.099 | 0.084 | 0.070 |
| 10.38 | 0.282 | 0.152 | 0.137 | 0.095 | 0.086 | 0.069 |
| 10.62 | 0.301 | 0.123 | 0.124 | 0.073 | 0.071 | 0.064 |
| 10.88 | 0.037 | 0.062 | 0.074 | 0.052 | 0.055 | 0.057 |
| 11.12 | 0.000 | 0.030 | 0.038 | 0.038 | 0.044 | 0.054 |
| 11.38 | 0.000 | 0.020 | 0.027 | 0.033 | 0.040 | 0.056 |
| 11.62 | 0.000 | 0.017 | 0.025 | 0.035 | 0.040 | 0.059 |
| 11.88 | 0.000 | 0.019 | 0.026 | 0.039 | 0.044 | 0.069 |
| 12.12 | 0.000 | 0.023 | 0.030 | 0.049 | 0.054 | 0.084 |
| 12.38 | 0.000 | 0.030 | 0.041 | 0.068 | 0.074 | 0.097 |
| 12.62 | 0.000 | 0.049 | 0.062 | 0.101 | 0.110 | 0.107 |
| 12.88 | 0.010 | 0.107 | 0.108 | 0.130 | 0.129 | 0.108 |
| 13.12 | 0.154 | 0.178 | 0.149 | 0.134 | 0.124 | 0.105 |
| 13.38 | 0.394 | 0.221 | 0.162 | 0.138 | 0.129 | 0.104 |
| 13.62 | 0.477 | 0.227 | 0.174 | 0.137 | 0.124 | 0.095 |
| 13.88 | 0.185 | 0.178 | 0.156 | 0.117 | 0.104 | 0.084 |
| 14.12 | 0.046 | 0.110 | 0.105 | 0.086 | 0.084 | 0.072 |
| 14.38 | 0.002 | 0.061 | 0.064 | 0.063 | 0.063 | 0.063 |
| 14.62 | 0.000 | 0.034 | 0.043 | 0.051 | 0.053 | 0.057 |
| 14.88 | 0.000 | 0.025 | 0.036 | 0.046 | 0.053 | 0.056 |
| 15.12 | 0.000 | 0.026 | 0.038 | 0.052 | 0.058 | 0.064 |
| 15.38 | 0.001 | 0.044 | 0.047 | 0.077 | 0.070 | 0.074 |
| 15.62 | 0.077 | 0.095 | 0.064 | 0.113 | 0.083 | 0.082 |
| 15.88 | 0.367 | 0.129 | 0.086 | 0.125 | 0.085 | 0.078 |
| 16.12 | 0.194 | 0.118 | 0.104 | 0.097 | 0.077 | 0.063 |
| 16.38 | 0.011 | 0.076 | 0.090 | 0.061 | 0.058 | 0.050 |
| 16.62 | 0.000 | 0.038 | 0.054 | 0.041 | 0.038 | 0.039 |
| 16.88 | 0.000 | 0.020 | 0.032 | 0.030 | 0.027 | 0.031 |
| 17.12 | 0.000 | 0.013 | 0.022 | 0.021 | 0.020 | 0.026 |
| 17.38 | 0.000 | 0.009 | 0.015 | 0.018 | 0.016 | 0.021 |
| 17.62 | 0.000 | 0.007 | 0.011 | 0.016 | 0.013 | 0.016 |
| 17.88 | 0.000 | 0.006 | 0.008 | 0.013 | 0.011 | 0.014 |
| 18.12 | 0.000 | 0.005 | 0.007 | 0.010 | 0.009 | 0.012 |
| 18.38 | 0.000 | 0.004 | 0.006 | 0.008 | 0.008 | 0.011 |

The spectrum of Pb in 1/THz, smoothed by a Gaussian of σ = 0.15 THz, up to 18.4 THz and without the empty rows:

| THz | Harmonic | 300 K | 425 K | 550 K | 675 K | 800 K |
| --- | --- | --- | --- | --- | --- | --- |
| 0.12 | 0.022 | 0.034 | 0.042 | 0.048 | 0.062 | 0.088 |
| 0.38 | 0.074 | 0.140 | 0.176 | 0.183 | 0.209 | 0.224 |
| 0.62 | 0.264 | 0.297 | 0.350 | 0.345 | 0.374 | 0.356 |
| 0.88 | 0.382 | 0.400 | 0.424 | 0.404 | 0.421 | 0.405 |
| 1.12 | 0.450 | 0.418 | 0.407 | 0.395 | 0.391 | 0.384 |
| 1.38 | 0.438 | 0.395 | 0.372 | 0.367 | 0.360 | 0.344 |
| 1.62 | 0.360 | 0.364 | 0.349 | 0.325 | 0.334 | 0.309 |
| 1.88 | 0.321 | 0.321 | 0.310 | 0.286 | 0.288 | 0.276 |
| 2.12 | 0.267 | 0.267 | 0.247 | 0.250 | 0.237 | 0.232 |
| 2.38 | 0.235 | 0.212 | 0.195 | 0.208 | 0.198 | 0.181 |
| 2.62 | 0.184 | 0.176 | 0.160 | 0.169 | 0.169 | 0.153 |
| 2.88 | 0.164 | 0.161 | 0.156 | 0.161 | 0.161 | 0.153 |
| 3.12 | 0.159 | 0.148 | 0.151 | 0.160 | 0.148 | 0.149 |
| 3.38 | 0.124 | 0.121 | 0.125 | 0.131 | 0.121 | 0.130 |
| 3.62 | 0.110 | 0.106 | 0.108 | 0.111 | 0.102 | 0.119 |
| 3.88 | 0.119 | 0.103 | 0.102 | 0.102 | 0.091 | 0.109 |
| 4.12 | 0.090 | 0.081 | 0.081 | 0.081 | 0.071 | 0.083 |
| 4.38 | 0.046 | 0.050 | 0.052 | 0.056 | 0.051 | 0.055 |
| 4.62 | 0.039 | 0.032 | 0.034 | 0.037 | 0.036 | 0.037 |
| 4.88 | 0.029 | 0.021 | 0.023 | 0.025 | 0.025 | 0.026 |
| 5.12 | 0.012 | 0.014 | 0.015 | 0.017 | 0.018 | 0.020 |
| 5.38 | 0.003 | 0.009 | 0.011 | 0.012 | 0.013 | 0.016 |
| 5.62 | 0.001 | 0.007 | 0.009 | 0.011 | 0.010 | 0.013 |
| 5.88 | 0.001 | 0.008 | 0.008 | 0.010 | 0.009 | 0.010 |
| 6.12 | 0.000 | 0.009 | 0.008 | 0.009 | 0.008 | 0.009 |
| 6.38 | 0.000 | 0.009 | 0.007 | 0.008 | 0.007 | 0.008 |
| 6.62 | 0.000 | 0.010 | 0.006 | 0.007 | 0.006 | 0.007 |
| 6.88 | 0.009 | 0.010 | 0.006 | 0.006 | 0.006 | 0.006 |
| 7.12 | 0.021 | 0.008 | 0.006 | 0.006 | 0.005 | 0.006 |
| 7.38 | 0.003 | 0.007 | 0.005 | 0.005 | 0.004 | 0.005 |
| 7.62 | 0.005 | 0.005 | 0.004 | 0.004 | 0.004 | 0.004 |
| 7.88 | 0.015 | 0.004 | 0.003 | 0.003 | 0.003 | 0.004 |
| 8.12 | 0.004 | 0.002 | 0.002 | 0.003 | 0.002 | 0.003 |
| 8.38 | 0.000 | 0.001 | 0.001 | 0.002 | 0.002 | 0.002 |
| 8.62 | 0.000 | 0.001 | 0.001 | 0.002 | 0.001 | 0.002 |
| 8.88 | 0.000 | 0.001 | 0.001 | 0.001 | 0.001 | 0.002 |
| 9.12 | 0.000 | 0.001 | 0.001 | 0.001 | 0.001 | 0.001 |
| 9.38 | 0.000 | 0.001 | 0.001 | 0.001 | 0.001 | 0.001 |
| 9.62 | 0.000 | 0.001 | 0.001 | 0.001 | 0.001 | 0.001 |
| 9.88 | 0.000 | 0.001 | 0.001 | 0.001 | 0.001 | 0.001 |
| 10.12 | 0.000 | 0.001 | 0.001 | 0.001 | 0.001 | 0.001 |
| 10.38 | 0.002 | 0.001 | 0.001 | 0.001 | 0.001 | 0.001 |
| 10.62 | 0.002 | 0.001 | 0.001 | 0.001 | 0.001 | 0.001 |
| 10.88 | 0.000 | 0.001 | 0.001 | 0.001 | 0.001 | 0.001 |
| 11.12 | 0.000 | 0.000 | 0.000 | 0.001 | 0.001 | 0.001 |
| 11.38 | 0.000 | 0.000 | 0.000 | 0.001 | 0.001 | 0.001 |
| 11.62 | 0.000 | 0.000 | 0.000 | 0.001 | 0.001 | 0.001 |
| 11.88 | 0.000 | 0.000 | 0.000 | 0.001 | 0.001 | 0.001 |
| 12.12 | 0.000 | 0.000 | 0.001 | 0.001 | 0.001 | 0.002 |
| 12.38 | 0.000 | 0.001 | 0.001 | 0.001 | 0.001 | 0.002 |
| 12.62 | 0.000 | 0.001 | 0.001 | 0.002 | 0.002 | 0.002 |
| 12.88 | 0.000 | 0.002 | 0.002 | 0.002 | 0.002 | 0.002 |
| 13.12 | 0.002 | 0.003 | 0.002 | 0.002 | 0.002 | 0.002 |
| 13.38 | 0.006 | 0.004 | 0.002 | 0.002 | 0.002 | 0.002 |
| 13.62 | 0.007 | 0.004 | 0.002 | 0.002 | 0.002 | 0.002 |
| 13.88 | 0.003 | 0.003 | 0.002 | 0.002 | 0.002 | 0.001 |
| 14.12 | 0.001 | 0.002 | 0.001 | 0.001 | 0.001 | 0.001 |
| 14.38 | 0.000 | 0.001 | 0.001 | 0.001 | 0.001 | 0.001 |
| 14.62 | 0.000 | 0.001 | 0.001 | 0.001 | 0.001 | 0.001 |
| 14.88 | 0.000 | 0.000 | 0.000 | 0.001 | 0.001 | 0.001 |
| 15.12 | 0.000 | 0.000 | 0.000 | 0.001 | 0.001 | 0.001 |
| 15.38 | 0.000 | 0.000 | 0.000 | 0.001 | 0.001 | 0.001 |
| 15.62 | 0.001 | 0.001 | 0.001 | 0.001 | 0.001 | 0.001 |
| 15.88 | 0.003 | 0.001 | 0.001 | 0.001 | 0.001 | 0.001 |
| 16.12 | 0.001 | 0.001 | 0.001 | 0.001 | 0.001 | 0.001 |
| 16.38 | 0.000 | 0.001 | 0.001 | 0.001 | 0.001 | 0.001 |
| 16.62 | 0.000 | 0.000 | 0.000 | 0.000 | 0.000 | 0.001 |

The spectrum of K in 1/THz, smoothed by a Gaussian of σ = 0.15 THz, up to 18.4 THz and without the empty rows:

| THz | Harmonic | 300 K | 425 K | 550 K | 675 K | 800 K |
| --- | --- | --- | --- | --- | --- | --- |
| 0.12 | 0.004 | 0.007 | 0.008 | 0.010 | 0.011 | 0.019 |
| 0.38 | 0.010 | 0.024 | 0.029 | 0.034 | 0.035 | 0.051 |
| 0.62 | 0.040 | 0.050 | 0.064 | 0.067 | 0.071 | 0.090 |
| 0.88 | 0.059 | 0.082 | 0.100 | 0.097 | 0.111 | 0.130 |
| 1.12 | 0.085 | 0.121 | 0.140 | 0.132 | 0.154 | 0.170 |
| 1.38 | 0.118 | 0.167 | 0.180 | 0.178 | 0.198 | 0.203 |
| 1.62 | 0.142 | 0.208 | 0.209 | 0.218 | 0.231 | 0.230 |
| 1.88 | 0.171 | 0.227 | 0.225 | 0.239 | 0.241 | 0.243 |
| 2.12 | 0.182 | 0.226 | 0.231 | 0.250 | 0.239 | 0.248 |
| 2.38 | 0.217 | 0.228 | 0.243 | 0.257 | 0.248 | 0.255 |
| 2.62 | 0.267 | 0.243 | 0.264 | 0.263 | 0.267 | 0.265 |
| 2.88 | 0.307 | 0.266 | 0.289 | 0.274 | 0.285 | 0.272 |
| 3.12 | 0.316 | 0.289 | 0.301 | 0.286 | 0.289 | 0.266 |
| 3.38 | 0.324 | 0.295 | 0.294 | 0.286 | 0.280 | 0.254 |
| 3.62 | 0.317 | 0.287 | 0.283 | 0.270 | 0.260 | 0.239 |
| 3.88 | 0.341 | 0.274 | 0.257 | 0.247 | 0.227 | 0.213 |
| 4.12 | 0.311 | 0.247 | 0.214 | 0.213 | 0.190 | 0.179 |
| 4.38 | 0.250 | 0.210 | 0.176 | 0.171 | 0.156 | 0.146 |
| 4.62 | 0.209 | 0.169 | 0.140 | 0.131 | 0.123 | 0.115 |
| 4.88 | 0.163 | 0.125 | 0.098 | 0.096 | 0.091 | 0.088 |
| 5.12 | 0.102 | 0.082 | 0.064 | 0.067 | 0.065 | 0.066 |
| 5.38 | 0.045 | 0.048 | 0.044 | 0.048 | 0.048 | 0.052 |
| 5.62 | 0.008 | 0.029 | 0.032 | 0.036 | 0.036 | 0.040 |
| 5.88 | 0.003 | 0.020 | 0.025 | 0.027 | 0.028 | 0.030 |
| 6.12 | 0.001 | 0.015 | 0.019 | 0.020 | 0.021 | 0.023 |
| 6.38 | 0.000 | 0.011 | 0.014 | 0.016 | 0.017 | 0.019 |
| 6.62 | 0.000 | 0.009 | 0.011 | 0.013 | 0.014 | 0.015 |
| 6.88 | 0.000 | 0.007 | 0.009 | 0.010 | 0.011 | 0.012 |
| 7.12 | 0.001 | 0.006 | 0.007 | 0.008 | 0.008 | 0.010 |
| 7.38 | 0.000 | 0.004 | 0.005 | 0.006 | 0.007 | 0.008 |
| 7.62 | 0.000 | 0.003 | 0.004 | 0.005 | 0.005 | 0.007 |
| 7.88 | 0.000 | 0.002 | 0.003 | 0.004 | 0.004 | 0.005 |
| 8.12 | 0.000 | 0.002 | 0.002 | 0.003 | 0.003 | 0.004 |
| 8.38 | 0.000 | 0.001 | 0.002 | 0.002 | 0.003 | 0.004 |
| 8.62 | 0.000 | 0.001 | 0.001 | 0.002 | 0.002 | 0.003 |
| 8.88 | 0.000 | 0.001 | 0.001 | 0.001 | 0.002 | 0.002 |
| 9.12 | 0.000 | 0.001 | 0.001 | 0.001 | 0.002 | 0.002 |
| 9.38 | 0.000 | 0.000 | 0.001 | 0.001 | 0.001 | 0.002 |
| 9.62 | 0.000 | 0.000 | 0.001 | 0.001 | 0.001 | 0.001 |
| 9.88 | 0.000 | 0.000 | 0.000 | 0.001 | 0.001 | 0.001 |
| 10.12 | 0.000 | 0.000 | 0.000 | 0.001 | 0.001 | 0.001 |
| 10.38 | 0.000 | 0.000 | 0.000 | 0.000 | 0.001 | 0.001 |
| 10.62 | 0.000 | 0.000 | 0.000 | 0.000 | 0.000 | 0.001 |
| 10.88 | 0.000 | 0.000 | 0.000 | 0.000 | 0.000 | 0.001 |

The spectrum of Br in 1/THz, smoothed by a Gaussian of σ = 0.15 THz, up to 18.4 THz and without the empty rows:

| THz | Harmonic | 300 K | 425 K | 550 K | 675 K | 800 K |
| --- | --- | --- | --- | --- | --- | --- |
| 0.12 | 0.008 | 0.021 | 0.022 | 0.029 | 0.032 | 0.049 |
| 0.38 | 0.029 | 0.070 | 0.082 | 0.091 | 0.098 | 0.121 |
| 0.62 | 0.109 | 0.140 | 0.167 | 0.168 | 0.180 | 0.204 |
| 0.88 | 0.169 | 0.206 | 0.233 | 0.223 | 0.245 | 0.264 |
| 1.12 | 0.239 | 0.262 | 0.282 | 0.268 | 0.298 | 0.307 |
| 1.38 | 0.300 | 0.305 | 0.322 | 0.318 | 0.343 | 0.344 |
| 1.62 | 0.340 | 0.346 | 0.358 | 0.361 | 0.376 | 0.361 |
| 1.88 | 0.389 | 0.372 | 0.372 | 0.370 | 0.374 | 0.347 |
| 2.12 | 0.372 | 0.357 | 0.345 | 0.346 | 0.334 | 0.310 |
| 2.38 | 0.338 | 0.315 | 0.298 | 0.308 | 0.286 | 0.267 |
| 2.62 | 0.298 | 0.283 | 0.255 | 0.264 | 0.245 | 0.230 |
| 2.88 | 0.255 | 0.254 | 0.225 | 0.229 | 0.212 | 0.204 |
| 3.12 | 0.259 | 0.219 | 0.206 | 0.200 | 0.183 | 0.181 |
| 3.38 | 0.223 | 0.182 | 0.182 | 0.166 | 0.157 | 0.152 |
| 3.62 | 0.168 | 0.148 | 0.148 | 0.134 | 0.132 | 0.125 |
| 3.88 | 0.132 | 0.120 | 0.114 | 0.110 | 0.106 | 0.104 |
| 4.12 | 0.098 | 0.096 | 0.087 | 0.093 | 0.086 | 0.089 |
| 4.38 | 0.070 | 0.078 | 0.073 | 0.079 | 0.071 | 0.074 |
| 4.62 | 0.071 | 0.063 | 0.062 | 0.063 | 0.056 | 0.056 |
| 4.88 | 0.059 | 0.048 | 0.045 | 0.045 | 0.041 | 0.042 |
| 5.12 | 0.031 | 0.032 | 0.029 | 0.030 | 0.030 | 0.032 |
| 5.38 | 0.012 | 0.018 | 0.019 | 0.020 | 0.021 | 0.023 |
| 5.62 | 0.004 | 0.011 | 0.014 | 0.015 | 0.015 | 0.018 |
| 5.88 | 0.005 | 0.008 | 0.010 | 0.011 | 0.012 | 0.014 |
| 6.12 | 0.001 | 0.006 | 0.008 | 0.008 | 0.009 | 0.011 |
| 6.38 | 0.000 | 0.005 | 0.006 | 0.006 | 0.007 | 0.009 |
| 6.62 | 0.000 | 0.004 | 0.005 | 0.005 | 0.007 | 0.007 |
| 6.88 | 0.000 | 0.003 | 0.005 | 0.005 | 0.006 | 0.006 |
| 7.12 | 0.002 | 0.003 | 0.004 | 0.005 | 0.005 | 0.005 |
| 7.38 | 0.005 | 0.003 | 0.003 | 0.004 | 0.004 | 0.004 |
| 7.62 | 0.003 | 0.002 | 0.002 | 0.003 | 0.003 | 0.003 |
| 7.88 | 0.001 | 0.002 | 0.002 | 0.002 | 0.002 | 0.003 |
| 8.12 | 0.000 | 0.001 | 0.001 | 0.001 | 0.002 | 0.002 |
| 8.38 | 0.000 | 0.001 | 0.001 | 0.001 | 0.001 | 0.002 |
| 8.62 | 0.000 | 0.001 | 0.001 | 0.001 | 0.001 | 0.001 |
| 8.88 | 0.000 | 0.000 | 0.001 | 0.001 | 0.001 | 0.001 |
| 9.12 | 0.000 | 0.000 | 0.001 | 0.001 | 0.001 | 0.001 |
| 9.38 | 0.000 | 0.000 | 0.000 | 0.001 | 0.001 | 0.001 |
| 9.62 | 0.000 | 0.000 | 0.000 | 0.000 | 0.001 | 0.001 |
| 9.88 | 0.000 | 0.000 | 0.000 | 0.000 | 0.000 | 0.001 |
| 10.12 | 0.000 | 0.000 | 0.000 | 0.000 | 0.000 | 0.001 |

The spectrum of Ca in 1/THz, smoothed by a Gaussian of σ = 0.15 THz, up to 18.4 THz and without the empty rows:

| THz | Harmonic | 300 K | 425 K | 550 K | 675 K | 800 K |
| --- | --- | --- | --- | --- | --- | --- |
| 0.12 | 0.004 | 0.006 | 0.004 | 0.007 | 0.005 | 0.011 |
| 0.38 | 0.006 | 0.018 | 0.015 | 0.023 | 0.019 | 0.027 |
| 0.62 | 0.028 | 0.032 | 0.031 | 0.043 | 0.035 | 0.041 |
| 0.88 | 0.048 | 0.043 | 0.044 | 0.051 | 0.048 | 0.051 |
| 1.12 | 0.068 | 0.057 | 0.055 | 0.051 | 0.062 | 0.065 |
| 1.38 | 0.106 | 0.072 | 0.065 | 0.061 | 0.075 | 0.081 |
| 1.62 | 0.097 | 0.078 | 0.073 | 0.083 | 0.081 | 0.086 |
| 1.88 | 0.085 | 0.081 | 0.078 | 0.100 | 0.081 | 0.090 |
| 2.12 | 0.098 | 0.082 | 0.081 | 0.105 | 0.083 | 0.092 |
| 2.38 | 0.092 | 0.082 | 0.079 | 0.099 | 0.090 | 0.093 |
| 2.62 | 0.071 | 0.080 | 0.076 | 0.085 | 0.091 | 0.092 |
| 2.88 | 0.052 | 0.079 | 0.071 | 0.080 | 0.085 | 0.084 |
| 3.12 | 0.043 | 0.090 | 0.073 | 0.087 | 0.085 | 0.080 |
| 3.38 | 0.055 | 0.108 | 0.073 | 0.082 | 0.081 | 0.076 |
| 3.62 | 0.041 | 0.118 | 0.072 | 0.073 | 0.076 | 0.072 |
| 3.88 | 0.032 | 0.113 | 0.080 | 0.075 | 0.086 | 0.079 |
| 4.12 | 0.043 | 0.109 | 0.080 | 0.080 | 0.101 | 0.090 |
| 4.38 | 0.070 | 0.132 | 0.092 | 0.092 | 0.113 | 0.104 |
| 4.62 | 0.094 | 0.166 | 0.113 | 0.114 | 0.149 | 0.141 |
| 4.88 | 0.167 | 0.204 | 0.145 | 0.151 | 0.194 | 0.186 |
| 5.12 | 0.349 | 0.240 | 0.228 | 0.198 | 0.223 | 0.209 |
| 5.38 | 0.290 | 0.250 | 0.320 | 0.224 | 0.238 | 0.219 |
| 5.62 | 0.300 | 0.257 | 0.320 | 0.235 | 0.219 | 0.230 |
| 5.88 | 0.586 | 0.240 | 0.255 | 0.221 | 0.204 | 0.233 |
| 6.12 | 0.105 | 0.178 | 0.199 | 0.176 | 0.200 | 0.255 |
| 6.38 | 0.001 | 0.111 | 0.176 | 0.141 | 0.194 | 0.268 |
| 6.62 | 0.000 | 0.084 | 0.180 | 0.170 | 0.212 | 0.217 |
| 6.88 | 0.005 | 0.110 | 0.208 | 0.258 | 0.218 | 0.155 |
| 7.12 | 0.097 | 0.176 | 0.217 | 0.273 | 0.174 | 0.123 |
| 7.38 | 0.642 | 0.212 | 0.164 | 0.185 | 0.116 | 0.093 |
| 7.62 | 0.308 | 0.166 | 0.097 | 0.099 | 0.073 | 0.063 |
| 7.88 | 0.015 | 0.087 | 0.056 | 0.055 | 0.048 | 0.046 |
| 8.12 | 0.001 | 0.038 | 0.036 | 0.038 | 0.039 | 0.037 |
| 8.38 | 0.000 | 0.020 | 0.027 | 0.030 | 0.032 | 0.031 |
| 8.62 | 0.000 | 0.012 | 0.019 | 0.023 | 0.026 | 0.026 |
| 8.88 | 0.000 | 0.008 | 0.013 | 0.017 | 0.019 | 0.021 |
| 9.12 | 0.000 | 0.007 | 0.010 | 0.014 | 0.016 | 0.019 |
| 9.38 | 0.000 | 0.007 | 0.008 | 0.013 | 0.015 | 0.017 |
| 9.62 | 0.000 | 0.006 | 0.007 | 0.012 | 0.013 | 0.015 |
| 9.88 | 0.000 | 0.004 | 0.006 | 0.011 | 0.010 | 0.013 |
| 10.12 | 0.000 | 0.004 | 0.006 | 0.009 | 0.009 | 0.009 |
| 10.38 | 0.000 | 0.003 | 0.006 | 0.007 | 0.009 | 0.007 |
| 10.62 | 0.000 | 0.003 | 0.006 | 0.006 | 0.008 | 0.006 |
| 10.88 | 0.000 | 0.003 | 0.005 | 0.005 | 0.007 | 0.006 |
| 11.12 | 0.000 | 0.003 | 0.003 | 0.004 | 0.005 | 0.005 |
| 11.38 | 0.000 | 0.002 | 0.003 | 0.003 | 0.005 | 0.004 |
| 11.62 | 0.000 | 0.002 | 0.002 | 0.003 | 0.004 | 0.004 |
| 11.88 | 0.000 | 0.001 | 0.002 | 0.003 | 0.003 | 0.003 |
| 12.12 | 0.000 | 0.001 | 0.002 | 0.002 | 0.002 | 0.003 |
| 12.38 | 0.000 | 0.001 | 0.001 | 0.002 | 0.002 | 0.002 |
| 12.62 | 0.000 | 0.001 | 0.001 | 0.002 | 0.001 | 0.002 |
| 12.88 | 0.000 | 0.001 | 0.001 | 0.002 | 0.001 | 0.002 |
| 13.12 | 0.000 | 0.001 | 0.001 | 0.001 | 0.001 | 0.001 |
| 13.38 | 0.000 | 0.001 | 0.001 | 0.001 | 0.001 | 0.001 |
| 13.62 | 0.001 | 0.001 | 0.001 | 0.001 | 0.001 | 0.001 |
| 13.88 | 0.000 | 0.000 | 0.001 | 0.001 | 0.001 | 0.001 |
| 14.12 | 0.000 | 0.000 | 0.000 | 0.001 | 0.001 | 0.001 |
| 14.38 | 0.000 | 0.000 | 0.000 | 0.000 | 0.001 | 0.001 |
| 14.62 | 0.000 | 0.000 | 0.000 | 0.000 | 0.000 | 0.001 |

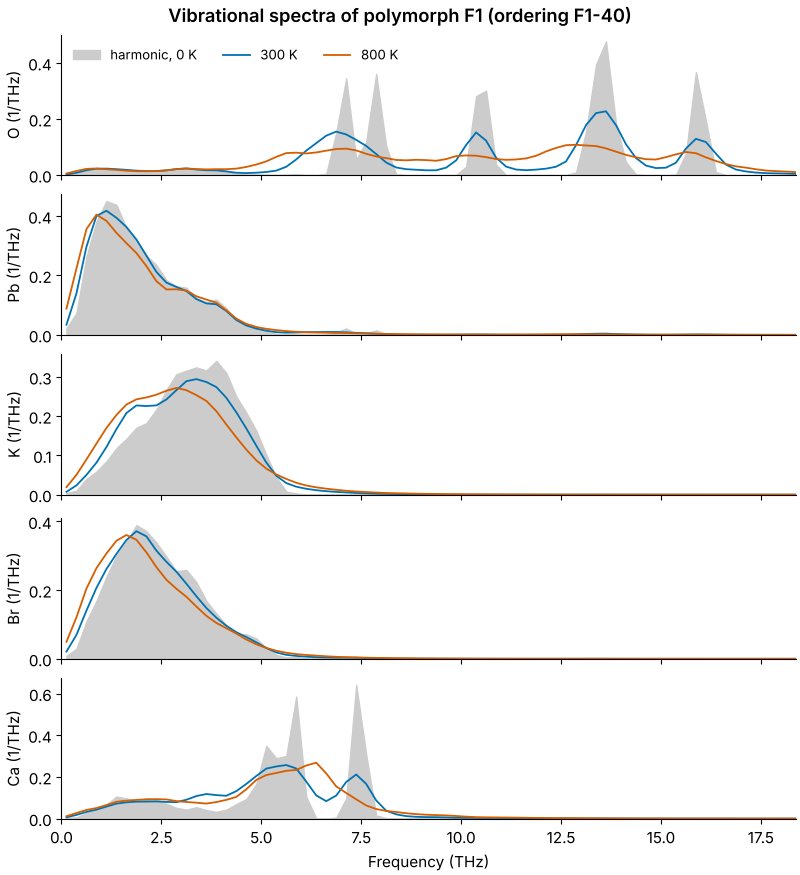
Each element's vibrational spectrum in polymorph F1 (ordering F1-40), from its velocities at 300 and 800 K, over the harmonic spectrum of the same box at 0 K (grey). Each curve has an area of 1.

Each element's mean frequency is the first moment of its spectrum before smoothing, from 0.2 THz to a quarter above the highest harmonic mode. Broad tails count in it, so it can rise while the peaks fall. The table has it in THz, with the error from the scatter between parts of the run, and its change from the harmonic one.

| Element | Harmonic | 300 K | 425 K | 550 K | 675 K | 800 K |
| --- | --- | --- | --- | --- | --- | --- |
| O | 10.91 | 10.63 ± 0.11 (−2.5%) | 10.33 ± 0.23 (−5.2%) | 10.65 ± 0.17 (−2.4%) | 10.27 ± 0.24 (−5.8%) | 10.35 ± 0.14 (−5.1%) |
| Pb | 2.12 | 2.11 ± 0.04 (−0.7%) | 2.04 ± 0.02 (−4.0%) | 2.09 ± 0.03 (−1.3%) | 2.02 ± 0.03 (−4.7%) | 2.09 ± 0.03 (−1.6%) |
| K | 3.23 | 3.11 ± 0.01 (−3.6%) | 3.03 ± 0.02 (−6.1%) | 3.03 ± 0.02 (−6.2%) | 2.99 ± 0.01 (−7.6%) | 2.95 ± 0.03 (−8.8%) |
| Br | 2.42 | 2.37 ± 0.02 (−2.3%) | 2.32 ± 0.01 (−4.4%) | 2.33 ± 0.02 (−4.0%) | 2.28 ± 0.02 (−6.1%) | 2.26 ± 0.02 (−6.8%) |
| Ca | 5.19 | 5.04 ± 0.05 (−2.9%) | 5.24 ± 0.10 (+1.0%) | 5.21 ± 0.09 (+0.3%) | 5.15 ± 0.11 (−0.8%) | 5.09 ± 0.09 (−1.9%) |

### Over the orderings

Averaged over these orderings, with their spread and their mean error in quadrature, the volume at 300 K is 32.957 ± 0.113 Å³ per atom, the volume's expansion is 159 ± 12 × 10⁻⁶/K and the heat capacity is 3.37 ± 0.06 k per atom.

